# Simulated properties of Sn2B2OF8, polymorph S4 (part 1 of 2)

The nominal charges in Sn2B2OF8 are Sn +2, B +3, O -2 and F -1. A structure search gave the polymorphs and their orderings their names. “The learned potential” is the interatomic potential of that search. PET-MAD and PET-OMat are open learned potentials, and are named wherever they're used. Our DFT code, like VASP, is a plane-wave DFT code. These logs supplement a report on the compound, whose other calculations supply the inputs that aren't derived here.

S4, an ordered state, as relaxed in r²SCAN+rVV10 with no U, in fractional coordinates:
P1; a 4.564, b 6.691, c 11.488, α 87.6, β 84.7, γ 70.3
Sn 0.734 0.590 0.628
Sn 0.109 0.926 0.813
Sn 0.729 0.087 0.125
Sn 0.030 0.415 0.314
B 0.544 0.107 0.590
B 0.440 0.393 0.926
B 0.534 0.606 0.091
B 0.443 0.891 0.427
O 0.562 0.912 0.537
O 0.557 0.411 0.037
F 0.665 0.382 0.831
F 0.306 0.163 0.686
F 0.630 0.794 0.775
F 0.225 0.687 0.678
F 0.380 0.198 0.931
F 0.481 0.279 0.512
F 0.829 0.082 0.638
F 0.166 0.561 0.906
F 0.663 0.886 0.331
F 0.304 0.661 0.186
F 0.662 0.288 0.273
F 0.233 0.182 0.179
F 0.393 0.694 0.432
F 0.479 0.778 0.013
F 0.826 0.579 0.139
F 0.162 0.056 0.408
Sn has 3 to 5 O/F at 2.14–2.56 Å (uncounted ones from 2.65); B has 4 O/F at 1.39–1.45 Å.
By those neighbours, the Sn polyhedra share corners and edges with one another and form isolated groups and chains; the B polyhedra share corners with one another and form isolated groups. All the bonds between cations and anions together form sheets.

S8, an ordered state of polymorph S4, as relaxed in r²SCAN+rVV10 with no U, in fractional coordinates:
P1; a 4.536, b 6.687, c 11.499, α 87.4, β 84.6, γ 70.5
Sn 0.737 0.592 0.625
Sn 0.099 0.926 0.810
Sn 0.732 0.090 0.123
Sn 0.038 0.418 0.310
B 0.544 0.109 0.587
B 0.439 0.395 0.924
B 0.537 0.609 0.088
B 0.442 0.893 0.424
O 0.560 0.914 0.535
O 0.555 0.414 0.035
F 0.667 0.383 0.829
F 0.309 0.165 0.684
F 0.631 0.795 0.772
F 0.223 0.688 0.675
F 0.376 0.201 0.930
F 0.481 0.281 0.509
F 0.832 0.083 0.634
F 0.165 0.564 0.903
F 0.666 0.886 0.329
F 0.308 0.664 0.184
F 0.656 0.291 0.270
F 0.231 0.183 0.176
F 0.388 0.697 0.430
F 0.480 0.780 0.010
F 0.832 0.580 0.134
F 0.162 0.059 0.405
Sn has 3 to 5 O/F at 2.14–2.54 Å (uncounted ones from 2.61); B has 4 O/F at 1.39–1.45 Å.
By those neighbours, the Sn polyhedra share corners and edges with one another and form isolated groups and chains; the B polyhedra share corners with one another and form isolated groups. All the bonds between cations and anions together form sheets.

A calculation below may use another cell or other axes, or relax the structure again.

## Elastic constants of Sn2B2OF8, polymorph S4

The elastic tensor says how hard the crystal is to deform in each way, and so whether it is mechanically stable, how stiff a polycrystal or a film of it would be, and how fast sound travels in it. It is found here by straining the cell a little, relaxing the atoms and reading the stress.

The values are for this polymorph's structure S8.

### The set-up

The calculations are in VASP, with the projector augmented-wave method, plane waves up to 600 eV and r²SCAN+rVV10. The cell has 26 atoms, and its k-mesh is 4×3×2, centred on Γ. There is no spin polarisation or spin–orbit coupling. Every distorted cell keeps that mesh and the same Fourier grids, of which the finer is 72×96×180, so that the errors of the grids cancel between cells. VASP calculates one fixed geometry at a time, which is called a point, and a quasi-Newton optimiser outside it moves the atoms between points, with a first guess at the curvatures that it corrects as it goes. The first point of a run starts from rough orbitals in PBE.

These settings move the minimum a little, so the cell was relaxed again, from where an earlier relaxation had ended, and then the atoms alone. The points' volumes were 328.83, 322.29, 328.42, 328.42, 328.42, 328.42, 328.42, 328.42, 328.42, 328.42, 328.42, 328.42, 328.42, 328.42, 328.42, 328.42, 328.42 and 328.42 Å³. The second is a deliberate change, which tests the stress against the energy. A soft crystal's stress depends strongly on where its atoms sit, so the limit on forces is 3 meV/Å, or 6 after eight points. VASP's input for the last of these points was:

```
ENCUT = 600
PREC = Normal
LASPH = True
GGA_COMPAT = False
LMAXMIX = 6
LREAL = False
ISIF = 2
ALGO = Normal
EDIFF = 1.3e-06
NELM = 100
NELMIN = 5
NBANDS = 120
ISMEAR = 0
SIGMA = 0.03
NGXF = 72
NGYF = 96
NGZF = 180
NGX = 30
NGY = 48
NGZ = 72
AMIX = 0.4
AMIX_MAG = 0.6
BMIX_MAG = 0.3
AMIN = 0.1
METAGGA = R2SCAN
LUSE_VDW = True
IVDW_NL = 2
BPARAM = 11.95
CPARAM = 0.0093
```

At the first point the electrons settled in these cycles, whose columns are the step, the energy in eV, its change, the change of the band energy, the number of evaluations, and the residuals of the orbitals and of the density:

```
DAV:   1    -0.254258691133E+03   -0.25426E+03   -0.50773E+00  5872   0.265E+01    0.156E+00
DAV:   2    -0.254331147200E+03   -0.72456E-01   -0.92604E-01  6704   0.863E+00    0.116E+00
DAV:   3    -0.254339898696E+03   -0.87515E-02   -0.17549E-01  6680   0.379E+00    0.612E-01
DAV:   4    -0.254346176857E+03   -0.62782E-02   -0.18876E-02  6696   0.110E+00    0.410E-01
DAV:   5    -0.254347226325E+03   -0.10495E-02   -0.10320E-02  6608   0.946E-01    0.693E-02
DAV:   6    -0.254347296266E+03   -0.69941E-04   -0.13792E-03  6704   0.284E-01    0.374E-02
DAV:   7    -0.254347333088E+03   -0.36822E-04   -0.33857E-04  6264   0.187E-01    0.182E-02
DAV:   8    -0.254347330933E+03    0.21554E-05   -0.92296E-05  5824   0.710E-02    0.118E-02
DAV:   9    -0.254347315189E+03    0.15744E-04   -0.26795E-05  4848   0.569E-02    0.290E-03
DAV:  10    -0.254347313450E+03    0.17388E-05   -0.33096E-06  3176   0.266E-02    0.157E-03
DAV:  11    -0.254347313648E+03   -0.19783E-06   -0.97336E-07  2464   0.188E-02
```

For each point the next listing has VASP's last cycle, its energy in eV and its stress, and then the largest force. The stress is in kbar, in the order xx, yy, zz, xy, yz, zx, and is positive in compression. Below, stresses are multiplied by −0.1, to be in GPa and positive in tension, and are put in the order xx, yy, zz, yz, xz, xy.

```
point 1
DAV:  11    -0.254347313648E+03   -0.19783E-06   -0.97336E-07  2464   0.188E-02
   1 F= -.25434731E+03 E0= -.25434731E+03  d E =-.725626E-15
  in kB      -3.37971    -3.99304    -3.55315    -0.17463    -0.04930     0.20150
  largest force 27.4 meV/Å
point 2
DAV:  12    -0.254337544301E+03   -0.27512E-06   -0.12606E-06  2376   0.187E-02
   1 F= -.25433754E+03 E0= -.25433754E+03  d E =-.474872E-18
  in kB       2.09083     1.73771     2.35738    -0.15635    -0.21199     0.43104
  largest force 34.4 meV/Å
point 3
DAV:  12    -0.254347786133E+03    0.32958E-06   -0.13974E-06  2352   0.247E-02
   1 F= -.25434779E+03 E0= -.25434779E+03  d E =-.137339E-19
  in kB      -3.68500    -3.63197    -3.57040    -0.00698     0.07144     0.05774
  largest force 7.7 meV/Å
point 4
DAV:   5    -0.254347785965E+03    0.19558E-07   -0.30719E-07  2352   0.111E-02
   1 F= -.25434779E+03 E0= -.25434779E+03  d E =-.549960E-19
  in kB      -3.69957    -3.64918    -3.58632    -0.00729     0.07515     0.05696
  largest force 7.8 meV/Å
point 5
DAV:  11    -0.254347796954E+03   -0.28426E-06   -0.35535E-06  3240   0.239E-02
   1 F= -.25434780E+03 E0= -.25434780E+03  d E =-.627954E-18
  in kB      -3.69458    -3.59838    -3.46415    -0.05816     0.07710     0.16094
  largest force 4.2 meV/Å
point 6
DAV:   7    -0.254347832190E+03   -0.21159E-06   -0.10096E-05  4432   0.394E-02
   1 F= -.25434783E+03 E0= -.25434783E+03  d E =-.190505E-17
  in kB      -3.74737    -3.49023    -3.36353    -0.04748     0.05583     0.18557
  largest force 3.7 meV/Å
point 7
DAV:   8    -0.254347831840E+03   -0.10432E-05   -0.11395E-05  4480   0.333E-02
   1 F= -.25434783E+03 E0= -.25434783E+03  d E =-.439469E-17
  in kB      -3.99430    -3.53686    -3.43864     0.00691     0.08694     0.13177
  largest force 5.3 meV/Å
point 8
DAV:  20    -0.254304527181E+03    0.46417E-07   -0.17385E-06  2432   0.202E-02
   1 F= -.25430453E+03 E0= -.25430453E+03  d E =-.149657E-15
  in kB     -10.38961    -4.84371    -6.17630     1.37188     0.69903    -0.94625
  largest force 297.8 meV/Å
point 9
DAV:  17    -0.254347719765E+03   -0.84597E-06   -0.39658E-06  2880   0.198E-02
   1 F= -.25434772E+03 E0= -.25434772E+03  d E =-.480447E-15
  in kB      -4.17597    -3.74427    -3.56543    -0.00599     0.09659     0.05124
  largest force 7.5 meV/Å
point 10
DAV:   9    -0.254347812745E+03    0.24606E-06   -0.23766E-06  2616   0.279E-02
   1 F= -.25434781E+03 E0= -.25434781E+03  d E =-.160116E-14
  in kB      -3.94935    -3.57749    -3.44567     0.00435     0.10646     0.08458
  largest force 5.0 meV/Å
point 11
DAV:   7    -0.254347826392E+03   -0.10648E-06   -0.57105E-06  3496   0.400E-02
   1 F= -.25434783E+03 E0= -.25434783E+03  d E =-.356841E-14
  in kB      -3.93943    -3.64426    -3.50068     0.00224     0.11061     0.09214
  largest force 5.7 meV/Å
point 12
DAV:   9    -0.254347835738E+03    0.16058E-07   -0.13880E-06  2616   0.233E-02
   1 F= -.25434784E+03 E0= -.25434784E+03  d E =-.700216E-14
  in kB      -3.88068    -3.63783    -3.43058    -0.02090     0.11188     0.12146
  largest force 8.0 meV/Å
point 13
DAV:  11    -0.254347764768E+03    0.87028E-06   -0.52671E-06  3592   0.363E-02
   1 F= -.25434776E+03 E0= -.25434776E+03  d E =-.132057E-13
  in kB      -3.89628    -3.65844    -3.41074    -0.04459     0.09259     0.17746
  largest force 18.5 meV/Å
point 14
DAV:  11    -0.254347817237E+03   -0.28832E-06   -0.15388E-06  2512   0.156E-02
   1 F= -.25434782E+03 E0= -.25434782E+03  d E =-.182827E-13
  in kB      -3.96553    -3.57571    -3.48279    -0.01625     0.06863     0.13447
  largest force 5.7 meV/Å
point 15
DAV:  10    -0.254347809247E+03   -0.54795E-07   -0.35585E-06  2856   0.199E-02
   1 F= -.25434781E+03 E0= -.25434781E+03  d E =-.340679E-13
  in kB      -3.95901    -3.64008    -3.46634    -0.03834     0.13986     0.11470
  largest force 9.2 meV/Å
point 16
DAV:   7    -0.254347834062E+03   -0.71578E-06   -0.60025E-06  3288   0.341E-02
   1 F= -.25434783E+03 E0= -.25434783E+03  d E =-.439836E-13
  in kB      -3.94126    -3.57097    -3.43101    -0.02660     0.08266     0.14882
  largest force 7.7 meV/Å
point 17
DAV:   9    -0.254347814365E+03    0.75392E-06   -0.12775E-06  2376   0.291E-02
   1 F= -.25434781E+03 E0= -.25434781E+03  d E =-.684599E-13
  in kB      -3.91985    -3.52054    -3.44766    -0.02685     0.09819     0.11600
  largest force 4.5 meV/Å
point 18
DAV:   5    -0.254347814402E+03   -0.28991E-07   -0.41600E-07  2016   0.139E-02
   1 F= -.25434781E+03 E0= -.25434781E+03  d E =-.792554E-13
  in kB      -3.96783    -3.57072    -3.49899    -0.02750     0.09679     0.11793
  largest force 8.3 meV/Å
```

The last point's cell, and its atoms' positions in Å and forces in eV/Å, follow. The atoms are in the order 4 B, 2 O, 16 F and 4 Sn.

```
  volume of cell :      328.42
      direct lattice vectors                 reciprocal lattice vectors
     4.557759586 -0.001889338  0.004346501     0.219392109 -0.078356894 -0.019448380
     2.249638108  6.298027053  0.003034326     0.000067671  0.158756652 -0.001951881
     1.064238402  0.140205168 11.440514362    -0.000083370 -0.000012337  0.087416564

 POSITION                                       TOTAL-FORCE (eV/Angst)
 -----------------------------------------------------------------------------------
      3.34726      0.75633      6.75285        -0.000650     -0.000476      0.000369
      3.87236      2.60215     10.59865         0.001033      0.000340      0.000779
      3.90152      3.83037      1.04936         0.000945      0.000103      0.000884
      4.47358      5.67193      4.88744        -0.000803      0.000674     -0.000536
      5.17723      5.81623      6.15192         0.003345     -0.000146     -0.000422
      3.50558      2.59297      0.42703        -0.003843     -0.001946      0.000932
      4.77501      2.52133      9.51332        -0.000920      0.002974      0.002946
      2.49522      1.11749      7.85151        -0.004533      0.001985     -0.003869
      5.47726      5.10582      8.87071        -0.000335      0.003852      0.001176
      3.28665      4.41852      7.75455         0.002015      0.002668      0.000827
      3.16577      1.37749     10.66114        -0.003576      0.002405     -0.002549
      3.36154      1.82625      5.86723         0.003352      0.000252     -0.002584
      4.64338      0.60195      7.29941        -0.002744      0.003612      0.004358
      2.98371      3.66314     10.37058        -0.000940      0.003114     -0.001267
      5.36602      5.62505      3.79216         0.000061     -0.002816      0.000197
      3.07769      4.18520      2.13422         0.002805      0.002574      0.002876
      3.95004      1.85381      3.12487        -0.001577     -0.001859     -0.003281
      1.66237      1.17215      2.04585        -0.003707     -0.006980      0.000901
      3.80471      4.43153      4.94363         0.002340     -0.002903      0.001115
      3.95051      4.90317      0.15889         0.002003     -0.001614     -0.001994
      5.22233      3.66247      1.59130         0.003119     -0.006437     -0.004255
      1.29691      0.41190      4.67053         0.000372     -0.000458      0.001663
      5.33983      3.80102      7.18436         0.000533     -0.001829     -0.000997
      3.42377      5.93914      9.30116         0.001412     -0.001292     -0.002776
      3.65895      0.56566      1.43336        -0.000489      0.000553      0.004156
      1.41747      2.66078      3.58508         0.000780      0.003649      0.001352
 -----------------------------------------------------------------------------------
    total drift:                               -0.000619      0.004436     -0.005829
```

This is the unstrained structure of polymorph S4. Reduced by its symmetry, with the conventional cell in Å and degrees and one atom of each site, it is:

```
P1; a 4.558, b 6.688, c 11.491, α 87.5, β 84.6, γ 70.4
Sn 0.734 0.590 0.628
Sn 0.105 0.925 0.813
Sn 0.731 0.087 0.125
Sn 0.033 0.416 0.313
B 0.544 0.107 0.590
B 0.440 0.393 0.926
B 0.535 0.606 0.091
B 0.442 0.891 0.427
O 0.560 0.912 0.537
O 0.558 0.411 0.037
F 0.665 0.382 0.831
F 0.307 0.162 0.686
F 0.629 0.794 0.775
F 0.224 0.687 0.678
F 0.379 0.198 0.932
F 0.480 0.279 0.513
F 0.830 0.082 0.638
F 0.166 0.562 0.906
F 0.663 0.886 0.331
F 0.306 0.660 0.186
F 0.661 0.288 0.273
F 0.233 0.182 0.179
F 0.391 0.694 0.432
F 0.479 0.778 0.014
F 0.828 0.579 0.139
F 0.161 0.056 0.408
Sn has 3 to 5 O/F at 2.14–2.55 Å; B has 4 O/F at 1.39–1.45 Å.
```

Tensors and directions refer to the frame that has x along a and y in the plane of a and b. In it the conventional cell's vectors, in Å, are:

```
a = 4.5578 -0.0019 0.0043
b = 2.2496 6.2980 0.0030
c = 1.0642 0.1402 11.4405
```

### The strained cells

Hooke's law in Voigt's notation is σ = C ε, where the indices 1 to 6 stand for xx, yy, zz, yz, xz and xy, and a shear is the engineering strain, twice the tensor's entry. The symmetry of this cell leaves 21 independent constants. Each strain gives six stresses, and 6 strains fix them all. Each is taken with both signs, and half the difference of the two stresses is used, which cancels the stress at rest and the term of second order. In each run the first point has the atoms carried along by the strain, and the later ones relax them at a fixed cell. The last geometry is calculated again, from its own orbitals, since the stress settles later than the energy. The forces' change between such repeats is their noise, and can take them a little over the limit.

Strain 1 is ε₁ = 1%.

```
point 1
DAV:  11    -0.254327804267E+03   -0.34488E-06   -0.83813E-07  2568   0.193E-02
   1 F= -.25432780E+03 E0= -.25432780E+03  d E =-.212788E-24
  in kB     -22.21660   -10.44441   -11.03904     0.55918    -1.42523    -0.33568
  largest force 306.9 meV/Å
point 2
DAV:  14    -0.254343560205E+03    0.12950E-05   -0.94112E-06  3960   0.395E-02
   1 F= -.25434356E+03 E0= -.25434356E+03  d E =-.472736E-23
  in kB      -7.76335    -4.72485    -4.81169     0.03297     0.11214    -0.55928
  largest force 17.1 meV/Å
point 3
DAV:  11    -0.254343837395E+03    0.89531E-06   -0.26648E-06  2616   0.286E-02
   1 F= -.25434384E+03 E0= -.25434384E+03  d E =-.633791E-21
  in kB      -6.76597    -4.29842    -4.28304    -0.07193     0.04432    -0.63815
  largest force 9.1 meV/Å
point 4
DAV:  10    -0.254343838043E+03    0.70035E-06   -0.14499E-06  2376   0.290E-02
   1 F= -.25434384E+03 E0= -.25434384E+03  d E =-.381886E-19
  in kB      -6.87795    -4.37509    -4.43082    -0.12547     0.00136    -0.66889
  largest force 10.3 meV/Å
point 5
DAV:  14    -0.254343837964E+03   -0.53948E-07   -0.54202E-07  2016   0.146E-02
   1 F= -.25434384E+03 E0= -.25434384E+03  d E =-.705122E-18
  in kB      -7.38842    -4.62332    -4.66447    -0.08316    -0.00636    -0.66633
  largest force 11.3 meV/Å
point 6
DAV:  14    -0.254343816280E+03   -0.11000E-06   -0.85623E-07  2040   0.126E-02
   1 F= -.25434382E+03 E0= -.25434382E+03  d E =-.635400E-17
  in kB      -7.42138    -4.60814    -4.60078    -0.09461     0.00169    -0.65874
  largest force 6.3 meV/Å
point 7
DAV:  14    -0.254343861405E+03   -0.49477E-07   -0.51237E-07  2064   0.151E-02
   1 F= -.25434386E+03 E0= -.25434386E+03  d E =-.334965E-16
  in kB      -7.16084    -4.50210    -4.52208    -0.11480     0.02143    -0.65487
  largest force 5.0 meV/Å
point 8
DAV:  14    -0.254343861305E+03   -0.56669E-07   -0.71551E-07  2016   0.171E-02
   1 F= -.25434386E+03 E0= -.25434386E+03  d E =-.916864E-16
  in kB      -7.25412    -4.55442    -4.56555    -0.10829     0.00700    -0.65670
  largest force 10.6 meV/Å
point 9
DAV:  14    -0.254343854010E+03   -0.17171E-07   -0.49021E-07  2016   0.173E-02
   1 F= -.25434385E+03 E0= -.25434385E+03  d E =-.255590E-15
  in kB      -7.30934    -4.58662    -4.58744    -0.09821     0.00447    -0.67617
  largest force 9.9 meV/Å
point 10
DAV:  14    -0.254343842376E+03   -0.11687E-06   -0.10748E-06  2016   0.211E-02
   1 F= -.25434384E+03 E0= -.25434384E+03  d E =-.701052E-15
  in kB      -7.25209    -4.52057    -4.53695    -0.11789     0.00830    -0.64423
  largest force 8.7 meV/Å
point 11
DAV:  14    -0.254343863744E+03    0.88294E-06   -0.19386E-06  2224   0.330E-02
   1 F= -.25434386E+03 E0= -.25434386E+03  d E =-.181993E-14
  in kB      -7.38172    -4.71677    -4.73117    -0.11258     0.00747    -0.64779
  largest force 4.1 meV/Å
point 12
DAV:  14    -0.254343863626E+03   -0.22210E-07   -0.21769E-07  2016   0.834E-03
   1 F= -.25434386E+03 E0= -.25434386E+03  d E =-.563329E-14
  in kB      -7.22986    -4.56151    -4.57342    -0.11125     0.00999    -0.64743
  largest force 2.3 meV/Å
point 13
DAV:  14    -0.254343863641E+03   -0.87675E-09   -0.32700E-08  2016   0.329E-03
   1 F= -.25434386E+03 E0= -.25434386E+03  d E =-.154667E-13
  in kB      -7.22674    -4.55845    -4.57056    -0.11105     0.01009    -0.64732
  largest force 1.5 meV/Å
```

The last point's cell, positions and forces are:

```
  volume of cell :      331.70
      direct lattice vectors                 reciprocal lattice vectors
     4.603337200 -0.001889300  0.004346500     0.217219910 -0.078356894 -0.019448380
     2.272134500  6.298027100  0.003034300     0.000067000  0.158756651 -0.001951881
     1.074880800  0.140205200 11.440514400    -0.000082544 -0.000012337  0.087416564

 POSITION                                       TOTAL-FORCE (eV/Angst)
 -----------------------------------------------------------------------------------
      3.37620      0.75709      6.75180         0.000012     -0.000039      0.000284
      3.91871      2.60298     10.59569        -0.000013     -0.000359      0.000269
      3.92724      3.82766      1.05386         0.000204      0.000032     -0.000772
      4.52829      5.67048      4.88602         0.000222      0.000225      0.000024
      5.23964      5.81542      6.14621        -0.000050      0.000218      0.000683
      3.54343      2.59035      0.42366        -0.000108     -0.000354     -0.000245
      4.82112      2.52835      9.50968         0.000845      0.000113      0.001183
      2.50033      1.11087      7.83930         0.001314      0.000229     -0.000542
      5.52926      5.10941      8.87358         0.001037      0.000448      0.000512
      3.33725      4.43160      7.75162        -0.000012     -0.000198      0.000193
      3.21563      1.37550     10.65430        -0.000162      0.000331     -0.000021
      3.39380      1.82816      5.86907        -0.000287     -0.000150     -0.000283
      4.66374      0.61102      7.31597         0.000310     -0.000766     -0.001059
      3.02735      3.66216     10.37226         0.000056      0.000443      0.000218
      5.41456      5.63262      3.78507        -0.000107     -0.000561     -0.000148
      3.09231      4.16940      2.13320        -0.000835      0.000802     -0.000188
      4.00976      1.84232      3.12149        -0.001461      0.000072      0.000290
      1.69386      1.17826      2.04554        -0.000973      0.000137     -0.000903
      3.87013      4.42389      4.94177         0.000205      0.000084     -0.000034
      3.97719      4.90492      0.16867        -0.000262      0.000150      0.000173
      5.24941      3.66737      1.60201        -0.000105      0.000302      0.001081
      1.31973      0.40372      4.67841        -0.000446     -0.001108     -0.000464
      5.38328      3.80507      7.18913         0.000221     -0.000444     -0.000655
      3.48821      5.94550      9.29870        -0.000394     -0.000057      0.000428
      3.67776      0.56303      1.43222         0.000270      0.000102     -0.000083
      1.40481      2.65674      3.58188         0.000521      0.000349      0.000059
 -----------------------------------------------------------------------------------
    total drift:                                0.000009     -0.002460     -0.005111
```

Strain 1 reversed is ε₁ = −1%.

```
point 1
DAV:  11    -0.254328395994E+03   -0.43139E-06   -0.99137E-07  2496   0.221E-02
   1 F= -.25432840E+03 E0= -.25432840E+03  d E =-.399165E-16
  in kB      15.47859     3.67970     4.47280    -0.74763     1.76695     0.58015
  largest force 330.2 meV/Å
point 2
DAV:  15    -0.254341193823E+03    0.51573E-06   -0.13926E-06  2464   0.280E-02
   1 F= -.25434119E+03 E0= -.25434119E+03  d E =-.610882E-20
  in kB       0.19599    -2.65879    -2.41217     0.12756    -0.58094     1.02890
  largest force 79.0 meV/Å
point 3
DAV:  15    -0.254325298689E+03   -0.91102E-07   -0.18000E-06  2416   0.274E-02
   1 F= -.25432530E+03 E0= -.25432530E+03  d E =-.563917E-21
  in kB      -4.39786    -4.40292    -2.81228    -0.15798     1.68625     0.45756
  largest force 228.6 meV/Å
point 4
DAV:  13    -0.254343519798E+03    0.52998E-06   -0.44701E-06  3032   0.429E-02
   1 F= -.25434352E+03 E0= -.25434352E+03  d E =-.314077E-20
  in kB      -0.07734    -2.76820    -2.52897     0.09547     0.32545     0.86755
  largest force 20.0 meV/Å
point 5
DAV:  14    -0.254343639132E+03   -0.34772E-07   -0.52550E-07  2352   0.168E-02
   1 F= -.25434364E+03 E0= -.25434364E+03  d E =-.318499E-19
  in kB      -0.27704    -2.59548    -2.19242     0.10215     0.47784     0.77605
  largest force 14.9 meV/Å
point 6
DAV:  14    -0.254343741566E+03    0.48265E-07   -0.52911E-07  2136   0.175E-02
   1 F= -.25434374E+03 E0= -.25434374E+03  d E =-.211641E-17
  in kB      -0.20967    -2.55848    -2.23608     0.08252     0.30602     0.85072
  largest force 10.3 meV/Å
point 7
DAV:  14    -0.254343744482E+03   -0.43652E-07   -0.49067E-07  2184   0.164E-02
   1 F= -.25434374E+03 E0= -.25434374E+03  d E =-.992296E-16
  in kB      -0.33880    -2.70182    -2.47801     0.05757     0.05247     0.95584
  largest force 13.4 meV/Å
point 8
DAV:  14    -0.254343788371E+03   -0.68663E-07   -0.72922E-07  2112   0.187E-02
   1 F= -.25434379E+03 E0= -.25434379E+03  d E =-.361414E-15
  in kB      -0.34623    -2.66816    -2.38290     0.09605     0.26520     0.83407
  largest force 10.0 meV/Å
point 9
DAV:  14    -0.254343787225E+03   -0.92859E-07   -0.54393E-07  2064   0.139E-02
   1 F= -.25434379E+03 E0= -.25434379E+03  d E =-.308628E-14
  in kB      -0.21452    -2.57617    -2.26850     0.05840     0.29978     0.89209
  largest force 7.7 meV/Å
point 10
DAV:  14    -0.254343789685E+03    0.90586E-08   -0.41849E-07  2040   0.161E-02
   1 F= -.25434379E+03 E0= -.25434379E+03  d E =-.173621E-13
  in kB      -0.11369    -2.60241    -2.32619     0.10325     0.21033     0.88057
  largest force 5.3 meV/Å
point 11
DAV:  14    -0.254343806145E+03   -0.48036E-07   -0.58442E-07  2016   0.147E-02
   1 F= -.25434381E+03 E0= -.25434381E+03  d E =-.447420E-13
  in kB      -0.28538    -2.65836    -2.40624     0.07767     0.20359     0.89603
  largest force 8.9 meV/Å
point 12
DAV:  14    -0.254343799255E+03   -0.72036E-07   -0.56410E-07  2016   0.148E-02
   1 F= -.25434380E+03 E0= -.25434380E+03  d E =-.908257E-13
  in kB      -0.22819    -2.60486    -2.32668     0.08780     0.26898     0.86578
  largest force 1.9 meV/Å
point 13
DAV:  14    -0.254343799581E+03   -0.64429E-08   -0.67799E-08  1992   0.568E-03
   1 F= -.25434380E+03 E0= -.25434380E+03  d E =-.180037E-12
  in kB      -0.23238    -2.60810    -2.33211     0.08748     0.26845     0.86680
  largest force 2.4 meV/Å
```

The last point's cell, positions and forces are:

```
  volume of cell :      325.13
      direct lattice vectors                 reciprocal lattice vectors
     4.512182000 -0.001889300  0.004346500     0.221608191 -0.078356892 -0.019448379
     2.227141700  6.298027100  0.003034300     0.000068353  0.158756651 -0.001951881
     1.053596000  0.140205200 11.440514400    -0.000084212 -0.000012337  0.087416564

 POSITION                                       TOTAL-FORCE (eV/Angst)
 -----------------------------------------------------------------------------------
      3.31981      0.75650      6.75245         0.000580     -0.000219      0.000537
      3.82368      2.60215     10.60194         0.000139     -0.000595     -0.000752
      3.87308      3.83161      1.04619         0.000288      0.000361      0.000519
      4.42231      5.67233      4.88868         0.000054      0.000194     -0.000015
      5.12103      5.81674      6.15565        -0.000192      0.000176     -0.000320
      3.46075      2.59522      0.43340         0.000386     -0.001120     -0.000051
      4.73027      2.51621      9.52064        -0.000859      0.001012     -0.000986
      2.48677      1.12474      7.85869        -0.000257      0.000697      0.001039
      5.42669      5.10448      8.86849         0.000221      0.000559      0.000172
      3.24077      4.40929      7.75565         0.000251      0.000395      0.001339
      3.11314      1.38017     10.66509         0.001407     -0.000398     -0.000783
      3.33213      1.82473      5.86329         0.000112      0.000695     -0.000776
      4.62126      0.59659      7.28701        -0.000594      0.000650     -0.000714
      2.93853      3.66483     10.36622        -0.000193     -0.000946      0.001256
      5.31889      5.61643      3.79716        -0.000467     -0.000901      0.000049
      3.06463      4.20063      2.14027        -0.000681      0.000104     -0.000265
      3.88317      1.86413      3.12767         0.000475     -0.000857     -0.000603
      1.62342      1.16242      2.04712         0.000779     -0.000241     -0.000092
      3.74487      4.43679      4.94640        -0.001989      0.000858      0.000908
      3.91793      4.90057      0.15085         0.000680     -0.000899      0.000168
      5.19423      3.65463      1.57668        -0.000074     -0.000727      0.000726
      1.27675      0.41806      4.66425         0.000185      0.000832     -0.000300
      5.30172      3.79786      7.18004         0.000078      0.000018     -0.000584
      3.36422      5.93552      9.30451         0.000212      0.000374      0.001048
      3.63473      0.56585      1.43594        -0.000427     -0.001097     -0.001498
      1.43552      2.66540      3.58684        -0.000113      0.001075     -0.000019
 -----------------------------------------------------------------------------------
    total drift:                               -0.003709      0.010462     -0.005229
```

Strain 2 is ε₂ = 1%.

```
point 1
DAV:  10    -0.254326240320E+03    0.26989E-06   -0.26737E-06  3088   0.250E-02
   1 F= -.25432624E+03 E0= -.25432624E+03  d E =-.548584E-32
  in kB     -11.00143   -24.63319   -10.69778    -0.42267     0.95444    -0.81126
  largest force 276.0 meV/Å
point 2
DAV:  15    -0.254342021723E+03    0.40310E-06   -0.27534E-06  2752   0.169E-02
   1 F= -.25434202E+03 E0= -.25434202E+03  d E =-.133138E-11
  in kB      -5.16910    -9.63244    -6.13034    -0.27463     1.67359     0.00149
  largest force 15.9 meV/Å
point 3
DAV:   9    -0.254342157328E+03    0.11078E-05   -0.21671E-06  2512   0.266E-02
   1 F= -.25434216E+03 E0= -.25434216E+03  d E =-.134870E-25
  in kB      -4.70903    -9.23681    -5.47613    -0.20763     1.63040    -0.04052
  largest force 8.7 meV/Å
point 4
DAV:  10    -0.254341983767E+03    0.96656E-06   -0.21358E-06  2488   0.296E-02
   1 F= -.25434198E+03 E0= -.25434198E+03  d E =-.102254E-20
  in kB      -4.64939    -9.17011    -5.27820    -0.20910     1.59012    -0.12387
  largest force 17.1 meV/Å
point 5
DAV:  14    -0.254342159705E+03   -0.52583E-07   -0.57838E-07  2064   0.145E-02
   1 F= -.25434216E+03 E0= -.25434216E+03  d E =-.370442E-16
  in kB      -4.83582    -9.36646    -5.59301    -0.22354     1.61868    -0.07131
  largest force 7.4 meV/Å
point 6
DAV:  14    -0.254342090510E+03   -0.32349E-07   -0.46842E-07  2016   0.133E-02
   1 F= -.25434209E+03 E0= -.25434209E+03  d E =-.206528E-15
  in kB      -4.86948    -9.36999    -5.60501    -0.25736     1.59616    -0.10404
  largest force 11.1 meV/Å
point 7
DAV:  14    -0.254342153752E+03   -0.57022E-07   -0.61047E-07  2016   0.172E-02
   1 F= -.25434215E+03 E0= -.25434215E+03  d E =-.254392E-15
  in kB      -4.87353    -9.34839    -5.61427    -0.23836     1.59371    -0.08354
  largest force 3.4 meV/Å
point 8
DAV:  14    -0.254342157435E+03   -0.36431E-07   -0.73356E-07  2040   0.167E-02
   1 F= -.25434216E+03 E0= -.25434216E+03  d E =-.522899E-15
  in kB      -4.75807    -9.30363    -5.67978    -0.23184     1.59061    -0.06829
  largest force 8.3 meV/Å
point 9
DAV:  14    -0.254342164271E+03   -0.21457E-07   -0.65250E-07  2016   0.190E-02
   1 F= -.25434216E+03 E0= -.25434216E+03  d E =-.592261E-15
  in kB      -4.82936    -9.33405    -5.69409    -0.24671     1.59332    -0.07150
  largest force 11.8 meV/Å
point 10
DAV:  14    -0.254342137501E+03   -0.15488E-06   -0.90011E-07  2040   0.175E-02
   1 F= -.25434214E+03 E0= -.25434214E+03  d E =-.521575E-15
  in kB      -4.94703    -9.37988    -5.61677    -0.23267     1.61830    -0.06574
  largest force 11.1 meV/Å
point 11
DAV:  14    -0.254342157026E+03   -0.84245E-07   -0.60134E-07  2064   0.149E-02
   1 F= -.25434216E+03 E0= -.25434216E+03  d E =-.974151E-15
  in kB      -4.71035    -9.30680    -5.66259    -0.21165     1.62030    -0.08619
  largest force 8.7 meV/Å
point 12
DAV:  14    -0.254342160354E+03   -0.30075E-07   -0.61204E-07  2016   0.158E-02
   1 F= -.25434216E+03 E0= -.25434216E+03  d E =-.889670E-15
  in kB      -4.85735    -9.34947    -5.68945    -0.26176     1.58197    -0.04188
  largest force 10.4 meV/Å
point 13
DAV:  14    -0.254342147274E+03   -0.20264E-07   -0.71014E-07  2016   0.174E-02
   1 F= -.25434215E+03 E0= -.25434215E+03  d E =-.911808E-15
  in kB      -4.91900    -9.38945    -5.67817    -0.22964     1.61435    -0.09096
  largest force 12.2 meV/Å
point 14
DAV:  14    -0.254342164187E+03   -0.62537E-07   -0.72791E-07  2016   0.145E-02
   1 F= -.25434216E+03 E0= -.25434216E+03  d E =-.112834E-14
  in kB      -4.77848    -9.33830    -5.68807    -0.23185     1.61438    -0.05132
  largest force 7.7 meV/Å
point 15
DAV:  14    -0.254342165435E+03   -0.93078E-07   -0.86135E-07  2016   0.178E-02
   1 F= -.25434217E+03 E0= -.25434217E+03  d E =-.123317E-14
  in kB      -4.82448    -9.33094    -5.68586    -0.23955     1.59912    -0.06123
  largest force 5.0 meV/Å
point 16
DAV:  14    -0.254342165877E+03   -0.92768E-08   -0.92939E-08  1944   0.612E-03
   1 F= -.25434217E+03 E0= -.25434217E+03  d E =-.128904E-14
  in kB      -4.84093    -9.34723    -5.70187    -0.23975     1.59954    -0.06106
  largest force 2.4 meV/Å
```

The last point's cell, positions and forces are:

```
  volume of cell :      331.70
      direct lattice vectors                 reciprocal lattice vectors
     4.557759600 -0.001908200  0.004346500     0.219392109 -0.077581082 -0.019448379
     2.249638100  6.361007400  0.003034300     0.000067670  0.157184802 -0.001951882
     1.064238400  0.141607300 11.440514400    -0.000083370 -0.000012214  0.087416564

 POSITION                                       TOTAL-FORCE (eV/Angst)
 -----------------------------------------------------------------------------------
      3.34959      0.75471      6.75537         0.000205     -0.000150     -0.000218
      3.87581      2.63341     10.59459         0.000705     -0.000208      0.000695
      3.89701      3.85982      1.05325        -0.000230     -0.000027      0.000547
      4.47950      5.73334      4.88467         0.000567      0.000442      0.000000
      5.18639      5.87633      6.14999         0.000169      0.002014      0.000082
      3.50596      2.62149      0.42687        -0.001495     -0.001838     -0.000296
      4.78020      2.55036      9.51194        -0.001959      0.000413      0.000090
      2.49033      1.10870      7.85222         0.000312      0.000820     -0.000413
      5.47621      5.15766      8.87137         0.000808      0.000382      0.000557
      3.28767      4.47895      7.75092         0.000578      0.000348      0.000385
      3.17026      1.40514     10.65897        -0.001545     -0.000907      0.000046
      3.36554      1.82813      5.87495         0.000280      0.001198     -0.001425
      4.64286      0.60212      7.30978         0.000796      0.001084     -0.000955
      2.98883      3.69362     10.36476        -0.001142      0.000660      0.000412
      5.36870      5.68354      3.78809         0.002001     -0.000428      0.000706
      3.07081      4.20788      2.13824        -0.001471     -0.001445      0.000056
      3.94361      1.87053      3.12457         0.001000     -0.001025      0.000214
      1.65499      1.19633      2.04325         0.001102     -0.000851      0.000696
      3.81135      4.49009      4.94591        -0.000027      0.000625     -0.000195
      3.94742      4.93586      0.16747        -0.000316     -0.001287      0.000419
      5.21796      3.69127      1.59882        -0.000920     -0.001541      0.001323
      1.30453      0.41085      4.67028         0.000837      0.000698     -0.001208
      5.33911      3.85930      7.18037        -0.000671     -0.000774      0.000221
      3.42764      5.99997      9.29633        -0.000037      0.000230     -0.000568
      3.64783      0.59024      1.42704         0.000412      0.000346      0.000167
      1.40657      2.68540      3.58106         0.000041      0.001220     -0.001338
 -----------------------------------------------------------------------------------
    total drift:                               -0.003416     -0.001674     -0.004637
```

Strain 2 reversed is ε₂ = −1%.

```
point 1
DAV:  11    -0.254324964106E+03   -0.89022E-06   -0.87835E-07  2496   0.203E-02
   1 F= -.25432496E+03 E0= -.25432496E+03  d E =-.387845E-24
  in kB       3.23428    18.80785     3.97946     0.45255    -0.94689     1.10606
  largest force 303.3 meV/Å
point 2
DAV:  16    -0.254339499350E+03   -0.88567E-07   -0.70150E-07  2352   0.198E-02
   1 F= -.25433950E+03 E0= -.25433950E+03  d E =-.506350E-25
  in kB      -3.27586     3.18426    -1.34475     0.38182    -2.54610     0.54825
  largest force 75.8 meV/Å
point 3
DAV:  15    -0.254329471274E+03    0.36067E-07   -0.15955E-06  2400   0.266E-02
   1 F= -.25432947E+03 E0= -.25432947E+03  d E =-.716947E-17
  in kB      -2.81200     0.21798    -0.45975    -0.03441     0.25349    -0.57015
  largest force 228.8 meV/Å
point 4
DAV:  14    -0.254340692797E+03   -0.24623E-06   -0.16433E-06  2376   0.431E-02
   1 F= -.25434069E+03 E0= -.25434069E+03  d E =-.304197E-15
  in kB      -2.61123     3.21510    -1.01563     0.16271    -1.66136     0.35469
  largest force 9.9 meV/Å
point 5
DAV:  14    -0.254340306656E+03    0.53046E-06   -0.29893E-06  2728   0.351E-02
   1 F= -.25434031E+03 E0= -.25434031E+03  d E =-.746056E-15
  in kB      -2.98028     3.05366    -1.05229     0.22681    -1.46033     0.19969
  largest force 12.1 meV/Å
point 6
DAV:  14    -0.254340788541E+03   -0.11833E-06   -0.27336E-06  2768   0.390E-02
   1 F= -.25434079E+03 E0= -.25434079E+03  d E =-.197445E-13
  in kB      -2.77659     3.12727    -1.08258     0.20210    -1.66112     0.34535
  largest force 11.2 meV/Å
point 7
DAV:  14    -0.254340728708E+03    0.10138E-06   -0.66521E-07  2304   0.196E-02
   1 F= -.25434073E+03 E0= -.25434073E+03  d E =-.866018E-13
  in kB      -3.01030     3.03313    -1.07504     0.22137    -1.67440     0.37217
  largest force 6.9 meV/Å
point 8
DAV:  14    -0.254340793279E+03   -0.55210E-07   -0.55264E-07  2088   0.153E-02
   1 F= -.25434079E+03 E0= -.25434079E+03  d E =-.572663E-12
  in kB      -2.83721     3.11197    -1.03650     0.21269    -1.67382     0.34388
  largest force 2.7 meV/Å
point 9
DAV:  14    -0.254340791604E+03   -0.38399E-07   -0.28926E-07  2016   0.119E-02
   1 F= -.25434079E+03 E0= -.25434079E+03  d E =-.181513E-11
  in kB      -2.87209     3.10700    -1.02644     0.22728    -1.64447     0.33787
  largest force 2.0 meV/Å
point 10
DAV:  14    -0.254340791807E+03    0.11642E-09   -0.27778E-08  2016   0.411E-03
   1 F= -.25434079E+03 E0= -.25434079E+03  d E =-.588997E-11
  in kB      -2.87455     3.10637    -1.02997     0.22670    -1.64515     0.33958
  largest force 2.1 meV/Å
```

The last point's cell, positions and forces are:

```
  volume of cell :      325.13
      direct lattice vectors                 reciprocal lattice vectors
     4.557759600 -0.001870400  0.004346500     0.219392110 -0.079148377 -0.019448380
     2.249638100  6.235046800  0.003034300     0.000067670  0.160360254 -0.001951881
     1.064238400  0.138803100 11.440514400    -0.000083370 -0.000012461  0.087416564

 POSITION                                       TOTAL-FORCE (eV/Angst)
 -----------------------------------------------------------------------------------
      3.34751      0.75793      6.74962        -0.000013     -0.000124      0.000080
      3.86842      2.57072     10.60189        -0.000395     -0.000958      0.000279
      3.90371      3.79921      1.04541        -0.000102     -0.000253     -0.000479
      4.46724      5.61115      4.89140        -0.000601     -0.000055      0.000173
      5.17296      5.75583      6.15228        -0.000902      0.000061      0.000721
      3.49896      2.56313      0.42970        -0.000670      0.000255      0.000492
      4.77402      2.49583      9.51794        -0.001030     -0.000558     -0.001261
      2.49880      1.12640      7.84714         0.000050     -0.000143      0.000550
      5.48350      5.05716      8.86971         0.000781     -0.000922     -0.000496
      3.29192      4.36007      7.75784        -0.000371      0.000187     -0.000333
      3.16276      1.34815     10.65812        -0.001029      0.000750      0.000447
      3.36327      1.82335      5.85852         0.000116      0.000117     -0.000493
      4.64408      0.60207      7.29334         0.000894     -0.000588     -0.000667
      2.97676      3.63055     10.37353         0.000363      0.001470      0.000142
      5.35959      5.56719      3.79434         0.000738      0.000241     -0.000132
      3.08645      4.16398      2.13236        -0.000455     -0.000748      0.000679
      3.95106      1.83789      3.12475         0.000411     -0.000126      0.000487
      1.66260      1.14490      2.05036         0.000628      0.000738     -0.000275
      3.79776      4.37393      4.94351         0.000957     -0.000386     -0.000470
      3.95089      4.86716      0.14859        -0.000707      0.000867      0.000715
      5.22637      3.63005      1.57989         0.000502      0.000413      0.000532
      1.28879      0.41422      4.67603         0.000474     -0.000596      0.000111
      5.34919      3.74528      7.18897         0.000441      0.000033      0.000086
      3.42507      5.87984      9.30613        -0.000640      0.001060      0.001478
      3.66261      0.53944      1.44140         0.000417     -0.000879     -0.001862
      1.42236      2.63732      3.58831         0.000141      0.000144     -0.000502
 -----------------------------------------------------------------------------------
    total drift:                               -0.002762      0.008076     -0.002128
```

Strain 3 is ε₃ = 1%.

```
point 1
DAV:  10    -0.254329060536E+03    0.63734E-06   -0.24122E-06  2928   0.253E-02
   1 F= -.25432906E+03 E0= -.25432906E+03  d E =-.489709E-22
  in kB     -11.61575   -10.75207   -21.70328     0.07435    -0.54707     0.66125
  largest force 274.8 meV/Å
point 2
DAV:  14    -0.254339357155E+03    0.77545E-06   -0.85617E-06  3712   0.264E-02
   1 F= -.25433936E+03 E0= -.25433936E+03  d E =-.517602E-20
  in kB      -3.34610    -4.76427    -8.10312     0.04739     2.42165    -0.44423
  largest force 162.2 meV/Å
point 3
DAV:  15    -0.254337631760E+03   -0.53745E-06   -0.22194E-06  2568   0.202E-02
   1 F= -.25433763E+03 E0= -.25433763E+03  d E =-.108167E-14
  in kB      -4.93967    -5.83725    -6.34061     0.06076    -0.63592     0.26619
  largest force 133.2 meV/Å
point 4
DAV:  14    -0.254342041108E+03    0.41103E-06   -0.57807E-06  3368   0.378E-02
   1 F= -.25434204E+03 E0= -.25434204E+03  d E =-.261681E-15
  in kB      -5.19609    -6.01319    -9.35729     0.11418     0.84787    -0.15759
  largest force 14.1 meV/Å
point 5
DAV:  14    -0.254341976828E+03   -0.53294E-06   -0.62871E-07  2368   0.194E-02
   1 F= -.25434198E+03 E0= -.25434198E+03  d E =-.127967E-13
  in kB      -5.09286    -5.82954    -9.18369     0.04266     0.54064     0.04848
  largest force 25.8 meV/Å
point 6
DAV:  14    -0.254342207755E+03    0.32367E-07   -0.73480E-07  2328   0.163E-02
   1 F= -.25434221E+03 E0= -.25434221E+03  d E =-.382970E-14
  in kB      -4.98751    -5.78827    -9.05743     0.08534     0.80478    -0.09986
  largest force 3.6 meV/Å
point 7
DAV:  14    -0.254342210260E+03   -0.40876E-07   -0.59646E-07  2016   0.145E-02
   1 F= -.25434221E+03 E0= -.25434221E+03  d E =-.426230E-14
  in kB      -5.00176    -5.81667    -9.12804     0.08195     0.81784    -0.10924
  largest force 2.5 meV/Å
point 8
DAV:  14    -0.254342210494E+03   -0.78180E-08   -0.66483E-08  2016   0.541E-03
   1 F= -.25434221E+03 E0= -.25434221E+03  d E =-.452102E-14
  in kB      -5.02205    -5.83907    -9.14901     0.08205     0.81944    -0.10991
  largest force 2.4 meV/Å
```

The last point's cell, positions and forces are:

```
  volume of cell :      331.70
      direct lattice vectors                 reciprocal lattice vectors
     4.557759600 -0.001889300  0.004390000     0.219392110 -0.078356893 -0.019255821
     2.249638100  6.298027100  0.003064600     0.000067670  0.158756651 -0.001932556
     1.064238400  0.140205200 11.554919500    -0.000083370 -0.000012336  0.086551053

 POSITION                                       TOTAL-FORCE (eV/Angst)
 -----------------------------------------------------------------------------------
      3.34626      0.75637      6.81943        -0.000237      0.000011     -0.000055
      3.87727      2.60302     10.70998         0.000196     -0.000226     -0.000041
      3.89955      3.82938      1.05716         0.000300      0.000231      0.000262
      4.47855      5.67403      4.94328         0.000523      0.000058     -0.000161
      5.17603      5.81679      6.21481         0.000762     -0.000096     -0.000356
      3.49969      2.59241      0.43345        -0.000741      0.000090     -0.000248
      4.78564      2.51876      9.63257         0.000154     -0.000366      0.000755
      2.49243      1.11490      7.91834         0.000093     -0.000290     -0.000102
      5.47589      5.10452      8.94756        -0.000050     -0.000027      0.000128
      3.28596      4.41688      7.83330        -0.000013      0.000796      0.000671
      3.16553      1.38031     10.77133        -0.000042      0.000672     -0.000637
      3.36379      1.82641      5.93455         0.000181      0.000818     -0.000440
      4.64035      0.59904      7.37086        -0.000198      0.000500      0.000384
      2.99390      3.66765     10.47505        -0.000470      0.000928     -0.000496
      5.37347      5.62289      3.85275        -0.000242      0.000207     -0.000399
      3.07759      4.18457      2.14341        -0.000650      0.000376      0.000226
      3.94486      1.85168      3.14522        -0.000116     -0.000837     -0.001080
      1.65696      1.16735      2.06953         0.000031     -0.000211      0.000019
      3.80543      4.43491      5.00064        -0.000645      0.000134      0.000075
      3.95269      4.90061      0.16587         0.000914     -0.000350      0.000114
      5.21983      3.65515      1.60192         0.000006      0.000083      0.000138
      1.30620      0.41774      4.72228         0.001085     -0.001905      0.000873
      5.33704      3.80805      7.25017        -0.000332      0.000685      0.000853
      3.42468      5.93808      9.37962        -0.000320     -0.000124     -0.000185
      3.65020      0.57206      1.44233        -0.000374     -0.000752      0.000340
      1.40688      2.66032      3.60588         0.000186     -0.000403     -0.000637
 -----------------------------------------------------------------------------------
    total drift:                               -0.002422      0.000174     -0.000345
```

Strain 3 reversed is ε₃ = −1%.

```
point 1
DAV:  11    -0.254328108999E+03   -0.10500E-05   -0.88101E-07  2496   0.167E-02
   1 F= -.25432811E+03 E0= -.25432811E+03  d E =-.268658E-13
  in kB       3.92085     3.86399    15.71028    -0.15032     0.77450    -0.50603
  largest force 290.2 meV/Å
point 2
DAV:  12    -0.254340748747E+03    0.26321E-06   -0.23431E-06  2568   0.423E-02
   1 F= -.25434075E+03 E0= -.25434075E+03  d E =-.462807E-21
  in kB      -2.14113    -0.69487     3.42762    -0.11122    -0.57112     0.13680
  largest force 27.1 meV/Å
point 3
DAV:  10    -0.254340796502E+03   -0.36095E-06   -0.89217E-06  3680   0.470E-02
   1 F= -.25434080E+03 E0= -.25434080E+03  d E =-.539778E-15
  in kB      -2.54212    -1.05304     2.51018    -0.15340    -0.80457     0.24895
  largest force 13.3 meV/Å
point 4
DAV:  16    -0.254284846661E+03    0.89938E-06   -0.26863E-06  2792   0.413E-02
   1 F= -.25428485E+03 E0= -.25428485E+03  d E =-.124142E-11
  in kB     -10.94214    -8.15383   -10.01096    -0.36402    -3.47821     1.97463
  largest force 348.5 meV/Å
point 5
DAV:  17    -0.254340404999E+03    0.61599E-06   -0.20509E-06  2808   0.272E-02
   1 F= -.25434040E+03 E0= -.25434040E+03  d E =-.290347E-12
  in kB      -3.11295    -1.65843     1.57396    -0.17820    -0.93288     0.41939
  largest force 32.8 meV/Å
point 6
DAV:  14    -0.254340806269E+03    0.18113E-07   -0.64988E-07  2352   0.199E-02
   1 F= -.25434081E+03 E0= -.25434081E+03  d E =-.488377E-12
  in kB      -2.95439    -1.45369     2.22903    -0.14929    -0.83473     0.35831
  largest force 13.8 meV/Å
point 7
DAV:  14    -0.254340829660E+03   -0.10339E-06   -0.94040E-07  2016   0.175E-02
   1 F= -.25434083E+03 E0= -.25434083E+03  d E =-.808498E-12
  in kB      -2.99174    -1.45513     2.38787    -0.13431    -0.84314     0.42478
  largest force 14.8 meV/Å
point 8
DAV:  14    -0.254340855382E+03   -0.39276E-07   -0.64272E-07  2016   0.130E-02
   1 F= -.25434086E+03 E0= -.25434086E+03  d E =-.157422E-11
  in kB      -2.90119    -1.39289     2.52588    -0.12639    -0.78944     0.42413
  largest force 10.6 meV/Å
point 9
DAV:  14    -0.254340887203E+03   -0.86962E-07   -0.75125E-07  2016   0.157E-02
   1 F= -.25434089E+03 E0= -.25434089E+03  d E =-.312290E-11
  in kB      -2.83103    -1.32379     2.59295    -0.11806    -0.75036     0.36131
  largest force 7.4 meV/Å
point 10
DAV:  14    -0.254340920083E+03   -0.39428E-07   -0.39553E-07  2016   0.117E-02
   1 F= -.25434092E+03 E0= -.25434092E+03  d E =-.429326E-11
  in kB      -2.77556    -1.26628     2.74492    -0.09496    -0.75391     0.34993
  largest force 6.0 meV/Å
point 11
DAV:  14    -0.254340920145E+03   -0.44020E-08   -0.38729E-08  2016   0.370E-03
   1 F= -.25434092E+03 E0= -.25434092E+03  d E =-.971063E-11
  in kB      -2.76855    -1.25954     2.75172    -0.09447    -0.75485     0.35032
  largest force 5.4 meV/Å
```

The last point's cell, positions and forces are:

```
  volume of cell :      325.13
      direct lattice vectors                 reciprocal lattice vectors
     4.557759600 -0.001889300  0.004303000     0.219392109 -0.078356893 -0.019644828
     2.249638100  6.298027100  0.003004000     0.000067670  0.158756651 -0.001971597
     1.064238400  0.140205200 11.326109300    -0.000083369 -0.000012337  0.088299559

 POSITION                                       TOTAL-FORCE (eV/Angst)
 -----------------------------------------------------------------------------------
      3.35572      0.75834      6.68262        -0.000166      0.000449     -0.000663
      3.85975      2.60487     10.48801         0.000672      0.000915     -0.000081
      3.89608      3.83007      1.04544         0.000325     -0.000293      0.000655
      4.47375      5.66675      4.83251        -0.000241     -0.000088     -0.000869
      5.18909      5.81600      6.08652         0.000809      0.000139     -0.000271
      3.49760      2.59449      0.42471         0.002322     -0.000761     -0.001909
      4.76176      2.52882      9.39917        -0.000053      0.000438      0.002909
      2.50129      1.12387      7.77721         0.000422     -0.000701     -0.000796
      5.48741      5.11340      8.79364        -0.000123     -0.001274     -0.001097
      3.29793      4.42525      7.67372        -0.000831     -0.001078      0.001611
      3.15753      1.37803     10.54696         0.001266      0.000637      0.000504
      3.36941      1.82609      5.79428         0.000386     -0.000868      0.002445
      4.65170      0.60900      7.22934        -0.001224      0.000119     -0.002489
      2.96754      3.66265     10.26372         0.001075     -0.001617      0.000073
      5.35928      5.62330      3.72876        -0.001049     -0.000342      0.005209
      3.07522      4.18651      2.13203         0.002294     -0.002493     -0.004168
      3.94877      1.85079      3.10241        -0.000351      0.001541     -0.000656
      1.65956      1.16869      2.02385        -0.000612      0.001003     -0.000482
      3.81255      4.42334      4.89200        -0.000816      0.002029     -0.000017
      3.94185      4.90539      0.15651        -0.002797     -0.000359      0.001226
      5.21954      3.66284      1.57906        -0.001128      0.001401     -0.000098
      1.28983      0.40058      4.62236         0.001370      0.001631     -0.000065
      5.35546      3.79746      7.11984        -0.001142      0.000074     -0.001158
      3.43137      5.94527      9.22056        -0.001268     -0.000373      0.000741
      3.65759      0.55609      1.42126         0.001041     -0.000411      0.000804
      1.41906      2.65599      3.56437        -0.000181      0.000282     -0.001357
 -----------------------------------------------------------------------------------
    total drift:                               -0.000279      0.001725     -0.006354
```

Strain 4 is ε₄ = 1.5%.

```
point 1
DAV:  11    -0.254329883468E+03    0.16593E-06   -0.74833E-07  2520   0.192E-02
   1 F= -.25432988E+03 E0= -.25432988E+03  d E =-.337144E-31
  in kB      -6.20621    -1.87006    -4.24346    -1.44752   -11.66524     0.30350
  largest force 282.2 meV/Å
point 2
DAV:  15    -0.254325117662E+03    0.23923E-06   -0.64916E-07  2352   0.145E-02
   1 F= -.25432512E+03 E0= -.25432512E+03  d E =-.181715E-12
  in kB      -1.00623     1.30393     0.90623    -0.71444    -0.29195    -1.20007
  largest force 366.6 meV/Å
point 3
DAV:  11    -0.254342272833E+03    0.76293E-06   -0.10575E-06  2688   0.343E-02
   1 F= -.25434227E+03 E0= -.25434227E+03  d E =-.702518E-13
  in kB      -4.16360    -0.78391    -2.31156    -0.22374    -3.10294     0.43378
  largest force 73.4 meV/Å
point 4
DAV:  12    -0.254343011988E+03   -0.11193E-05   -0.12014E-05  4520   0.261E-02
   1 F= -.25434301E+03 E0= -.25434301E+03  d E =-.276703E-12
  in kB      -3.99265    -1.02725    -1.99717    -0.36542    -2.82669     0.06079
  largest force 32.3 meV/Å
point 5
DAV:  14    -0.254343211591E+03   -0.59736E-07   -0.44347E-07  2208   0.145E-02
   1 F= -.25434321E+03 E0= -.25434321E+03  d E =-.164723E-11
  in kB      -4.06642    -1.03101    -2.12578    -0.33790    -3.12419     0.21401
  largest force 6.5 meV/Å
point 6
DAV:  14    -0.254343141637E+03    0.22479E-07   -0.70506E-07  2160   0.170E-02
   1 F= -.25434314E+03 E0= -.25434314E+03  d E =-.140251E-11
  in kB      -4.31007    -1.12469    -2.19504    -0.29924    -3.19835     0.29327
  largest force 16.2 meV/Å
point 7
DAV:  14    -0.254343215636E+03   -0.73396E-07   -0.73926E-07  2040   0.159E-02
   1 F= -.25434322E+03 E0= -.25434322E+03  d E =-.205312E-11
  in kB      -4.08717    -1.01251    -2.06391    -0.33306    -3.07351     0.23188
  largest force 8.8 meV/Å
point 8
DAV:  14    -0.254343195030E+03   -0.40985E-07   -0.65472E-07  2016   0.172E-02
   1 F= -.25434320E+03 E0= -.25434320E+03  d E =-.233782E-11
  in kB      -4.05561    -1.05702    -2.09293    -0.32374    -3.02597     0.19910
  largest force 12.1 meV/Å
point 9
DAV:  14    -0.254343194808E+03   -0.61118E-07   -0.84261E-07  2016   0.131E-02
   1 F= -.25434319E+03 E0= -.25434319E+03  d E =-.205531E-11
  in kB      -4.16744    -1.08717    -2.09551    -0.33011    -3.07241     0.23624
  largest force 7.8 meV/Å
point 10
DAV:  14    -0.254343209207E+03   -0.38137E-07   -0.32439E-07  2016   0.114E-02
   1 F= -.25434321E+03 E0= -.25434321E+03  d E =-.299403E-11
  in kB      -4.10964    -1.03625    -2.11009    -0.32634    -3.08975     0.24944
  largest force 2.1 meV/Å
point 11
DAV:  14    -0.254343209356E+03   -0.77926E-08   -0.35115E-08  2016   0.416E-03
   1 F= -.25434321E+03 E0= -.25434321E+03  d E =-.312373E-11
  in kB      -4.10597    -1.03351    -2.10678    -0.32628    -3.09023     0.24921
  largest force 1.9 meV/Å
```

The last point's cell, positions and forces are:

```
  volume of cell :      328.40
      direct lattice vectors                 reciprocal lattice vectors
     4.557759600 -0.001856700  0.004332300     0.219392109 -0.078215429 -0.018861763
     2.249638100  6.298049900  0.050269500     0.000067670  0.158780220 -0.003142733
     1.064238400  0.226009100 11.441565900    -0.000083369 -0.000667999  0.087421574

 POSITION                                       TOTAL-FORCE (eV/Angst)
 -----------------------------------------------------------------------------------
      3.35284      0.80924      6.74505        -0.000317     -0.000488      0.000253
      3.86915      2.68309     10.62469         0.000746      0.000133     -0.000062
      3.89612      3.83843      1.06911         0.000117     -0.000639      0.001253
      4.47736      5.70789      4.93790        -0.000236     -0.000575      0.000065
      5.18640      5.86461      6.19607        -0.000603      0.000733     -0.000521
      3.50090      2.59895      0.45016         0.001715     -0.000530     -0.000430
      4.77296      2.59928      9.53966        -0.000971     -0.000497     -0.000578
      2.50232      1.17425      7.84275        -0.000922      0.000116     -0.000114
      5.48269      5.16944      8.91099        -0.000196      0.000126      0.000523
      3.29213      4.47986      7.79492        -0.000376      0.000940      0.000516
      3.16361      1.46071     10.68791         0.000101     -0.000236      0.001036
      3.36338      1.87391      5.85394        -0.000157     -0.000034      0.000403
      4.64969      0.66215      7.29098        -0.000970      0.000371     -0.000367
      2.97747      3.74261     10.39158         0.000108     -0.000766      0.000532
      5.36487      5.65591      3.83736        -0.000278      0.000281      0.000457
      3.07692      4.19355      2.15850         0.001506     -0.000128     -0.000731
      3.94760      1.87075      3.13982         0.000677     -0.000157     -0.000262
      1.65858      1.18889      2.06437         0.000499     -0.000654      0.000258
      3.80998      4.46933      4.99993         0.000424     -0.000066     -0.000729
      3.93571      4.91008      0.17713        -0.000558      0.000275     -0.000443
      5.21954      3.67800      1.60417         0.001144      0.000344     -0.000552
      1.29594      0.44492      4.67232        -0.001045      0.001025     -0.000296
      5.34909      3.85436      7.23254         0.000025      0.000030     -0.000159
      3.42353      5.99788      9.34470         0.000330     -0.000411     -0.001492
      3.65547      0.57362      1.45727        -0.000376      0.000633      0.001118
      1.41242      2.67734      3.60563        -0.000386      0.000175      0.000322
 -----------------------------------------------------------------------------------
    total drift:                               -0.000784      0.004491     -0.003473
```

Strain 4 reversed is ε₄ = −1.5%.

```
point 1
DAV:  11    -0.254329176287E+03   -0.25273E-06   -0.11006E-06  2576   0.227E-02
   1 F= -.25432918E+03 E0= -.25432918E+03  d E =-.318363E-14
  in kB      -1.51916    -4.79105    -2.34676     1.39611    11.99053    -0.02241
  largest force 263.8 meV/Å
point 2
DAV:  15    -0.254342306893E+03   -0.10187E-06   -0.28181E-06  2768   0.210E-02
   1 F= -.25434231E+03 E0= -.25434231E+03  d E =-.223881E-28
  in kB      -3.93814    -6.04536    -4.15140     0.36352     3.59595     0.21149
  largest force 22.1 meV/Å
point 3
DAV:  13    -0.254342531210E+03    0.96900E-06   -0.10253E-06  2352   0.241E-02
   1 F= -.25434253E+03 E0= -.25434253E+03  d E =-.793318E-15
  in kB      -3.67806    -5.84799    -4.54968     0.29448     3.10796    -0.06051
  largest force 15.3 meV/Å
point 4
DAV:  10    -0.254342624852E+03    0.97463E-06   -0.26312E-06  2680   0.285E-02
   1 F= -.25434262E+03 E0= -.25434262E+03  d E =-.821597E-14
  in kB      -3.54424    -5.79488    -4.37896     0.30817     3.23114    -0.00344
  largest force 6.3 meV/Å
point 5
DAV:  14    -0.254342645630E+03   -0.36565E-07   -0.84466E-07  2184   0.170E-02
   1 F= -.25434265E+03 E0= -.25434265E+03  d E =-.394174E-13
  in kB      -3.71837    -6.00123    -4.40179     0.27812     3.33483     0.15790
  largest force 15.2 meV/Å
point 6
DAV:  14    -0.254342666953E+03   -0.97141E-07   -0.70763E-07  2016   0.159E-02
   1 F= -.25434267E+03 E0= -.25434267E+03  d E =-.125800E-12
  in kB      -3.66313    -5.89677    -4.43561     0.28744     3.20479     0.06040
  largest force 11.7 meV/Å
point 7
DAV:  14    -0.254342681781E+03    0.10372E-07   -0.65830E-07  2016   0.156E-02
   1 F= -.25434268E+03 E0= -.25434268E+03  d E =-.179457E-12
  in kB      -3.76892    -5.87850    -4.39431     0.28499     3.13515     0.06512
  largest force 11.0 meV/Å
point 8
DAV:  14    -0.254342667420E+03   -0.45304E-07   -0.48809E-07  2064   0.178E-02
   1 F= -.25434267E+03 E0= -.25434267E+03  d E =-.295316E-12
  in kB      -3.69089    -5.91072    -4.39558     0.27640     3.20687     0.10977
  largest force 7.7 meV/Å
point 9
DAV:  14    -0.254342685400E+03   -0.65313E-07   -0.61398E-07  2016   0.109E-02
   1 F= -.25434269E+03 E0= -.25434269E+03  d E =-.311818E-12
  in kB      -3.73405    -5.89410    -4.40884     0.28942     3.19983     0.06991
  largest force 12.3 meV/Å
point 10
DAV:  14    -0.254342672056E+03   -0.35041E-07   -0.37879E-07  2016   0.809E-03
   1 F= -.25434267E+03 E0= -.25434267E+03  d E =-.342885E-12
  in kB      -3.71627    -5.90456    -4.43112     0.29613     3.17390     0.07056
  largest force 7.2 meV/Å
point 11
DAV:  14    -0.254342672490E+03   -0.53133E-07   -0.56300E-07  2016   0.152E-02
   1 F= -.25434267E+03 E0= -.25434267E+03  d E =-.476318E-12
  in kB      -3.73867    -5.88369    -4.38059     0.26499     3.18945     0.11723
  largest force 9.5 meV/Å
point 12
DAV:  14    -0.254342678969E+03   -0.40574E-07   -0.61356E-07  2016   0.156E-02
   1 F= -.25434268E+03 E0= -.25434268E+03  d E =-.548711E-12
  in kB      -3.69790    -5.88347    -4.38892     0.27469     3.18989     0.08815
  largest force 16.7 meV/Å
point 13
DAV:  14    -0.254342658923E+03   -0.73593E-07   -0.73655E-07  2016   0.127E-02
   1 F= -.25434266E+03 E0= -.25434266E+03  d E =-.312464E-12
  in kB      -3.71778    -5.93890    -4.43721     0.31367     3.17582     0.07472
  largest force 6.5 meV/Å
point 14
DAV:  14    -0.254342674979E+03   -0.24083E-07   -0.40022E-07  2016   0.132E-02
   1 F= -.25434267E+03 E0= -.25434267E+03  d E =-.566307E-12
  in kB      -3.75511    -5.91621    -4.41166     0.26819     3.18668     0.09239
  largest force 3.3 meV/Å
point 15
DAV:  14    -0.254342355330E+03    0.39625E-06   -0.91771E-07  2352   0.290E-02
   1 F= -.25434236E+03 E0= -.25434236E+03  d E =-.137651E-11
  in kB      -3.88584    -5.95253    -4.42986     0.21387     3.23712     0.19902
  largest force 11.3 meV/Å
point 16
DAV:  14    -0.254342643589E+03   -0.35143E-07   -0.88762E-07  2224   0.171E-02
   1 F= -.25434264E+03 E0= -.25434264E+03  d E =-.701792E-12
  in kB      -3.78136    -5.90200    -4.39547     0.25734     3.20622     0.11710
  largest force 3.5 meV/Å
point 17
DAV:  14    -0.254342643938E+03   -0.63519E-08   -0.99178E-08  2016   0.636E-03
   1 F= -.25434264E+03 E0= -.25434264E+03  d E =-.719419E-12
  in kB      -3.77352    -5.89552    -4.38852     0.25779     3.20461     0.11775
  largest force 4.0 meV/Å
```

The last point's cell, positions and forces are:

```
  volume of cell :      328.40
      direct lattice vectors                 reciprocal lattice vectors
     4.557759600 -0.001921900  0.004360700     0.219392109 -0.078507172 -0.020037183
     2.249638100  6.298004300 -0.044200900     0.000067670  0.158750943 -0.000761249
     1.064238400  0.054401300 11.439462900    -0.000083370  0.000643324  0.087421388

 POSITION                                       TOTAL-FORCE (eV/Angst)
 -----------------------------------------------------------------------------------
      3.35093      0.70550      6.75591        -0.000017      0.000028      0.000287
      3.86887      2.52359     10.57249         0.000067     -0.000199     -0.000178
      3.89937      3.81923      1.03213        -0.000053      0.000014     -0.000342
      4.47259      5.63342      4.83982         0.000091     -0.000006      0.000165
      5.17859      5.76816      6.10597         0.000489     -0.000261     -0.000652
      3.49736      2.58574      0.40725         0.000235      0.000030      0.000287
      4.77649      2.44668      9.49183        -0.000993      0.001232     -0.000104
      2.49396      1.06688      7.85176        -0.000193     -0.001760      0.001300
      5.48002      5.05017      8.83101         0.000122     -0.000667     -0.000127
      3.29139      4.36259      7.71477        -0.000108     -0.000328     -0.000608
      3.15996      1.29654     10.62904         0.001657     -0.001145      0.000824
      3.37353      1.77754      5.87300        -0.002177     -0.000369      0.000552
      4.64420      0.54439      7.30823        -0.000271      0.000293     -0.001026
      2.98559      3.58635     10.34651        -0.001315     -0.000559      0.001842
      5.36466      5.58497      3.74532         0.000958      0.003843     -0.000485
      3.07610      4.17449      2.11655         0.000256      0.001301     -0.000323
      3.94559      1.83124      3.10807        -0.000621      0.000791      0.000086
      1.65763      1.14890      2.02832        -0.000506     -0.001292      0.000912
      3.80008      4.39282      4.89750         0.002541     -0.001054     -0.002171
      3.95666      4.89404      0.14427         0.000919     -0.000333     -0.000714
      5.22021      3.63989      1.57464        -0.000047      0.001344      0.000128
      1.30221      0.37737      4.67314        -0.001839     -0.001038      0.000275
      5.34214      3.75161      7.13967        -0.000210      0.000140     -0.000248
      3.43292      5.89017      9.25461        -0.000454      0.000730     -0.000082
      3.65217      0.55366      1.40820        -0.000011      0.000352     -0.000488
      1.41344      2.64279      3.56275         0.001479     -0.001086      0.000891
 -----------------------------------------------------------------------------------
    total drift:                                0.000181      0.010442     -0.002967
```

Strain 5 is ε₅ = 1.5%.

```
point 1
DAV:  11    -0.254331114885E+03   -0.81150E-06   -0.71099E-07  2496   0.185E-02
   1 F= -.25433111E+03 E0= -.25433111E+03  d E =-.680896E-28
  in kB      -4.47806    -4.92073    -2.44474    -1.38051     0.24546   -10.91642
  largest force 298.0 meV/Å
point 2
DAV:  14    -0.254345249067E+03    0.40254E-07   -0.20107E-06  2504   0.217E-02
   1 F= -.25434525E+03 E0= -.25434525E+03  d E =-.807160E-12
  in kB      -4.68978    -3.75216    -3.21059    -0.32405     0.06829    -1.36843
  largest force 29.8 meV/Å
point 3
DAV:  14    -0.254345323847E+03   -0.29486E-06   -0.32680E-06  3056   0.318E-02
   1 F= -.25434532E+03 E0= -.25434532E+03  d E =-.444342E-21
  in kB      -5.00814    -3.73595    -3.74062    -0.12594     0.28330    -1.37975
  largest force 15.8 meV/Å
point 4
DAV:  12    -0.254345634946E+03   -0.58964E-07   -0.48584E-06  3544   0.248E-02
   1 F= -.25434563E+03 E0= -.25434563E+03  d E =-.129732E-22
  in kB      -5.03790    -3.92980    -3.79166    -0.24760     0.19057    -1.57913
  largest force 8.7 meV/Å
point 5
DAV:  15    -0.254340637795E+03   -0.16516E-06   -0.41952E-06  2992   0.200E-02
   1 F= -.25434064E+03 E0= -.25434064E+03  d E =-.222203E-19
  in kB      -5.55162    -4.49363    -3.95888    -0.74455    -0.27161    -1.81386
  largest force 70.3 meV/Å
point 6
DAV:  16    -0.254345631366E+03   -0.59306E-07   -0.99574E-07  2376   0.136E-02
   1 F= -.25434563E+03 E0= -.25434563E+03  d E =-.133024E-19
  in kB      -4.91242    -3.78204    -3.58021    -0.30121     0.11634    -1.51277
  largest force 5.9 meV/Å
point 7
DAV:  14    -0.254345667489E+03   -0.84470E-07   -0.77530E-07  2016   0.132E-02
   1 F= -.25434567E+03 E0= -.25434567E+03  d E =-.848242E-19
  in kB      -5.07351    -3.91666    -3.75439    -0.27546     0.12863    -1.48491
  largest force 6.6 meV/Å
point 8
DAV:  14    -0.254345668360E+03   -0.71461E-07   -0.81343E-07  2016   0.154E-02
   1 F= -.25434567E+03 E0= -.25434567E+03  d E =-.413843E-18
  in kB      -5.18110    -3.93215    -3.79390    -0.25101     0.16037    -1.42709
  largest force 9.7 meV/Å
point 9
DAV:  14    -0.254345647580E+03   -0.88254E-07   -0.97354E-07  2016   0.199E-02
   1 F= -.25434565E+03 E0= -.25434565E+03  d E =-.335058E-17
  in kB      -5.04721    -3.85527    -3.71432    -0.26746     0.14770    -1.42228
  largest force 16.4 meV/Å
point 10
DAV:  14    -0.254345677184E+03   -0.53111E-07   -0.39138E-07  2016   0.114E-02
   1 F= -.25434568E+03 E0= -.25434568E+03  d E =-.152854E-16
  in kB      -5.11052    -3.87704    -3.73665    -0.25017     0.15429    -1.44645
  largest force 4.2 meV/Å
point 11
DAV:  14    -0.254345677385E+03   -0.37071E-08   -0.44417E-08  2016   0.406E-03
   1 F= -.25434568E+03 E0= -.25434568E+03  d E =-.135900E-15
  in kB      -5.11742    -3.88520    -3.74402    -0.24960     0.15388    -1.44597
  largest force 2.9 meV/Å
```

The last point's cell, positions and forces are:

```
  volume of cell :      328.40
      direct lattice vectors                 reciprocal lattice vectors
     4.557792200 -0.001889300  0.038529700     0.219550322 -0.078356894 -0.021095007
     2.249660900  6.298027100  0.019906600     0.000082314  0.158756651 -0.001952499
     1.150042300  0.140205200 11.448496200    -0.000739036 -0.000012337  0.087422106

 POSITION                                       TOTAL-FORCE (eV/Angst)
 -----------------------------------------------------------------------------------
      3.40220      0.75660      6.77350        -0.000265     -0.000002      0.000418
      3.95643      2.60571     10.63170        -0.000039     -0.000463     -0.000544
      3.91036      3.82721      1.07506        -0.000520      0.000285      0.000120
      4.51489      5.67650      4.92642         0.000319      0.000271     -0.000277
      5.22980      5.81891      6.18514         0.001538     -0.000778     -0.000247
      3.50962      2.59253      0.44962        -0.000210     -0.000167      0.000166
      4.85587      2.52242      9.54280        -0.000531      0.000771      0.000439
      2.54205      1.11941      7.86724         0.000618     -0.000698     -0.001217
      5.53339      5.10715      8.90685         0.000312      0.000223     -0.000304
      3.34759      4.41316      7.78630        -0.000358      0.000775     -0.000665
      3.24327      1.38626     10.69199         0.000289     -0.000846      0.000467
      3.42733      1.82813      5.89139         0.000778      0.000571     -0.001492
      4.69209      0.59432      7.33189         0.002621     -0.000088      0.001140
      3.07258      3.67251     10.40672        -0.000888      0.000832      0.000667
      5.40005      5.62113      3.82444        -0.000068      0.000454     -0.001432
      3.08475      4.18189      2.16021        -0.000495     -0.000199      0.001139
      3.95750      1.84873      3.14952        -0.000175     -0.000546      0.000185
      1.67362      1.16055      2.06324        -0.000032     -0.000105      0.000431
      3.83817      4.44116      4.98643         0.000196     -0.000299     -0.000096
      3.96512      4.90187      0.18903         0.000021      0.000426      0.000671
      5.22934      3.65126      1.62139        -0.000962     -0.000340     -0.000266
      1.34367      0.42227      4.69646        -0.000966     -0.000076      0.000271
      5.40627      3.80340      7.21895        -0.000088     -0.000668      0.000457
      3.47631      5.93800      9.32484         0.000124      0.000127     -0.000330
      3.67212      0.56321      1.45468        -0.000486      0.000142      0.000085
      1.41745      2.65959      3.59005        -0.000735      0.000400      0.000213
 -----------------------------------------------------------------------------------
    total drift:                                0.000513      0.001292     -0.002517
```

Strain 5 reversed is ε₅ = −1.5%.

```
point 1
DAV:  11    -0.254330210761E+03   -0.14053E-06   -0.11043E-06  2552   0.215E-02
   1 F= -.25433021E+03 E0= -.25433021E+03  d E =-.519215E-26
  in kB      -3.05768    -2.01347    -4.15086     1.31514    -0.08245    11.14082
  largest force 276.2 meV/Å
point 2
DAV:  14    -0.254342621624E+03   -0.75786E-06   -0.21129E-06  2856   0.198E-02
   1 F= -.25434262E+03 E0= -.25434262E+03  d E =-.654142E-28
  in kB      -2.49134    -2.88342    -2.83916    -0.02143     0.83778     1.36048
  largest force 88.6 meV/Å
point 3
DAV:  11    -0.254329727786E+03    0.11289E-05   -0.24374E-06  2752   0.418E-02
   1 F= -.25432973E+03 E0= -.25432973E+03  d E =-.186593E-21
  in kB      -3.06313    -4.95341    -3.63327     0.42027    -2.02251    -1.20172
  largest force 253.2 meV/Å
point 4
DAV:  16    -0.254344580991E+03    0.41706E-06   -0.16517E-06  2416   0.150E-02
   1 F= -.25434458E+03 E0= -.25434458E+03  d E =-.171814E-19
  in kB      -2.63145    -3.18934    -2.93068     0.09850    -0.05668     1.88790
  largest force 9.8 meV/Å
point 5
DAV:  14    -0.254344479860E+03   -0.43146E-07   -0.46839E-07  2352   0.171E-02
   1 F= -.25434448E+03 E0= -.25434448E+03  d E =-.113846E-12
  in kB      -2.73459    -3.38723    -3.20733     0.25105    -0.06856     1.81951
  largest force 13.8 meV/Å
point 6
DAV:  14    -0.254344625802E+03   -0.38453E-08   -0.67078E-07  2280   0.198E-02
   1 F= -.25434463E+03 E0= -.25434463E+03  d E =-.366919E-13
  in kB      -2.75609    -3.31467    -3.07922     0.16389    -0.02062     1.81028
  largest force 2.9 meV/Å
point 7
DAV:  14    -0.254344629189E+03   -0.65371E-07   -0.61516E-07  2016   0.141E-02
   1 F= -.25434463E+03 E0= -.25434463E+03  d E =-.362930E-13
  in kB      -2.79943    -3.30132    -3.05538     0.18170     0.00877     1.80255
  largest force 5.8 meV/Å
point 8
DAV:  14    -0.254344624539E+03   -0.33346E-07   -0.60970E-07  2016   0.115E-02
   1 F= -.25434462E+03 E0= -.25434462E+03  d E =-.380251E-13
  in kB      -2.77310    -3.26793    -3.03793     0.16258     0.01246     1.80710
  largest force 2.1 meV/Å
point 9
DAV:  14    -0.254344624778E+03   -0.65666E-08   -0.65888E-08  2016   0.468E-03
   1 F= -.25434462E+03 E0= -.25434462E+03  d E =-.401263E-13
  in kB      -2.78490    -3.27980    -3.05146     0.16278     0.01249     1.80620
  largest force 2.1 meV/Å
```

The last point's cell, positions and forces are:

```
  volume of cell :      328.40
      direct lattice vectors                 reciprocal lattice vectors
     4.557727000 -0.001889300 -0.029836700     0.219258580 -0.078356892 -0.017803939
     2.249615300  6.298027100 -0.013838000     0.000053034  0.158756651 -0.001951483
     0.978434500  0.140205200 11.432532600     0.000572287 -0.000012336  0.087420856

 POSITION                                       TOTAL-FORCE (eV/Angst)
 -----------------------------------------------------------------------------------
      3.29477      0.75671      6.73137        -0.000063     -0.000053      0.000207
      3.78677      2.59894     10.56573        -0.000518      0.000367     -0.000420
      3.89145      3.83234      1.02358         0.000498      0.000400     -0.000097
      4.43290      5.66760      4.84953        -0.000311     -0.000319      0.000119
      5.12842      5.81373      6.11776         0.000015      0.000018      0.000873
      3.49570      2.59256      0.40693        -0.000608      0.000017     -0.000556
      4.69586      2.52139      9.48690        -0.000496     -0.000069      0.000680
      2.44733      1.11812      7.83108         0.000240      0.000250      0.000044
      5.42467      5.10690      8.83409        -0.000742      0.000675     -0.000001
      3.23046      4.42396      7.72246        -0.000156      0.000078      0.000353
      3.08570      1.36946     10.62779         0.000608      0.000787     -0.001296
      3.30308      1.82398      5.84107        -0.000729      0.000396      0.000623
      4.59482      0.60968      7.27051        -0.001004      0.001262     -0.001281
      2.89437      3.65443     10.33216         0.000314     -0.000080     -0.000976
      5.33053      5.62699      3.75906         0.000382     -0.000288      0.000235
      3.07255      4.19155      2.10906         0.000171     -0.001081      0.000519
      3.93658      1.85981      3.09991         0.000081     -0.000704     -0.000212
      1.64467      1.17929      2.03056         0.000204     -0.000415     -0.000535
      3.77059      4.42307      4.90345         0.000628     -0.001232      0.001150
      3.93619      4.90188      0.12687        -0.000457      0.000117      0.000132
      5.21539      3.66957      1.55831        -0.000067     -0.000563     -0.000365
      1.25229      0.40326      4.64712        -0.000062     -0.001050      0.000493
      5.27959      3.79977      7.15040         0.001163      0.000870      0.000435
      3.37400      5.94058      9.27708         0.000515      0.000281      0.001118
      3.63959      0.56629      1.41426         0.000069     -0.000201     -0.001411
      1.41321      2.66203      3.57928         0.000326      0.000538      0.000171
 -----------------------------------------------------------------------------------
    total drift:                                0.000733      0.006876     -0.005099
```

Strain 6 is ε₆ = 1.5%.

```
point 1
DAV:  11    -0.254333628598E+03   -0.31974E-07   -0.61966E-07  2472   0.197E-02
   1 F= -.25433363E+03 E0= -.25433363E+03  d E =-.742163E-12
  in kB      -2.84241    -4.08123    -3.23515    -9.24057    -1.32138    -1.21649
  largest force 275.9 meV/Å
point 2
DAV:  15    -0.254344005884E+03    0.20775E-06   -0.12183E-05  3848   0.250E-02
   1 F= -.25434401E+03 E0= -.25434401E+03  d E =-.274670E-14
  in kB      -3.76917    -3.88555    -3.31129    -2.35748    -0.23548    -0.13606
  largest force 33.6 meV/Å
point 3
DAV:   9    -0.254344171151E+03    0.97887E-06   -0.10747E-05  3808   0.894E-02
   1 F= -.25434417E+03 E0= -.25434417E+03  d E =-.964448E-14
  in kB      -3.70165    -3.46814    -2.94793    -2.31962    -0.27114     0.03640
  largest force 19.1 meV/Å
point 4
DAV:  19    -0.254315390592E+03    0.64209E-06   -0.18960E-06  2424   0.243E-02
   1 F= -.25431539E+03 E0= -.25431539E+03  d E =-.197404E-12
  in kB      -6.58648    -3.33494    -3.03477    -2.27767    -0.64231     1.73286
  largest force 196.8 meV/Å
point 5
DAV:  32    -0.254343223134E+03   -0.18864E-05   -0.41856E-05  3200   0.717E-02
   1 F= -.25434322E+03 E0= -.25434322E+03  d E =-.526293E-30
  in kB      -6.77354    -5.99551    -5.40789    -2.33616    -0.11041     0.25985
  largest force 29.9 meV/Å
point 6
DAV:  14    -0.254344018515E+03    0.12287E-05   -0.32073E-06  2928   0.417E-02
   1 F= -.25434402E+03 E0= -.25434402E+03  d E =-.165166E-24
  in kB      -4.21526    -3.75070    -3.22512    -2.40255    -0.27051     0.07528
  largest force 11.1 meV/Å
point 7
DAV:  14    -0.254344138510E+03   -0.98225E-10   -0.54140E-07  2088   0.145E-02
   1 F= -.25434414E+03 E0= -.25434414E+03  d E =-.147931E-20
  in kB      -4.05183    -3.76236    -3.19869    -2.37050    -0.25120     0.02480
  largest force 5.0 meV/Å
point 8
DAV:  14    -0.254344162150E+03   -0.14011E-06   -0.76797E-07  2016   0.173E-02
   1 F= -.25434416E+03 E0= -.25434416E+03  d E =-.195019E-20
  in kB      -4.18948    -3.79640    -3.24413    -2.38441    -0.21866    -0.00415
  largest force 14.1 meV/Å
point 9
DAV:  14    -0.254344158170E+03   -0.25204E-07   -0.46995E-07  2016   0.159E-02
   1 F= -.25434416E+03 E0= -.25434416E+03  d E =-.359733E-17
  in kB      -4.19301    -3.81616    -3.26295    -2.36298    -0.23027     0.01955
  largest force 6.7 meV/Å
point 10
DAV:  14    -0.254344170780E+03   -0.16611E-07   -0.38126E-07  2016   0.115E-02
   1 F= -.25434417E+03 E0= -.25434417E+03  d E =-.215767E-14
  in kB      -4.05203    -3.78610    -3.20721    -2.34616    -0.22845     0.01175
  largest force 6.7 meV/Å
point 11
DAV:  14    -0.254344184090E+03   -0.60649E-07   -0.78001E-07  2016   0.157E-02
   1 F= -.25434418E+03 E0= -.25434418E+03  d E =-.371280E-14
  in kB      -4.12977    -3.81504    -3.21657    -2.34913    -0.22894     0.00546
  largest force 13.6 meV/Å
point 12
DAV:  14    -0.254344181017E+03   -0.73720E-07   -0.65799E-07  2016   0.162E-02
   1 F= -.25434418E+03 E0= -.25434418E+03  d E =-.718851E-14
  in kB      -4.13460    -3.82629    -3.27862    -2.35622    -0.22492     0.00603
  largest force 6.4 meV/Å
point 13
DAV:  14    -0.254344179466E+03   -0.19065E-06   -0.55397E-07  2016   0.135E-02
   1 F= -.25434418E+03 E0= -.25434418E+03  d E =-.199612E-13
  in kB      -4.01677    -3.79600    -3.23488    -2.34448    -0.20847    -0.00971
  largest force 7.0 meV/Å
point 14
DAV:  14    -0.254344195939E+03   -0.52300E-07   -0.59534E-07  2016   0.120E-02
   1 F= -.25434420E+03 E0= -.25434420E+03  d E =-.263470E-13
  in kB      -4.08680    -3.82063    -3.23176    -2.34236    -0.22901     0.00093
  largest force 6.3 meV/Å
point 15
DAV:  14    -0.254344194915E+03   -0.75757E-07   -0.74752E-07  2016   0.162E-02
   1 F= -.25434419E+03 E0= -.25434419E+03  d E =-.363252E-13
  in kB      -4.11765    -3.82956    -3.27551    -2.34828    -0.21867    -0.02647
  largest force 6.9 meV/Å
point 16
DAV:  14    -0.254344202006E+03   -0.50928E-07   -0.49321E-07  2016   0.165E-02
   1 F= -.25434420E+03 E0= -.25434420E+03  d E =-.513885E-13
  in kB      -4.09210    -3.81823    -3.26164    -2.35387    -0.21631    -0.00973
  largest force 6.6 meV/Å
point 17
DAV:  14    -0.254344202226E+03   -0.20020E-07   -0.32161E-07  2016   0.971E-03
   1 F= -.25434420E+03 E0= -.25434420E+03  d E =-.831476E-13
  in kB      -4.11727    -3.83300    -3.25299    -2.34186    -0.21140    -0.03124
  largest force 2.3 meV/Å
point 18
DAV:  14    -0.254344202321E+03   -0.30741E-08   -0.33229E-08  2016   0.380E-03
   1 F= -.25434420E+03 E0= -.25434420E+03  d E =-.107175E-12
  in kB      -4.12266    -3.83668    -3.25951    -2.34154    -0.21189    -0.03042
  largest force 2.1 meV/Å
```

The last point's cell, positions and forces are:

```
  volume of cell :      328.40
      direct lattice vectors                 reciprocal lattice vectors
     4.557745400  0.032293900  0.004346500     0.219992162 -0.080006835 -0.019448379
     2.296873300  6.314899400  0.003034300    -0.001123068  0.158765074 -0.001951881
     1.065289900  0.148187000 11.440514400    -0.000083282 -0.000011712  0.087416564

 POSITION                                       TOTAL-FORCE (eV/Angst)
 -----------------------------------------------------------------------------------
      3.34719      0.78032      6.75398        -0.000083     -0.000077     -0.000245
      3.89412      2.63509     10.60023         0.000499     -0.001116     -0.000196
      3.92159      3.86005      1.04765        -0.000007     -0.000170     -0.000204
      4.52343      5.70876      4.89061         0.000346     -0.000953     -0.000120
      5.22693      5.85414      6.15483        -0.000557      0.000970      0.000011
      3.52231      2.62000      0.43052         0.000450     -0.000147      0.000282
      4.79992      2.55766      9.51683         0.000665      0.001465      0.000506
      2.49567      1.13969      7.85151        -0.000942      0.000536     -0.000472
      5.52155      5.14312      8.86840         0.000203      0.001132      0.000257
      3.33170      4.43960      7.75384         0.000472      0.000941      0.000325
      3.18960      1.40954     10.66001        -0.000017     -0.000554     -0.000160
      3.36220      1.84804      5.86588         0.000620      0.000519     -0.000513
      4.64512      0.63040      7.30060        -0.000431      0.000757      0.000980
      3.00456      3.69511     10.36944        -0.001572     -0.000977     -0.000478
      5.41498      5.66569      3.79500        -0.000440      0.000896     -0.000717
      3.10129      4.21915      2.13219         0.000622     -0.000083      0.001770
      3.96040      1.88167      3.12261        -0.000826     -0.000267     -0.000453
      1.67301      1.17720      2.04581        -0.000949     -0.000931     -0.000058
      3.85576      4.46707      4.94496         0.001846     -0.001036     -0.000048
      3.97336      4.92868      0.15213        -0.000725     -0.000244      0.000632
      5.24442      3.69268      1.58772         0.000356     -0.000359     -0.000981
      1.29633      0.42989      4.67525        -0.000986     -0.001408      0.000024
      5.38851      3.83701      7.18500         0.000447     -0.000127      0.000336
      3.45882      5.96185      9.29910         0.000974      0.000399      0.000142
      3.67204      0.58969      1.43239        -0.000233      0.000864      0.000164
      1.42020      2.66655      3.58458         0.000267     -0.000028     -0.000783
 -----------------------------------------------------------------------------------
    total drift:                               -0.001013      0.006700     -0.005035
```

Strain 6 reversed is ε₆ = −1.5%.

```
point 1
DAV:  11    -0.254333640742E+03   -0.18448E-07   -0.13239E-06  2520   0.216E-02
   1 F= -.25433364E+03 E0= -.25433364E+03  d E =-.265399E-14
  in kB      -4.86272    -2.83836    -3.63916     9.17848     1.51605     1.47856
  largest force 259.1 meV/Å
point 2
DAV:  16    -0.254344043181E+03    0.12655E-06   -0.67012E-07  2352   0.175E-02
   1 F= -.25434404E+03 E0= -.25434404E+03  d E =-.376467E-22
  in kB      -3.80922    -2.92458    -3.45407     2.27722     0.45633     0.49612
  largest force 31.4 meV/Å
point 3
DAV:  13    -0.254344230040E+03    0.66799E-06   -0.21413E-06  2680   0.243E-02
   1 F= -.25434423E+03 E0= -.25434423E+03  d E =-.813972E-22
  in kB      -3.61413    -3.15869    -3.57187     2.17607     0.46620     0.26001
  largest force 15.9 meV/Å
point 4
DAV:  16    -0.254319378521E+03    0.39427E-06   -0.16570E-06  2472   0.243E-02
   1 F= -.25431938E+03 E0= -.25431938E+03  d E =-.881400E-17
  in kB      -3.30917    -4.97213    -4.60420     2.20481     0.36253    -1.35392
  largest force 245.0 meV/Å
point 5
DAV:  16    -0.254343528949E+03    0.44569E-07   -0.77377E-07  2528   0.171E-02
   1 F= -.25434353E+03 E0= -.25434353E+03  d E =-.503840E-17
  in kB      -3.25285    -3.04445    -3.48099     2.40669     0.45132     0.00633
  largest force 23.3 meV/Å
point 6
DAV:  14    -0.254344126315E+03   -0.46566E-08   -0.57878E-07  2352   0.195E-02
   1 F= -.25434413E+03 E0= -.25434413E+03  d E =-.434446E-16
  in kB      -3.67186    -3.16948    -3.58805     2.37361     0.43501     0.19004
  largest force 12.8 meV/Å
point 7
DAV:  14    -0.254344197628E+03   -0.19361E-06   -0.49301E-07  2016   0.188E-02
   1 F= -.25434420E+03 E0= -.25434420E+03  d E =-.310232E-15
  in kB      -3.62259    -3.08789    -3.50188     2.35726     0.43774     0.23002
  largest force 12.7 meV/Å
point 8
DAV:  14    -0.254344224667E+03   -0.50211E-07   -0.49591E-07  2016   0.107E-02
   1 F= -.25434422E+03 E0= -.25434422E+03  d E =-.259211E-14
  in kB      -3.64725    -3.12256    -3.53164     2.37327     0.42614     0.25679
  largest force 10.4 meV/Å
point 9
DAV:  14    -0.254344262507E+03   -0.79672E-07   -0.74668E-07  2016   0.168E-02
   1 F= -.25434426E+03 E0= -.25434426E+03  d E =-.111418E-13
  in kB      -3.59985    -3.13387    -3.52627     2.31688     0.37779     0.28270
  largest force 14.8 meV/Å
point 10
DAV:  14    -0.254344258845E+03   -0.58062E-07   -0.50340E-07  2016   0.135E-02
   1 F= -.25434426E+03 E0= -.25434426E+03  d E =-.169733E-13
  in kB      -3.65618    -3.14081    -3.55725     2.28536     0.37525     0.25833
  largest force 10.3 meV/Å
point 11
DAV:  14    -0.254344231755E+03    0.80858E-07   -0.60183E-07  2016   0.429E-02
   1 F= -.25434423E+03 E0= -.25434423E+03  d E =-.566441E-13
  in kB      -3.69086    -3.20505    -3.66768     2.30414     0.40477     0.28420
  largest force 5.5 meV/Å
point 12
DAV:  14    -0.254344231669E+03   -0.17386E-07   -0.17212E-07  2016   0.809E-03
   1 F= -.25434423E+03 E0= -.25434423E+03  d E =-.126143E-12
  in kB      -3.62238    -3.13783    -3.60051     2.30501     0.40817     0.28101
  largest force 8.8 meV/Å
```

The last point's cell, positions and forces are:

```
  volume of cell :      328.40
      direct lattice vectors                 reciprocal lattice vectors
     4.557773800 -0.036072500  0.004346500     0.218816740 -0.076715767 -0.019448380
     2.202402900  6.281154800  0.003034300     0.001258416  0.158766089 -0.001951881
     1.063186900  0.132223400 11.440514400    -0.000083467 -0.000012963  0.087416564

 POSITION                                       TOTAL-FORCE (eV/Angst)
 -----------------------------------------------------------------------------------
      3.34938      0.73277      6.75039        -0.001193     -0.000127      0.000814
      3.85032      2.56981     10.59697         0.000885     -0.000211     -0.000519
      3.87711      3.80080      1.05234         0.000568     -0.000067      0.000259
      4.42716      5.63353      4.88460         0.000814      0.000197      0.000345
      5.13253      5.77759      6.14822        -0.004053      0.000999      0.001184
      3.48306      2.56614      0.42624         0.001778     -0.000973     -0.000199
      4.75415      2.48997      9.51312        -0.003694     -0.003628     -0.000476
      2.49422      1.09628      7.84791        -0.000543      0.000348      0.001835
      5.43562      5.07183      8.87303        -0.001617     -0.001416      0.000109
      3.24511      4.39883      7.75422        -0.001727     -0.000050      0.000318
      3.14510      1.34358     10.65752        -0.007254      0.004421      0.002184
      3.36368      1.80360      5.86574        -0.004901      0.001305      0.002687
      4.64248      0.57665      7.29998        -0.002012      0.000279     -0.001746
      2.96033      3.62925     10.36960         0.002410      0.004041      0.000925
      5.31949      5.58465      3.78851         0.000189     -0.001338      0.000521
      3.05098      4.15274      2.13854         0.006912      0.000112     -0.001089
      3.93493      1.82703      3.12697         0.002224     -0.002519     -0.001516
      1.64574      1.16454      2.04642         0.002597     -0.002535      0.001920
      3.76057      4.39222      4.94266        -0.004505      0.003245     -0.000904
      3.92198      4.87722      0.16587         0.006119     -0.002902     -0.001702
      5.19660      3.63286      1.59446         0.005050     -0.004939     -0.003828
      1.29835      0.38992      4.66747         0.000309      0.003104     -0.001148
      5.29656      3.76550      7.18557         0.001660      0.000075     -0.000224
      3.39037      5.91713      9.30288         0.002216     -0.000238     -0.000756
      3.64077      0.54036      1.43610        -0.001068      0.000623      0.000721
      1.41173      2.65432      3.58576        -0.001163      0.002193      0.000284
 -----------------------------------------------------------------------------------
    total drift:                               -0.001169      0.003832     -0.004223
```

### From the stresses to their changes

With a finite basis, VASP's normal stresses carry an offset, which its energies don't, and which falls as one over the volume. It can be read from any strain that changes the volume, provided that both its cells settled and stayed in the same state. Between the two signs, Simpson's rule gives the work per volume as (σ₊ + 4σ₀ + σ₋)·ε/3, and the excess of that over the rise in energy per volume, divided by the change in relative volume, is the offset.

| strain | work (MPa) | rise in energy (MPa) | change in relative volume | offset (GPa) |
| --- | --- | --- | --- | --- |
| 1 | 7.78 | -0.03 | 0.020 | 0.390 |
| 2 | 6.84 | -0.67 | 0.020 | 0.376 |
| 3 | 6.80 | -0.63 | 0.020 | 0.371 |

Their median, 0.376 GPa, times the unstrained volume over the cell's own, is taken off every normal stress from here on. The values span 0.019 GPa. That leaves the unstrained cell with a stress of 0.021 -0.019 -0.026 -0.010 -0.012 0.003 GPa.

Strain 1. Less the offset, the relaxed stress is 0.351 0.084 0.085 -0.001 0.065 0.011 GPa, and the opposite strain's -0.356 -0.119 -0.146 -0.027 -0.087 -0.009. Half their difference is 0.353 0.101 0.116 0.013 0.076 0.010 GPa. From the first points, with the atoms clamped, it is 1.889 0.710 0.779 0.160 0.046 -0.065 GPa. The atoms relaxed away from where the strain put them. Taking half the difference between the two signs, the root mean square and the largest shift of each element are, in mÅ: B 9.3 and 12.7; O 8.6 and 8.9; F 19.5 and 29.9; Sn 23.1 and 29.9.

Strain 2. Less the offset, the relaxed stress is 0.112 0.563 0.198 -0.160 0.006 0.024 GPa, and the opposite strain's -0.092 -0.690 -0.276 0.165 -0.034 -0.023. Half their difference is 0.102 0.626 0.237 -0.162 0.020 0.023 GPa. From the first points, with the atoms clamped, it is 0.716 2.176 0.738 -0.095 0.096 0.044 GPa. The atoms relaxed away from where the strain put them. Taking half the difference between the two signs, the root mean square and the largest shift of each element are, in mÅ: B 8.8 and 9.7; O 6.1 and 7.1; F 13.7 and 21.6; Sn 15.9 and 22.3.

Strain 3. Less the offset, the relaxed stress is 0.130 0.212 0.543 -0.082 0.011 -0.008 GPa, and the opposite strain's -0.103 -0.253 -0.655 0.075 -0.035 0.009. Half their difference is 0.116 0.233 0.599 -0.079 0.023 -0.009 GPa. From the first points, with the atoms clamped, it is 0.781 0.735 1.874 0.066 -0.058 -0.011 GPa. The atoms relaxed away from where the strain put them. Taking half the difference between the two signs, the root mean square and the largest shift of each element are, in mÅ: B 7.3 and 10.1; O 5.1 and 7.1; F 13.0 and 25.2; Sn 13.5 and 16.4.

Strain 4. Less the offset, the relaxed stress is 0.035 -0.272 -0.165 0.309 -0.025 0.033 GPa, and the opposite strain's 0.002 0.214 0.063 -0.320 -0.012 -0.026. Half their difference is 0.017 -0.243 -0.114 0.315 -0.007 0.029 GPa. From the first points, with the atoms clamped, it is 0.234 -0.146 0.095 1.183 -0.016 0.142 GPa. The atoms relaxed away from where the strain put them. Taking half the difference between the two signs, the root mean square and the largest shift of each element are, in mÅ: B 9.1 and 11.2; O 4.5 and 4.7; F 13.8 and 24.1; Sn 16.8 and 20.4.

Strain 5. Less the offset, the relaxed stress is 0.136 0.013 -0.001 -0.015 0.145 0.025 GPa, and the opposite strain's -0.097 -0.048 -0.070 -0.001 -0.181 -0.016. Half their difference is 0.117 0.030 0.035 -0.007 0.163 0.021 GPa. From the first points, with the atoms clamped, it is 0.071 0.145 -0.085 -0.016 1.103 0.135 GPa. The atoms relaxed away from where the strain put them. Taking half the difference between the two signs, the root mean square and the largest shift of each element are, in mÅ: B 6.4 and 7.9; O 6.8 and 7.3; F 14.0 and 20.8; Sn 17.4 and 25.3.

Strain 6. Less the offset, the relaxed stress is 0.037 0.008 -0.050 0.021 0.003 0.234 GPa, and the opposite strain's -0.013 -0.062 -0.016 -0.041 -0.028 -0.231. Half their difference is 0.025 0.035 -0.017 0.031 0.016 0.232 GPa. From the first points, with the atoms clamped, it is -0.101 0.062 -0.020 0.142 0.135 0.921 GPa. The atoms relaxed away from where the strain put them. Taking half the difference between the two signs, the root mean square and the largest shift of each element are, in mÅ: B 6.6 and 7.5; O 3.8 and 4.9; F 10.9 and 16.9; Sn 14.6 and 18.0.

### Checks

The energies give a second estimate of each strain's stiffness, ε·Cε/|ε|², which owes nothing to the stresses. It can be much noisier, since the number of plane waves changes in steps with the cell, and so is only a check against gross errors. The sag is the work done on a cell, by the trapezoid rule, less its rise in energy, as a mean over the two signs. It is near zero if the response is linear, and large if the atoms or electrons fell into another state.

| strain | stiffness from the stresses (GPa) | from the energies (GPa) | mean sag (meV/atom) | largest shift of an atom (mÅ) | largest stress that the fit misses (GPa) |
| --- | --- | --- | --- | --- | --- |
| 1 | 35.3 | 38.9 | -0.014 | 32.6 | 0.005 |
| 2 | 62.6 | 61.8 | 0.003 | 22.8 | 0.002 |
| 3 | 59.9 | 61.0 | -0.004 | 26.5 | 0.002 |
| 4 | 21.0 | 21.2 | -0.002 | 27.3 | 0.001 |
| 5 | 10.8 | 11.5 | -0.006 | 27.5 | 0.003 |
| 6 | 15.5 | 15.6 | -0.001 | 20.6 | 0.003 |

To test the k-mesh, strain 1's relaxed cells were calculated again on a 6×4×2 mesh, without relaxing further. Less the offset, the stress came out, in GPa, as:

```
strain 1          0.3590 0.0917 0.0947 -0.0008 0.0648 0.0107
strain 1 reversed -0.3582 -0.1201 -0.1452 -0.0272 -0.0868 -0.0089
```

Divided by the strain's smallest component, 1%, the change in half their difference moves a constant by at most 0.51 GPa.

To test the strain's size, strain 6 was repeated at half of it.

For ε₆ = 0.75%, the points were:

```
point 1
DAV:  10    -0.254344082745E+03    0.56281E-06   -0.32733E-06  3040   0.279E-02
   1 F= -.25434408E+03 E0= -.25434408E+03  d E =-.596410E-13
  in kB      -3.54038    -3.95883    -3.48506    -4.63476    -0.61599    -0.55098
  largest force 136.1 meV/Å
point 2
DAV:  15    -0.254346693070E+03    0.22490E-06   -0.26574E-06  2544   0.264E-02
   1 F= -.25434669E+03 E0= -.25434669E+03  d E =-.136525E-26
  in kB      -3.99054    -3.93228    -3.52641    -1.16935    -0.10316     0.00927
  largest force 16.8 meV/Å
point 3
DAV:   8    -0.254346735391E+03   -0.20485E-06   -0.12604E-05  4928   0.281E-02
   1 F= -.25434674E+03 E0= -.25434674E+03  d E =-.108505E-21
  in kB      -3.91677    -3.68922    -3.35507    -1.08874    -0.08678     0.04727
  largest force 5.5 meV/Å
point 4
DAV:  13    -0.254345707835E+03   -0.74360E-08   -0.10450E-05  3936   0.586E-02
   1 F= -.25434571E+03 E0= -.25434571E+03  d E =-.109438E-18
  in kB      -4.24120    -3.29345    -3.17324    -1.03070    -0.06792     0.32045
  largest force 46.2 meV/Å
point 5
DAV:  14    -0.254346704598E+03    0.43835E-06   -0.85876E-07  2352   0.194E-02
   1 F= -.25434670E+03 E0= -.25434670E+03  d E =-.103066E-16
  in kB      -4.09921    -3.76243    -3.45973    -1.15247    -0.07061     0.08772
  largest force 6.5 meV/Å
point 6
DAV:  14    -0.254346729714E+03   -0.97160E-07   -0.10623E-06  2016   0.168E-02
   1 F= -.25434673E+03 E0= -.25434673E+03  d E =-.394144E-15
  in kB      -4.05091    -3.72777    -3.41809    -1.16318    -0.04612     0.06200
  largest force 4.6 meV/Å
point 7
DAV:  14    -0.254346715756E+03   -0.75230E-07   -0.58199E-07  2016   0.112E-02
   1 F= -.25434672E+03 E0= -.25434672E+03  d E =-.293609E-14
  in kB      -4.08157    -3.78469    -3.44868    -1.14116    -0.02462     0.05698
  largest force 5.8 meV/Å
point 8
DAV:  14    -0.254346728367E+03   -0.77554E-07   -0.86560E-07  2016   0.170E-02
   1 F= -.25434673E+03 E0= -.25434673E+03  d E =-.114892E-13
  in kB      -4.07556    -3.75543    -3.40472    -1.14689    -0.05471     0.06983
  largest force 7.5 meV/Å
point 9
DAV:  14    -0.254346724417E+03   -0.43543E-07   -0.44057E-07  2016   0.117E-02
   1 F= -.25434672E+03 E0= -.25434672E+03  d E =-.397152E-13
  in kB      -4.00258    -3.75162    -3.42232    -1.17067    -0.07887     0.04893
  largest force 4.5 meV/Å
point 10
DAV:  14    -0.254346724622E+03   -0.65556E-08   -0.50629E-08  2016   0.490E-03
   1 F= -.25434672E+03 E0= -.25434672E+03  d E =-.754299E-13
  in kB      -4.01078    -3.76026    -3.43175    -1.17168    -0.07940     0.04983
  largest force 2.3 meV/Å
```

For ε₆ = −0.75%, the points were:

```
point 1
DAV:  11    -0.254344155054E+03    0.28478E-06   -0.11182E-06  2472   0.214E-02
   1 F= -.25434416E+03 E0= -.25434416E+03  d E =-.332313E-13
  in kB      -4.49790    -3.28485    -3.63951     4.57109     0.80507     0.78980
  largest force 131.5 meV/Å
point 2
DAV:  13    -0.254346787504E+03    0.37913E-06   -0.99904E-07  2352   0.215E-02
   1 F= -.25434679E+03 E0= -.25434679E+03  d E =-.794817E-19
  in kB      -4.04152    -3.46292    -3.61834     1.11769     0.24155     0.28460
  largest force 17.0 meV/Å
point 3
DAV:  12    -0.254346851969E+03    0.77380E-08   -0.45136E-07  2328   0.134E-02
   1 F= -.25434685E+03 E0= -.25434685E+03  d E =-.194503E-15
  in kB      -3.88974    -3.44280    -3.57819     1.06506     0.26348     0.20502
  largest force 2.8 meV/Å
point 4
DAV:   8    -0.254346835961E+03   -0.62999E-06   -0.23464E-06  2768   0.211E-02
   1 F= -.25434684E+03 E0= -.25434684E+03  d E =-.261972E-14
  in kB      -3.85139    -3.42328    -3.53368     1.15310     0.28592     0.21235
  largest force 11.0 meV/Å
point 5
DAV:  15    -0.254328804088E+03    0.28745E-06   -0.57049E-06  3560   0.421E-02
   1 F= -.25432880E+03 E0= -.25432880E+03  d E =-.104267E-11
  in kB      -3.95690    -4.96025    -4.21213     3.17549     0.62055     0.25108
  largest force 123.9 meV/Å
point 6
DAV:  16    -0.254346466528E+03    0.12627E-07   -0.69051E-07  2600   0.247E-02
   1 F= -.25434647E+03 E0= -.25434647E+03  d E =-.172048E-12
  in kB      -3.62546    -3.37480    -3.45696     1.40667     0.27889     0.21901
  largest force 11.4 meV/Å
point 7
DAV:  14    -0.254346785348E+03    0.21999E-07   -0.10434E-06  2400   0.147E-02
   1 F= -.25434679E+03 E0= -.25434679E+03  d E =-.191721E-12
  in kB      -4.17525    -3.78597    -3.88615     1.22943     0.24151     0.20844
  largest force 12.7 meV/Å
point 8
DAV:  14    -0.254346798869E+03   -0.23283E-07   -0.26780E-07  2016   0.104E-02
   1 F= -.25434680E+03 E0= -.25434680E+03  d E =-.380639E-12
  in kB      -3.85950    -3.49422    -3.56748     1.18803     0.23941     0.18886
  largest force 4.4 meV/Å
point 9
DAV:  14    -0.254346836198E+03   -0.13178E-06   -0.99724E-07  2016   0.201E-02
   1 F= -.25434684E+03 E0= -.25434684E+03  d E =-.610906E-12
  in kB      -3.85414    -3.44773    -3.58554     1.13148     0.24734     0.22882
  largest force 6.2 meV/Å
point 10
DAV:  14    -0.254346830464E+03   -0.41848E-07   -0.54888E-07  2016   0.157E-02
   1 F= -.25434683E+03 E0= -.25434683E+03  d E =-.653042E-12
  in kB      -3.83357    -3.44069    -3.56356     1.14323     0.24426     0.20778
  largest force 10.7 meV/Å
point 11
DAV:  14    -0.254346841006E+03   -0.43052E-07   -0.34605E-07  2016   0.124E-02
   1 F= -.25434684E+03 E0= -.25434684E+03  d E =-.635891E-12
  in kB      -3.85423    -3.44629    -3.55247     1.12730     0.22570     0.21737
  largest force 5.2 meV/Å
point 12
DAV:  14    -0.254346841138E+03   -0.93860E-09   -0.34314E-08  2016   0.395E-03
   1 F= -.25434684E+03 E0= -.25434684E+03  d E =-.702702E-12
  in kB      -3.85304    -3.44541    -3.55049     1.12752     0.22571     0.21704
  largest force 3.3 meV/Å
```

Less the offset, the relaxed stress is 0.025 0.000 -0.032 0.008 -0.005 0.117 GPa, and the opposite strain's 0.010 -0.031 -0.021 -0.023 -0.022 -0.113. Half their difference is 0.008 0.016 -0.006 0.015 0.008 0.115 GPa. Doubled, that is 0.016 0.031 -0.012 0.031 0.017 0.230 GPa, against the whole strain's 0.025 0.035 -0.017 0.031 0.016 0.232. The difference has a part of 0.0025 GPa that is common to the three normal stresses, and at most 0.0077 GPa besides. The first is read as noise in the pressure, which any strain would have, and over a normal strain of 1% it is 0.25 GPa in a constant. The second holds noise as well as any curvature, and over the whole strain's smallest component, 1.5%, it is 0.51 GPa.

### The tensor

A least-squares fit of a tensor with the crystal's symmetry to all these stresses has 15 to spare. It leaves at most 0.47 GPa unexplained in a constant, and a standard deviation of 0.19 GPa. With the atoms relaxed it is, in GPa:

```
    35.3     10.2     11.6      1.2      7.7      1.5
    10.2     62.6     23.5    -16.2      2.0      2.3
    11.6     23.5     59.9     -7.7      2.3     -1.1
     1.2    -16.2     -7.7     21.0     -0.5      2.0
     7.7      2.0      2.3     -0.5     10.8      1.2
     1.5      2.3     -1.1      2.0      1.2     15.5
```

With the atoms clamped it is:

```
   188.9     71.3     78.0     15.7      4.7     -6.7
    71.3    217.6     73.6     -9.7      9.7      4.2
    78.0     73.6    187.4      6.4     -5.7     -1.3
    15.7     -9.7      6.4     78.9     -1.1      9.5
     4.7      9.7     -5.7     -1.1     73.5      9.0
    -6.7      4.2     -1.3      9.5      9.0     61.4
```

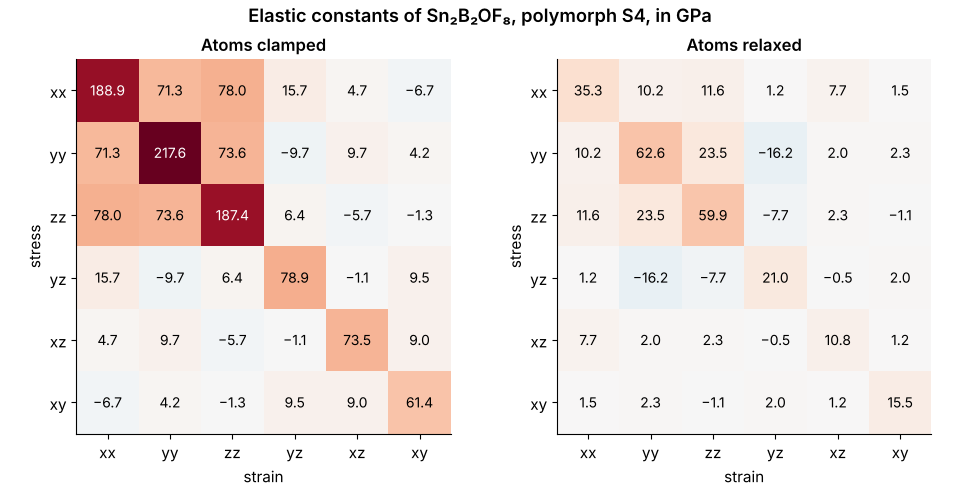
The elastic constants of polymorph S4 in GPa, with the atoms carried along by the strain (left) and after they relax (right). The atoms' own relaxation lowers the six diagonal constants by 68 to 85%.

The error bar of a constant is taken as the root of the summed squares of the fit's scatter, the change with the mesh and the change with the size of the strain, which is √(0.19² + 0.51² + 0.51²) = 0.75 GPa. A constant with an index of 1, 2 or 3 also has the noise in the pressure, which makes √(0.75² + 0.25²) = 0.79 GPa. It covers those alone, as far as the runs here test them. It leaves out the cutoff, the Fourier grids, the limit on forces, the stress left in the unstrained cell, the functional's error and the effect of temperature.

A crystal is mechanically stable if every strain costs energy, which needs all six eigenvalues to be positive in Kelvin's form, where each shear's row and column is multiplied by √2. They are 14.6, 23.3, 30.0, 38.4, 47.0 and 99.2 GPa. It is mechanically stable, since the tensor's least eigenvalue is 14.6 GPa, for a strain in the proportions ε₁ = −0.47, ε₂ = 0.14, ε₄ = 0.29, ε₅ = 1, ε₆ = −0.17. This tests uniform strains only. The atoms relax within each strained cell's own size and symmetry, so an unstable vibration need not show.

### A polycrystal's moduli

The compliance is the tensor's inverse. In 1/TPa it is:

```
   37.30    -5.59    -5.22    -8.84   -24.77     0.04
   -5.59    23.76    -6.25    16.98     2.26    -5.85
   -5.22    -6.25    20.55     2.76     0.34     2.45
   -8.84    16.98     2.76    63.40     6.35   -10.24
  -24.77     2.26     0.34     6.35   110.46    -7.41
    0.04    -5.85     2.45   -10.24    -7.41    67.51
```

Voigt's bound gives every grain the same strain. With A = C₁₁ + C₂₂ + C₃₃ = 157.9, B = C₁₂ + C₁₃ + C₂₃ = 45.3 and D = C₄₄ + C₅₅ + C₆₆ = 47.3 GPa, the bulk modulus is (A + 2B)/9 = 27.6 GPa and the shear modulus (A − B + 3D)/15 = 17.0 GPa. Reuss's bound gives every grain the same stress. The same sums of the compliance are A′ = 81.61, B′ = -17.06 and D′ = 241.38 per TPa, so the bulk modulus is 1/(A′ + 2B′) = 21.1 GPa and the shear modulus 15/(4A′ − 4B′ + 3D′) = 13.4 GPa.

Hill's means of the two bounds are K = 24.3 GPa and G = 15.2 GPa. Young's modulus is then 9KG/(3K + G) = 37.7 GPa, and Poisson's ratio (3K − 2G)/(6K + 2G) = 0.242. The universal index of anisotropy comes from the ratios of the bounds, as 5 × 16.969/13.407 + 27.603/21.056 − 6 = 1.64, where an isotropic solid has 0.

Pugh's ratio K/G is 1.60. The larger it is, the more easily the crystal shears for its resistance to compression.

### How it depends on direction

Written with four indices, C_ijkl is the entry of Voigt's matrix, and S_ijkl is that of the compliance above, halved for each of its two pairs of indices that is a shear. Along a unit vector n, Young's modulus is 1/(S_ijkl n_i n_j n_k n_l), and the linear compressibility, by which a pressure shortens that direction, is S_ijkk n_i n_j. The shear modulus and Poisson's ratio also depend on a second direction at right angles, so the table has their ranges. The squares of the three sound speeds are the eigenvalues of C_ijkl n_j n_l over the density. The directions are those of the conventional cell.

| direction | Young's modulus (GPa) | linear compressibility (1/TPa) | shear modulus (GPa) | Poisson's ratio | sound speeds (km/s) |
| --- | --- | --- | --- | --- | --- |
| [1 0 0] | 26.8 | 26.48 | 8.9 to 15.1 | 0.03 to 0.26 | 1.41, 1.89, 2.96 |
| [0 1 0] | 46.4 | 12.50 | 9.6 to 23.0 | 0.05 to 0.37 | 1.53, 2.28, 3.86 |
| [0 0 1] | 47.3 | 7.32 | 10.0 to 16.2 | 0.27 to 0.38 | 1.67, 2.13, 3.77 |
| [1 1 0] | 36.8 | 18.09 | 8.2 to 22.2 | 0.00 to 0.34 | 1.40, 2.38, 3.38 |
| [1 −1 0] | 35.5 | 14.72 | 14.6 to 16.7 | 0.11 to 0.37 | 1.82, 1.93, 3.80 |
| [1 0 1] | 37.2 | 3.79 | 15.1 to 19.9 | 0.19 to 0.67 | 1.90, 2.27, 3.64 |
| [1 0 −1] | 38.1 | 16.90 | 8.1 to 14.9 | 0.07 to 0.29 | 1.37, 2.06, 3.58 |
| [0 1 1] | 34.6 | 10.17 | 12.3 to 17.6 | 0.06 to 0.59 | 1.71, 2.07, 3.33 |
| [0 1 −1] | 53.3 | 6.97 | 8.9 to 22.0 | 0.02 to 0.61 | 1.52, 2.24, 4.27 |
| [1 1 1] | 35.6 | 8.37 | 13.2 to 18.4 | 0.05 to 0.65 | 1.77, 2.12, 3.36 |
| [1 1 −1] | 30.8 | 15.29 | 10.2 to 20.7 | 0.11 to 0.42 | 1.53, 2.20, 3.92 |
| [1 −1 1] | 52.3 | 2.16 | 12.4 to 20.8 | 0.33 to 0.56 | 1.79, 2.24, 4.25 |
| [1 −1 −1] | 36.0 | 16.50 | 9.8 to 13.6 | 0.14 to 0.26 | 1.64, 1.80, 3.27 |

Over all directions, given as Cartesian unit vectors, Young's modulus runs from 17.2 GPa along (0.85, 0.13, -0.52) to 80.2 GPa along (-0.03, 0.84, -0.54), and the linear compressibility runs from 1.87 per TPa along (0.35, -0.40, 0.85) to 32.64 per TPa along (0.87, -0.19, -0.45). The shear modulus runs from 8.0 to 24.9 GPa, and Poisson's ratio from -0.08 to 0.70. For some directions of pull it widens sideways, with a negative Poisson's ratio.

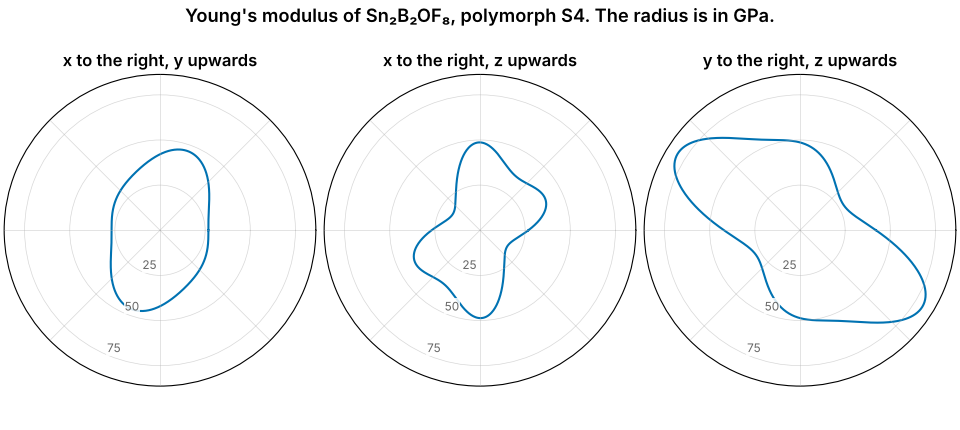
Young's modulus of polymorph S4 along each direction in the three Cartesian planes. An isotropic solid would give three equal circles. Over all directions, in these planes or not, it runs from 17.2 to 80.2 GPa.

### Sound and the Debye temperature

With the standard atomic masses, the cell's 854.05 u in 328.42 Å³ make a density ρ of 4.318 g/cm³. In a polycrystal the longitudinal speed is √((K + 4G/3)/ρ) = 3.213 km/s and the transverse √(G/ρ) = 1.875 km/s. With these as v_l and v_t, Debye's mean speed is v = [(2/v_t³ + 1/v_l³)/3]^(−1/3) = 2.080 km/s. Averaging the single crystal's own 1/v³ over directions gives 2.011 km/s instead. With 26 atoms in the cell, Debye's wave number is k_D = (6π² N/V)^(1/3) = 1.6737 per Å, and the Debye temperature is ħ k_D v/k_B = 266 K. It governs the lattice's heat capacity at low temperatures, and ignores the optical branches.

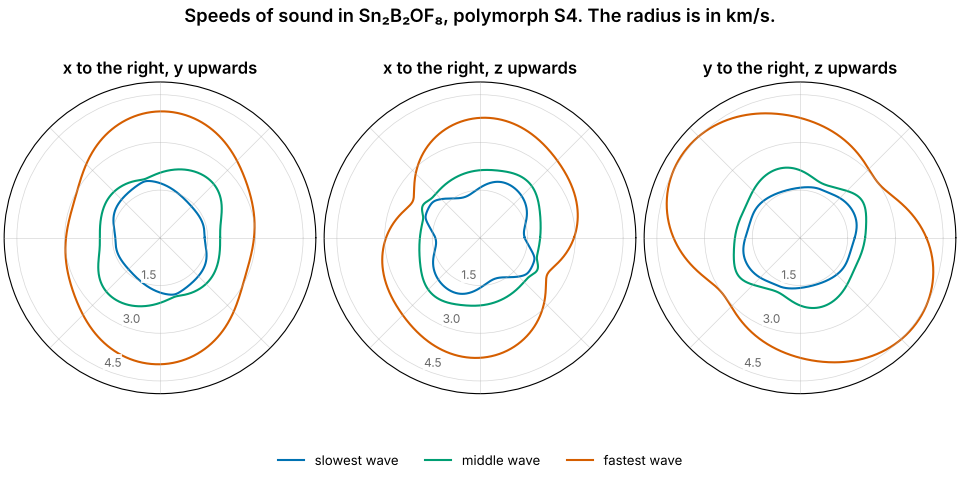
The phase speeds of the three sound waves of polymorph S4 along each direction in the three Cartesian planes. In these planes the slowest falls to 1.37 km/s, and the fastest reaches 4.54 km/s.

For error bars, the working above was repeated on 1,000 tensors. In each, every independent constant was shifted by a Gaussian draw with a standard deviation of 0.75 GPa. The noise in the pressure, 0.25 GPa, was drawn once for all the constants whose indices are both at most 3, and separately for each that has one such index. Half the range that holds the middle 68% of the results gives K = 24.3 ± 0.5 GPa, G = 15.2 ± 0.4 GPa, a Young's modulus of 37.7 ± 0.8 GPa, a Poisson's ratio of 0.242 ± 0.007, a longitudinal speed of 3.21 ± 0.03 km/s, a transverse speed of 1.88 ± 0.02 km/s and a Debye temperature of 266 ± 3 K. These leave out the uncertainty of Hill's mean itself, which the bounds put within ±3.3 GPa for K and ±1.8 GPa for G.

### Films

A film that is held to a substrate has an equal strain e in its plane and no stress on its faces. Its energy per volume is M e², where M is the plane's biaxial modulus, and its strain along the normal is proportional to e. The tensor gives these for the low-index planes:

| plane | biaxial modulus (GPa) | normal strain over e | energy at a misfit of 2% (meV/atom) |
| --- | --- | --- | --- |
| (1 0 0) | 71.9 | -0.63 | 2.3 |
| (0 1 0) | 50.1 | -0.57 | 1.6 |
| (0 0 1) | 42.9 | -0.49 | 1.4 |
| (1 1 0) | 61.7 | -0.90 | 1.9 |
| (1 0 1) | 50.9 | -0.52 | 1.6 |
| (1 0 −1) | 74.4 | -0.94 | 2.3 |
| (1 −1 0) | 55.1 | -0.66 | 1.7 |
| (0 1 1) | 48.9 | -0.92 | 1.5 |
| (0 1 −1) | 47.4 | -0.30 | 1.5 |
| (1 1 1) | 72.4 | -0.41 | 2.3 |
| (1 1 −1) | 44.6 | -1.20 | 1.4 |
| (1 −1 1) | 48.0 | -0.54 | 1.5 |
| (1 −1 −1) | 60.3 | -0.79 | 1.9 |

### How far to trust it

These are the constants of a perfect crystal at 0 K without vibrations. Warming usually softens a crystal, and pores soften a polycrystal much more. No error bar here covers the functional's own error. The cell has no centre of inversion, so a strain may polarise it. These constants are at zero electric field, and the sound speeds leave out the stiffening that such a polarisation would bring.

## Compression and biaxial strain of Sn2B2OF8, polymorph S4

The elastic constants hold for small strains. These calculations go further, to see how the crystal stiffens under pressure, which of its bonds give way, and what it would cost to hold it to a substrate. They also follow its gap.

The values are for this polymorph's structure S8.

### The set-up

The settings and the unstrained structure are those of the elastic constants: VASP with plane waves up to 600 eV and r²SCAN+rVV10, in a cell of 26 atoms with a 4×3×2 k-mesh. There is no spin polarisation or spin–orbit coupling. Normal stresses first have the finite basis's offset taken off, which the strained cells put at 0.376 GPa, with tension positive, times the unstrained volume over the cell's own. The unstrained cell keeps a stress of 0.021 -0.019 -0.026 -0.010 -0.012 0.003 GPa, with tension positive and in the order xx, yy, zz, yz, xz, xy. All pressures, stresses and energies here are counted from the unstrained cell's. A gap is the least over the k-mesh and the two k-points at which an earlier k-mesh had its band edges, so an edge that moved elsewhere, or to another k-point that was equivalent before the strain, would be missed. The k-points are in the calculated cell's reciprocal vectors. A relaxation starts from a guess in the open learned potential PET-OMat, as far as that stays near the start, and DFT takes it to forces under 10 meV/Å, or 20 after eight points. One that doesn't get there may end by repeating its best geometry. For each point the listings have VASP's last cycle, its energy in eV and its stress, and then the largest force. The stress is in kbar, in the order xx, yy, zz, xy, yz, zx, and is positive in compression, so a tenth of the mean of the first three is a pressure in GPa. The unstrained cell's last point was:

```
DAV:   5    -0.254347814402E+03   -0.28991E-07   -0.41600E-07  2016   0.139E-02
   1 F= -.25434781E+03 E0= -.25434781E+03  d E =-.792554E-13
  in kB      -3.96783    -3.57072    -3.49899    -0.02750     0.09679     0.11793
```

The levels, in eV, are:

```
on the mesh  k = 0.0000 0.0000 0.0000  highest filled 1.0332  lowest empty 5.9578
on the mesh  k = 0.5000 0.0000 0.5000  highest filled 0.8270  lowest empty 5.8036
at an edge   k = 0.0000 -0.5000 -0.5000  highest filled 1.0363  lowest empty 5.8520
at an edge   k = 0.3333 0.0000 0.5000  highest filled 0.8761  lowest empty 5.7458
```

The gap is 5.7458 − 1.0363 = 4.7095 eV.

### Under pressure

At each pressure the cell and the atoms relax to the least enthalpy, E + PV. The cell keeps its atoms and whatever symmetry it has, so a transition that needs a larger or less symmetric one would not show. Space groups are those found within 0.01 Å.

At a target of 2.00 GPa the points were:

```
point 1
DAV:  11    -0.254273795502E+03    0.75022E-06   -0.14880E-06  2688   0.240E-02
   1 F= -.25427380E+03 E0= -.25427380E+03  d E =-.596875E-22
  in kB      12.35417    13.54899    13.12802    -0.10308    -0.16210     0.47409
  largest force 59.4 meV/Å
point 2
DAV:  10    -0.254243678609E+03   -0.56830E-06   -0.70740E-06  2976   0.519E-02
   1 F= -.25424368E+03 E0= -.25424368E+03  d E =-.660122E-11
  in kB      16.13319    16.62951    16.12559    -0.03931    -0.00847     0.22879
  largest force 54.3 meV/Å
point 3
DAV:  11    -0.254218398133E+03   -0.12267E-05   -0.96308E-06  4248   0.288E-02
   1 F= -.25421840E+03 E0= -.25421840E+03  d E =-.348657E-17
  in kB      18.61715    17.89845    18.21719     0.10507     0.48052     0.22784
  largest force 59.2 meV/Å
point 4
DAV:   9    -0.254223486201E+03    0.87359E-07   -0.20492E-06  2488   0.251E-02
   1 F= -.25422349E+03 E0= -.25422349E+03  d E =-.978805E-29
  in kB      17.79152    16.97034    17.39787     0.14049     0.42019     0.10304
  largest force 46.0 meV/Å
point 5
DAV:  12    -0.254240582837E+03    0.88641E-06   -0.10873E-06  2384   0.288E-02
   1 F= -.25424058E+03 E0= -.25424058E+03  d E =-.601878E-24
  in kB      15.02721    15.26444    15.37544     0.15691     0.03853     0.11204
  largest force 31.7 meV/Å
point 6
DAV:  15    -0.254243627958E+03   -0.72792E-06   -0.75193E-06  4088   0.225E-02
   1 F= -.25424363E+03 E0= -.25424363E+03  d E =-.288836E-21
  in kB      14.74621    15.59226    15.65212     0.09215    -0.02893     0.14253
  largest force 16.5 meV/Å
point 7
DAV:  11    -0.254239588634E+03    0.96574E-06   -0.63366E-06  3616   0.388E-02
   1 F= -.25423959E+03 E0= -.25423959E+03  d E =-.502616E-20
  in kB      16.24595    16.46255    16.56980    -0.07107     0.14044     0.05070
  largest force 22.7 meV/Å
point 8
DAV:  10    -0.254240646601E+03    0.47687E-06   -0.16074E-06  2384   0.279E-02
   1 F= -.25424065E+03 E0= -.25424065E+03  d E =-.532370E-20
  in kB      15.95250    16.40811    16.48453    -0.04161     0.08291     0.11585
  largest force 12.2 meV/Å
point 9
DAV:   9    -0.254240604951E+03   -0.28901E-06   -0.23514E-06  2632   0.400E-02
   1 F= -.25424060E+03 E0= -.25424060E+03  d E =-.524776E-20
  in kB      15.96904    16.29842    16.38022    -0.00209     0.05650     0.12777
  largest force 6.5 meV/Å
```

The last point's cell, positions and forces are:

```
  volume of cell :      307.44
      direct lattice vectors                 reciprocal lattice vectors
     4.412252081  0.001097431  0.058703304     0.226969120 -0.080051127 -0.023118288
     2.181659337  6.190392295 -0.016375810    -0.000029913  0.161549151 -0.000771760
     1.167212951  0.054066050 11.272168978    -0.001182055  0.000651584  0.088833346

 POSITION                                       TOTAL-FORCE (eV/Angst)
 -----------------------------------------------------------------------------------
      3.33405      0.70308      6.68627         0.000279     -0.000148     -0.000289
      3.84908      2.47151     10.46522         0.000224      0.000341      0.000542
      3.84349      3.77117      1.03931         0.000066     -0.000447      0.000087
      4.35333      5.54352      4.82143        -0.000714      0.001318     -0.000666
      5.06086      5.66929      6.07767        -0.001167      0.000156      0.000158
      3.38953      2.54570      0.44927         0.001757     -0.000626     -0.001614
      4.74895      2.38778      9.37329        -0.000106     -0.002230     -0.000350
      2.54045      1.10074      7.80206        -0.000595     -0.000372      0.000914
      5.40272      4.95152      8.75491        -0.003446     -0.000786     -0.000384
      3.23744      4.21647      7.64791        -0.001657     -0.001878      0.000258
      3.13049      1.26168     10.52391        -0.000047     -0.000958      0.001840
      3.35360      1.77250      5.79236         0.000715      0.000572      0.001713
      4.64170      0.51477      7.19551        -0.001187     -0.001816      0.000077
      2.96541      3.53731     10.23377         0.000906     -0.000864      0.000122
      5.25361      5.45849      3.72967        -0.003250     -0.000618      0.000005
      3.04872      4.17055      2.15439         0.002370      0.000614     -0.001053
      3.72573      1.83232      3.12845         0.000907      0.000302      0.000288
      1.56158      1.09750      2.02015         0.002793      0.000744      0.000277
      3.63184      4.33519      4.87881        -0.005246      0.003659      0.001336
      3.86252      4.83881      0.14371         0.003327     -0.000825     -0.002978
      5.15042      3.58504      1.55005         0.002635     -0.000244     -0.002133
      1.29066      0.42102      4.60637         0.000447      0.003813      0.002209
      5.32134      3.62725      7.07215         0.000014     -0.000142     -0.000513
      3.31082      5.76130      9.18985         0.003445      0.000370     -0.000162
      3.64859      0.50565      1.44689        -0.000976      0.002144     -0.000220
      1.64201      2.64425      3.56134        -0.001493     -0.002079      0.000535
 -----------------------------------------------------------------------------------
    total drift:                               -0.002162     -0.004537      0.009444
```

The levels, in eV, are:

```
on the mesh  k = 0.0000 0.0000 0.0000  highest filled 1.8613  lowest empty 6.4561
on the mesh  k = 0.0000 0.3333 0.5000  highest filled 1.7851  lowest empty 6.4241
at an edge   k = 0.0000 -0.5000 -0.5000  highest filled 1.8365  lowest empty 6.3727
at an edge   k = 0.3333 0.0000 0.5000  highest filled 1.6806  lowest empty 6.3961
```

The gap is 6.3727 − 1.8613 = 4.5114 eV.

At a target of 4.00 GPa the points were:

```
point 1
DAV:  10    -0.254107708438E+03    0.82995E-06   -0.12504E-06  2752   0.276E-02
   1 F= -.25410771E+03 E0= -.25410771E+03  d E =-.939682E-26
  in kB      29.61381    31.36843    30.52280    -0.09487    -0.46541     0.61351
  largest force 105.0 meV/Å
point 2
DAV:  12    -0.254022291995E+03   -0.63896E-06   -0.11124E-06  2352   0.241E-02
   1 F= -.25402229E+03 E0= -.25402229E+03  d E =-.685905E-25
  in kB      37.09647    37.50977    36.83413    -0.20690    -0.03585     0.19726
  largest force 67.1 meV/Å
point 3
DAV:  10    -0.254005292206E+03   -0.39279E-06   -0.51349E-06  2736   0.385E-02
   1 F= -.25400529E+03 E0= -.25400529E+03  d E =-.411656E-13
  in kB      37.58270    36.97130    37.16969    -0.05051     0.41642     0.13117
  largest force 49.2 meV/Å
point 4
DAV:   8    -0.254009345486E+03    0.61429E-06   -0.15457E-06  2696   0.274E-02
   1 F= -.25400935E+03 E0= -.25400935E+03  d E =-.171426E-12
  in kB      36.65502    36.44798    36.73502     0.01868     0.24619     0.04254
  largest force 22.0 meV/Å
point 5
DAV:  11    -0.254023135011E+03    0.45748E-07   -0.14291E-06  2352   0.235E-02
   1 F= -.25402314E+03 E0= -.25402314E+03  d E =-.174987E-12
  in kB      34.91440    35.46430    35.62450    -0.00491    -0.01117     0.06082
  largest force 18.9 meV/Å
point 6
DAV:  11    -0.254021503190E+03   -0.56651E-07   -0.13947E-06  2352   0.238E-02
   1 F= -.25402150E+03 E0= -.25402150E+03  d E =-.472789E-11
  in kB      35.54751    35.97028    36.00061     0.00255     0.08220     0.12133
  largest force 6.2 meV/Å
```

The last point's cell, positions and forces are:

```
  volume of cell :      295.53
      direct lattice vectors                 reciprocal lattice vectors
     4.347342372  0.005047276  0.087129931     0.230626608 -0.081385910 -0.025273132
     2.154913158  6.114937504 -0.027279757    -0.000188097  0.163599845 -0.000091928
     1.224116882  0.007670317 11.145815677    -0.001803333  0.001036632  0.089917110

 POSITION                                       TOTAL-FORCE (eV/Angst)
 -----------------------------------------------------------------------------------
      3.34276      0.67854      6.62523        -0.000150     -0.000037      0.001262
      3.84699      2.40104     10.35761         0.000364     -0.000339     -0.000343
      3.80777      3.73225      1.03828         0.002139      0.000172     -0.000184
      4.31166      5.45557      4.77128         0.002278      0.001763     -0.000327
      5.02756      5.57587      6.01637         0.000469     -0.000841     -0.000006
      3.33815      2.51434      0.45727        -0.001900      0.000831     -0.000088
      4.74411      2.31740      9.26103        -0.000121     -0.000596      0.001154
      2.56882      1.09894      7.74322         0.001937      0.000336     -0.001028
      5.38046      4.86445      8.66851        -0.000308      0.000499      0.000310
      3.23758      4.10606      7.56377         0.000888     -0.000781     -0.000638
      3.11945      1.19962     10.41330        -0.001580      0.002618     -0.001422
      3.36746      1.74104      5.72366        -0.001187      0.000046     -0.000901
      4.64973      0.47591      7.12695         0.000021      0.001038     -0.001632
      2.96661      3.46782     10.12626         0.000649      0.002548     -0.000716
      5.20861      5.37087      3.67435         0.001354      0.001314      0.000343
      3.03412      4.15306      2.15616         0.000157     -0.000990      0.002344
      3.69263      1.80421      3.10959        -0.005977     -0.001439     -0.000372
      1.54905      1.04496      2.00464         0.000241      0.000929      0.000384
      3.58271      4.25515      4.82674         0.002270     -0.001084      0.000214
      3.83206      4.79435      0.13627         0.000942     -0.000289      0.000308
      5.11508      3.53034      1.53998        -0.001553     -0.001082     -0.001897
      1.27774      0.40859      4.56734         0.001288     -0.004083      0.000113
      5.34002      3.52343      6.99458        -0.000265      0.001535      0.003079
      3.29153      5.66465      9.10228        -0.003464      0.001068     -0.001811
      3.65000      0.46229      1.43646        -0.000206     -0.001305     -0.000574
      1.60071      2.60457      3.54208         0.001715     -0.001833      0.002429
 -----------------------------------------------------------------------------------
    total drift:                                0.000067      0.005521      0.002573
```

The levels, in eV, are:

```
on the mesh  k = 0.0000 0.0000 0.0000  highest filled 2.4226  lowest empty 6.7949
on the mesh  k = 0.0000 0.3333 0.5000  highest filled 2.3216  lowest empty 6.7896
at an edge   k = 0.0000 -0.5000 -0.5000  highest filled 2.3805  lowest empty 6.7347
at an edge   k = 0.3333 0.0000 0.5000  highest filled 2.2197  lowest empty 6.8207
```

The gap is 6.7347 − 2.4226 = 4.3121 eV.

At a target of 7.00 GPa the points were:

```
point 1
DAV:  10    -0.253754601053E+03    0.21548E-06   -0.16075E-06  2912   0.284E-02
   1 F= -.25375460E+03 E0= -.25375460E+03  d E =-.184125E-18
  in kB      56.07759    58.87486    57.82428     0.12233    -0.94106     0.77788
  largest force 129.2 meV/Å
point 2
DAV:  12    -0.253586585285E+03   -0.92867E-07   -0.31765E-06  2712   0.306E-02
   1 F= -.25358659E+03 E0= -.25358659E+03  d E =-.206375E-33
  in kB      66.96255    67.80922    67.21564    -0.12013    -0.03641     0.36700
  largest force 54.3 meV/Å
point 3
DAV:  11    -0.253578343386E+03    0.50316E-06   -0.31601E-06  2648   0.257E-02
   1 F= -.25357834E+03 E0= -.25357834E+03  d E =-.231669E-27
  in kB      66.90101    66.65720    66.83123    -0.16090     0.33219     0.17285
  largest force 25.1 meV/Å
point 4
DAV:   7    -0.253589457732E+03   -0.13618E-06   -0.63039E-06  3432   0.301E-02
   1 F= -.25358946E+03 E0= -.25358946E+03  d E =-.137402E-26
  in kB      65.53989    65.68286    65.83935    -0.09272     0.18083     0.10656
  largest force 6.9 meV/Å
```

The last point's cell, positions and forces are:

```
  volume of cell :      282.74
      direct lattice vectors                 reciprocal lattice vectors
     4.277106884  0.007643865  0.112142328     0.234667969 -0.082757708 -0.027352701
     2.123607665  6.033545514 -0.035817254    -0.000309854  0.165852131  0.000512988
     1.270669356 -0.031640997 10.997229599    -0.002393995  0.001384077  0.091212588

 POSITION                                       TOTAL-FORCE (eV/Angst)
 -----------------------------------------------------------------------------------
      3.34126      0.65684      6.55193        -0.000401     -0.000114     -0.000954
      3.83289      2.33336     10.22798        -0.001426      0.001629     -0.001781
      3.76548      3.68894      1.03598        -0.001535      0.000293     -0.000685
      4.26008      5.36564      4.71213        -0.001595      0.000326     -0.002157
      4.97984      5.48093      5.94704         0.000118     -0.000666      0.001186
      3.28064      2.47970      0.46644         0.000293     -0.000828      0.001408
      4.73151      2.25022      9.13158        -0.004569      0.000089     -0.000842
      2.59064      1.09987      7.67398        -0.002021     -0.001149     -0.000705
      5.34326      4.77663      8.56369         0.000434     -0.001486     -0.000940
      3.22888      3.99790      7.46259         0.003919      0.001240     -0.000663
      3.09825      1.13950     10.28183        -0.001411     -0.001246      0.000801
      3.36343      1.71213      5.64279         0.001877     -0.001044      0.001899
      4.64806      0.44357      7.04199         0.001448     -0.001633      0.002918
      2.95428      3.39654      9.99115        -0.000094     -0.000841      0.000645
      5.15773      5.28287      3.61476        -0.004614     -0.002719     -0.000596
      3.01510      4.13194      2.15754         0.001620      0.000968     -0.002382
      3.64348      1.77487      3.08267         0.006784      0.000978     -0.001075
      1.52980      0.99605      1.98159        -0.002018      0.000529      0.001325
      3.52566      4.17193      4.76619        -0.004289      0.001489     -0.000642
      3.78873      4.74422      0.12649        -0.000604     -0.001293      0.002266
      5.07261      3.47532      1.52585         0.000996     -0.001193      0.002058
      1.25734      0.39509      4.51128        -0.000087      0.003924      0.000274
      5.33994      3.41683      6.90120        -0.001711      0.001932     -0.000601
      3.26867      5.56995      8.99851        -0.001891     -0.001139     -0.000276
      3.63571      0.41499      1.41971         0.006588      0.000940      0.000439
      1.56429      2.56712      3.51759         0.004190      0.001014     -0.000921
 -----------------------------------------------------------------------------------
    total drift:                                0.002133      0.012545      0.000347
```

The levels, in eV, are:

```
on the mesh  k = 0.0000 0.0000 0.0000  highest filled 3.0994  lowest empty 7.2395
at an edge   k = 0.0000 -0.5000 -0.5000  highest filled 3.0352  lowest empty 7.2040
at an edge   k = 0.3333 0.0000 0.5000  highest filled 2.8734  lowest empty 7.3527
```

The gap is 7.2040 − 3.0994 = 4.1046 eV.

At a target of 10.00 GPa the points were:

```
point 1
DAV:  10    -0.253314443676E+03   -0.95056E-06   -0.19662E-06  3000   0.247E-02
   1 F= -.25331444E+03 E0= -.25331444E+03  d E =-.443408E-17
  in kB      82.76369    86.76121    85.95291     0.45802    -1.30041     0.98043
  largest force 133.9 meV/Å
point 2
DAV:  12    -0.253067676730E+03   -0.10012E-05   -0.27635E-06  2672   0.286E-02
   1 F= -.25306768E+03 E0= -.25306768E+03  d E =-.212501E-13
  in kB      97.39544    98.44868    98.07574    -0.21983     0.12848     0.46136
  largest force 53.8 meV/Å
point 3
DAV:   9    -0.253079132400E+03    0.25560E-06   -0.89599E-06  3672   0.368E-02
   1 F= -.25307913E+03 E0= -.25307913E+03  d E =-.344220E-27
  in kB      96.54052    96.43993    96.62659    -0.21857     0.31729     0.22558
  largest force 19.6 meV/Å
point 4
DAV:  10    -0.253094220278E+03   -0.41716E-06   -0.38162E-06  2784   0.253E-02
   1 F= -.25309422E+03 E0= -.25309422E+03  d E =-.315765E-25
  in kB      95.20486    95.37409    95.51420    -0.07581     0.12701     0.02928
  largest force 8.9 meV/Å
```

The last point's cell, positions and forces are:

```
  volume of cell :      273.34
      direct lattice vectors                 reciprocal lattice vectors
     4.225910199  0.008858140  0.125291194     0.237659588 -0.083768574 -0.028621673
     2.099867128  5.971387919 -0.040566892    -0.000376893  0.167603650  0.000862450
     1.291493543 -0.053077860 10.879241097    -0.002738421  0.001589690  0.092251015

 POSITION                                       TOTAL-FORCE (eV/Angst)
 -----------------------------------------------------------------------------------
      3.33056      0.64409      6.49036        -0.000068     -0.000182     -0.001030
      3.80966      2.28981     10.12269        -0.001399      0.001152     -0.000110
      3.73206      3.65503      1.03282        -0.001589      0.000173      0.001005
      4.21575      5.29860      4.66283        -0.001654      0.000033     -0.001973
      4.93692      5.41199      5.89062        -0.000548      0.000031      0.002994
      3.23845      2.45242      0.47176        -0.000163      0.000735      0.002311
      4.70969      2.21047      9.02757         0.001740      0.001098      0.000058
      2.59653      1.10343      7.61449        -0.001473     -0.000918     -0.000475
      5.30798      4.71727      8.47713        -0.003280     -0.000725     -0.000473
      3.21610      3.92790      7.38153         0.002294     -0.000218      0.000684
      3.07355      1.09948     10.17574        -0.000844      0.000705      0.001699
      3.34743      1.69241      5.57470         0.002531     -0.001608      0.000591
      4.63691      0.42711      6.97183        -0.000163      0.000016     -0.001396
      2.92971      3.34677      9.88165         0.003390     -0.001636      0.001513
      5.11497      5.21988      3.56722         0.001207     -0.001804      0.001627
      2.99816      4.11351      2.15635         0.000848     -0.000694     -0.001949
      3.60825      1.75401      3.05645        -0.002306     -0.001748     -0.002238
      1.51710      0.96477      1.96092        -0.005239     -0.000377      0.001820
      3.48211      4.10713      4.71776        -0.003246      0.002446      0.000888
      3.75121      4.70427      0.11754        -0.000555     -0.000621      0.000954
      5.03855      3.43595      1.51393        -0.000649      0.000108     -0.000423
      1.23288      0.38158      4.46106         0.001671      0.002027      0.000190
      5.32302      3.34276      6.82567         0.002546     -0.000017     -0.002130
      3.24806      5.50618      8.91620        -0.007941     -0.003431     -0.001740
      3.62016      0.38095      1.40356         0.008302      0.000218      0.000480
      1.54220      2.54027      3.49734         0.006588      0.005240     -0.002879
 -----------------------------------------------------------------------------------
    total drift:                                0.001650      0.008668     -0.005667
```

The levels, in eV, are:

```
on the mesh  k = 0.0000 0.0000 0.0000  highest filled 3.6494  lowest empty 7.6300
at an edge   k = 0.0000 -0.5000 -0.5000  highest filled 3.5676  lowest empty 7.6144
at an edge   k = 0.3333 0.0000 0.5000  highest filled 3.4060  lowest empty 7.8017
```

The gap is 7.6144 − 3.6494 = 3.9650 eV.

Together, the points are:

| pressure (GPa) | volume (Å³/atom) | energy (meV/atom) | a, b, c (Å) | space group | gap (eV) | B–F (Å) | B–O (Å) | Sn–F (Å) | Sn–O (Å) |
| --- | --- | --- | --- | --- | --- | --- | --- | --- | --- |
| 0.000 | 12.631 | 0.00 | 4.5578, 6.6878, 11.4908 | P1 | 4.710 | 1.4121 | 1.4472 | 2.2946 | 2.2693 |
| 2.015 | 11.825 | 4.12 | 4.4126, 6.5636, 11.3326 | P1 | 4.511 | 1.4109 | 1.4407 | 2.3311 | 2.2859 |
| 3.994 | 11.366 | 12.55 | 4.3482, 6.4836, 11.2128 | P1 | 4.312 | 1.4098 | 1.4351 | 2.3220 | 2.2950 |
| 6.997 | 10.875 | 29.17 | 4.2786, 6.3965, 11.0704 | P1 | 4.105 | 1.4080 | 1.4279 | 2.3114 | 2.3020 |
| 9.980 | 10.513 | 48.22 | 4.2278, 6.3300, 10.9558 | P1 | 3.965 | 1.4061 | 1.4221 | 2.3020 | 2.3033 |

By 9.98 GPa the crystal's lengths have changed by -5.94% on average, and its mean bond lengths by -0.42% for B–F, -1.74% for B–O, +0.32% for Sn–F and +1.50% for Sn–O. The columns of bonds follow the same pairs of atoms at every pressure, those that at rest are within 1.2 times an atom's nearest distance and under 1 Å longer than the sum of the covalent radii, or else under 1.1 times that sum, counting only a cation's distances to anions. No kind of bond shortens nearly as much as the cell, so the volume is lost largely by bending or from the spaces between the polyhedra.

The Birch–Murnaghan equation of third order is P = (3K/2)(x⁷ − x⁵)[1 + (3/4)(K′ − 4)(x² − 1)], with x = (V₀/V)^(1/3). With V₀ held at 12.631 Å³/atom, a fit to 5 points gives K = 21.5 ± 0.3 GPa and K′ = 11.71 ± 0.27, where the error bars are the standard errors of the fit. It returns the pressures 0.000 2.040 3.983 6.982 9.990 GPa, and misses none by more than 0.025. The same equation fitted to the energies, with V₀ free, gives V₀ = 12.559 Å³/atom, K = 24.9 GPa and K′ = 10.17. A single crystal under pressure has the same stress everywhere, so K should equal Reuss's bound from the elastic tensor, which is 21.1 GPa.

The parabola through the three points nearest to zero pressure gives the gap a slope of -97.1 ± 17.7 meV/GPa. Against the logarithm of the volume the slope, which is the gap's deformation potential, is +1.73 ± 1.38 eV. The error bar is the largest change as further points join the fit.

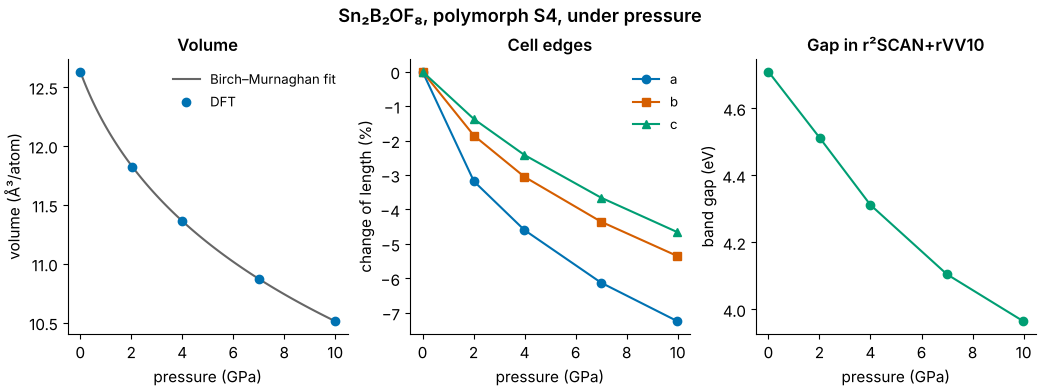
The volume of polymorph S4 against pressure (left), and the change in its cell's edges (middle) and its gap in DFT (right). That is the conventional P1 cell of these runs, whose a, b and c at rest are 4.56, 6.69 and 11.49 Å. At 9.98 GPa the volume is 16.8% smaller than at rest.

### As a strained film

The (0 0 1) planes are the lattice's most widely spaced, with the normal (0.00, 0.00, 1.00), and are the one orientation tried for a film. That plane is stretched or squeezed equally in all directions, as a substrate would hold it, with a positive misfit for a stretch, while the atoms, the thickness and the tilt of the cell's third axis relax. The cell is bulk crystal, with no surface or interface.

At a misfit of -3.0% the points were:

```
point 1
DAV:  11    -0.254221747824E+03    0.27085E-06   -0.91399E-07  2568   0.214E-02
   1 F= -.25422175E+03 E0= -.25422175E+03  d E =-.119992E-21
  in kB      12.92683    15.72591    -8.00187     0.61348    -0.19166     1.37799
  largest force 163.7 meV/Å
point 2
DAV:  15    -0.254248345264E+03   -0.12546E-06   -0.61740E-07  2352   0.170E-02
   1 F= -.25424835E+03 E0= -.25424835E+03  d E =-.201356E-25
  in kB      12.17860    16.79204    -5.01726     1.55822    -0.23751     0.63090
  largest force 47.7 meV/Å
point 3
DAV:  12    -0.254250846654E+03    0.14697E-07   -0.80858E-07  2352   0.211E-02
   1 F= -.25425085E+03 E0= -.25425085E+03  d E =-.590163E-15
  in kB      12.44776    17.64244    -2.65596     0.86122     0.19103    -0.06503
  largest force 38.0 meV/Å
point 4
DAV:  11    -0.254251997097E+03   -0.96858E-06   -0.30032E-06  2888   0.291E-02
   1 F= -.25425200E+03 E0= -.25425200E+03  d E =-.145710E-30
  in kB      11.84449    17.15063    -2.62483     0.81098     0.09509     0.02455
  largest force 48.1 meV/Å
point 5
DAV:  17    -0.254188501778E+03    0.52067E-07   -0.11959E-06  2368   0.272E-02
   1 F= -.25418850E+03 E0= -.25418850E+03  d E =-.170873E-28
  in kB      12.68200    15.65026    -2.93784    -0.73865     0.55308    -0.10951
  largest force 378.5 meV/Å
point 6
DAV:  13    -0.254252731923E+03   -0.11831E-07   -0.86010E-06  3800   0.363E-02
   1 F= -.25425273E+03 E0= -.25425273E+03  d E =-.339629E-27
  in kB      10.89699    16.55245    -3.71759     0.98042    -0.00487     0.35201
  largest force 31.1 meV/Å
point 7
DAV:  10    -0.254254559551E+03    0.16149E-06   -0.18662E-06  2488   0.332E-02
   1 F= -.25425456E+03 E0= -.25425456E+03  d E =-.534220E-25
  in kB      10.27607    16.26852    -4.64922     1.07074     0.09315     0.58194
  largest force 34.8 meV/Å
point 8
DAV:  11    -0.254254283560E+03   -0.93594E-06   -0.12556E-05  4424   0.355E-02
   1 F= -.25425428E+03 E0= -.25425428E+03  d E =-.273994E-22
  in kB      11.50118    17.15416    -4.02164     0.61708     0.23666     0.23738
  largest force 85.1 meV/Å
point 9
DAV:   8    -0.254255238416E+03    0.11707E-05   -0.31513E-06  3280   0.460E-02
   1 F= -.25425524E+03 E0= -.25425524E+03  d E =-.305641E-24
  in kB      10.91525    16.81063    -3.83847     0.79111     0.02671     0.24935
  largest force 20.5 meV/Å
point 10
DAV:   8    -0.254255406917E+03    0.59024E-06   -0.68126E-06  3664   0.638E-02
   1 F= -.25425541E+03 E0= -.25425541E+03  d E =-.546804E-23
  in kB      11.94883    17.50482    -2.95310     0.47598    -0.04792    -0.01179
  largest force 18.9 meV/Å
```

The last point's cell, positions and forces are:

```
  volume of cell :      313.84
      direct lattice vectors                 reciprocal lattice vectors
     4.421091335 -0.001934974  0.051645988     0.226413072 -0.080958459 -0.022257783
     2.182153006  6.109108149 -0.023183632     0.000078368  0.163659832 -0.000576887
     1.157891010  0.040444936 11.631315700    -0.001005175  0.000685684  0.086072477

 POSITION                                       TOTAL-FORCE (eV/Angst)
 -----------------------------------------------------------------------------------
      3.33128      0.69013      6.88255         0.001452     -0.000003      0.000825
      3.84898      2.42584     10.81109        -0.002727      0.000802      0.010911
      3.83811      3.72510      1.05685        -0.004216      0.002049     -0.001822
      4.36128      5.46058      4.98422        -0.003713     -0.005880      0.007145
      5.04989      5.57932      6.25958        -0.002723     -0.003441     -0.004546
      3.37680      2.50466      0.45681        -0.004783     -0.005125     -0.006095
      4.75733      2.34378      9.73360         0.012104     -0.001121     -0.014444
      2.53864      1.08593      8.00115        -0.005582      0.004506      0.007386
      5.41165      4.87377      8.99427        -0.004342     -0.001295      0.000763
      3.24388      4.13080      7.89816        -0.004231     -0.000910      0.001732
      3.11721      1.22432     10.85798        -0.001771     -0.006548      0.001692
      3.35942      1.75529      5.98477        -0.001731      0.001547     -0.004986
      4.63474      0.48966      7.39906         0.004403     -0.000405      0.000862
      2.97516      3.50288     10.57360        -0.007101      0.007424     -0.000472
      5.26738      5.37490      3.90488         0.006859     -0.000088     -0.009668
      3.04388      4.11872      2.17656        -0.004154      0.002854      0.008153
      3.72957      1.79673      3.19057         0.007595     -0.000924      0.002561
      1.56280      1.05902      2.09142         0.005008     -0.001285      0.003598
      3.62558      4.26116      5.03363         0.001952      0.000172      0.002516
      3.86106      4.79102      0.15983         0.000470      0.004313     -0.006908
      5.14092      3.52896      1.57260         0.012329     -0.002231      0.003511
      1.30790      0.43065      4.77043        -0.003509      0.006474     -0.001553
      5.31620      3.57059      7.28071         0.003705     -0.003669     -0.001550
      3.30943      5.67440      9.44075         0.002510      0.000358      0.000306
      3.64133      0.49494      1.47608        -0.000888     -0.000302      0.001604
      1.64590      2.60089      3.63803        -0.006916      0.002730     -0.001522
 -----------------------------------------------------------------------------------
    total drift:                                0.002765      0.004848      0.005025
```

The levels, in eV, are:

```
on the mesh  k = 0.0000 0.0000 0.0000  highest filled 1.5741  lowest empty 6.2214
on the mesh  k = 0.0000 0.3333 0.5000  highest filled 1.5130  lowest empty 6.2099
at an edge   k = 0.0000 -0.5000 -0.5000  highest filled 1.5579  lowest empty 6.1667
at an edge   k = 0.3333 0.0000 0.5000  highest filled 1.3929  lowest empty 6.1866
```

The gap is 6.1667 − 1.5741 = 4.5926 eV.

At a misfit of -1.5% the points were:

```
point 1
DAV:  11    -0.254315326674E+03   -0.37458E-06   -0.79025E-07  2520   0.201E-02
   1 F= -.25431533E+03 E0= -.25431533E+03  d E =-.769988E-17
  in kB       3.12945     4.90124    -5.57047     0.50987    -0.04894     0.91875
  largest force 132.3 meV/Å
point 2
DAV:  15    -0.254322014664E+03    0.68049E-06   -0.30403E-06  2856   0.255E-02
   1 F= -.25432201E+03 E0= -.25432201E+03  d E =-.971036E-23
  in kB       2.82930     4.83037    -4.30677     0.72909     0.14814     0.01337
  largest force 56.4 meV/Å
point 3
DAV:  14    -0.254325922883E+03    0.83310E-09   -0.31056E-06  2704   0.260E-02
   1 F= -.25432592E+03 E0= -.25432592E+03  d E =-.275014E-16
  in kB       2.75224     5.71704    -3.15744     0.47221     0.04078     0.09118
  largest force 25.6 meV/Å
point 4
DAV:  13    -0.254326156755E+03    0.12123E-05   -0.22458E-06  2600   0.253E-02
   1 F= -.25432616E+03 E0= -.25432616E+03  d E =-.172453E-12
  in kB       2.21801     5.23651    -3.61850     0.52006     0.09034     0.19470
  largest force 10.1 meV/Å
point 5
DAV:  11    -0.254326266357E+03    0.26331E-06   -0.23934E-06  2376   0.374E-02
   1 F= -.25432627E+03 E0= -.25432627E+03  d E =-.564058E-11
  in kB       2.06490     5.13780    -3.63107     0.51987     0.10216     0.13230
  largest force 15.2 meV/Å
point 6
DAV:   9    -0.254326210422E+03   -0.42318E-06   -0.35418E-06  2816   0.426E-02
   1 F= -.25432621E+03 E0= -.25432621E+03  d E =-.883226E-33
  in kB       2.21153     5.39905    -3.36580     0.51353     0.08062     0.16865
  largest force 3.6 meV/Å
```

The last point's cell, positions and forces are:

```
  volume of cell :      321.09
      direct lattice vectors                 reciprocal lattice vectors
     4.489383575 -0.001870797  0.028966653     0.222849019 -0.079630641 -0.020841214
     2.215859678  6.203579120 -0.009252029     0.000075550  0.161168342 -0.001300132
     1.111769310  0.092525161 11.534302513    -0.000559591  0.000329259  0.086749214

 POSITION                                       TOTAL-FORCE (eV/Angst)
 -----------------------------------------------------------------------------------
      3.34148      0.72810      6.81977         0.000040     -0.000373      0.000823
      3.86402      2.51302     10.70441         0.000870     -0.000761     -0.000052
      3.87080      3.77992      1.05177         0.000356     -0.000060      0.000499
      4.41508      5.57028      4.93971        -0.000416      0.000973      0.000039
      5.11252      5.70270      6.20878        -0.001390      0.001458      0.000799
      3.43966      2.54857      0.44491         0.001052     -0.000708     -0.000435
      4.77223      2.42959      9.62526         0.000902     -0.001850     -0.000825
      2.52038      1.10639      7.93019         0.000597     -0.001206      0.000943
      5.44658      4.99037      8.93037         0.000384     -0.001095      0.000386
      3.26478      4.27319      7.82601         0.000527     -0.000278      0.000278
      3.14615      1.29852     10.76117         0.000149     -0.000257     -0.000044
      3.36366      1.79524      5.92909        -0.000228      0.000300      0.001938
      4.64247      0.54749      7.34998        -0.002828      0.000033      0.000593
      2.98237      3.58092     10.46830         0.000610     -0.001121     -0.000877
      5.31437      5.50710      3.85070        -0.001792      0.001269      0.000004
      3.06972      4.16443      2.14887         0.001322      0.000660     -0.002283
      3.86054      1.83218      3.15565        -0.001638      0.000244     -0.001197
      1.62003      1.10728      2.07315        -0.000573      0.000483     -0.000360
      3.71674      4.34925      4.99035         0.000025      0.001090     -0.000133
      3.92106      4.84193      0.14956         0.001101     -0.001894     -0.001063
      5.18805      3.58909      1.58142        -0.000832      0.000834     -0.001339
      1.29607      0.42511      4.72502        -0.000350      0.001072      0.001109
      5.33314      3.68870      7.23228         0.000106     -0.000166      0.000010
      3.37210      5.80720      9.36959        -0.001733      0.000110     -0.000405
      3.64381      0.52996      1.45691         0.000266      0.001105      0.000714
      1.45645      2.62536      3.60399         0.003475      0.000137      0.000878
 -----------------------------------------------------------------------------------
    total drift:                               -0.005307      0.003702     -0.007217
```

The levels, in eV, are:

```
on the mesh  k = 0.0000 0.0000 0.0000  highest filled 1.2875  lowest empty 6.0734
on the mesh  k = 0.2500 0.0000 0.5000  highest filled 1.1115  lowest empty 6.0043
at an edge   k = 0.0000 -0.5000 -0.5000  highest filled 1.2826  lowest empty 5.9947
at an edge   k = 0.3333 0.0000 0.5000  highest filled 1.1146  lowest empty 5.9501
```

The gap is 5.9501 − 1.2875 = 4.6626 eV.

At a misfit of +1.5% the points were:

```
point 1
DAV:  11    -0.254323374062E+03   -0.52443E-06   -0.68558E-07  2520   0.171E-02
   1 F= -.25432337E+03 E0= -.25432337E+03  d E =-.364142E-30
  in kB      -7.52159    -9.09692    -2.30026    -0.45446     0.04046    -0.12622
  largest force 55.8 meV/Å
point 2
DAV:  18    -0.254325916323E+03   -0.14038E-06   -0.61990E-07  2368   0.201E-02
   1 F= -.25432592E+03 E0= -.25432592E+03  d E =-.130614E-20
  in kB     -10.44358   -11.75151    -3.69790    -0.71930     0.02205     0.60537
  largest force 105.8 meV/Å
point 3
DAV:  16    -0.254328977717E+03    0.15836E-06   -0.64844E-07  2352   0.198E-02
   1 F= -.25432898E+03 E0= -.25432898E+03  d E =-.159875E-15
  in kB      -8.14357    -9.95975    -3.32885    -0.48359     0.13682     0.08106
  largest force 15.6 meV/Å
point 4
DAV:  10    -0.254329085498E+03   -0.11398E-07   -0.21260E-06  2576   0.244E-02
   1 F= -.25432909E+03 E0= -.25432909E+03  d E =-.455750E-14
  in kB      -8.23232   -10.01275    -3.28490    -0.54233     0.10013     0.10978
  largest force 11.7 meV/Å
point 5
DAV:  19    -0.254308182859E+03   -0.71631E-06   -0.45241E-06  3400   0.268E-02
   1 F= -.25430818E+03 E0= -.25430818E+03  d E =-.417246E-11
  in kB     -12.23493   -13.10138    -5.46705    -1.71668    -0.30068     0.53036
  largest force 186.2 meV/Å
point 6
DAV:  16    -0.254328551760E+03    0.11136E-05   -0.25654E-06  2760   0.396E-02
   1 F= -.25432855E+03 E0= -.25432855E+03  d E =-.467240E-13
  in kB      -8.95716   -10.48885    -3.60091    -0.60977     0.10490     0.15360
  largest force 20.5 meV/Å
point 7
DAV:  11    -0.254328944193E+03    0.35689E-06   -0.68563E-06  3440   0.315E-02
   1 F= -.25432894E+03 E0= -.25432894E+03  d E =-.217064E-12
  in kB      -8.69437   -10.31540    -3.45160    -0.63428     0.09166     0.12942
  largest force 9.3 meV/Å
point 8
DAV:  17    -0.254321757932E+03    0.15108E-06   -0.93564E-07  2384   0.168E-02
   1 F= -.25432176E+03 E0= -.25432176E+03  d E =-.814304E-30
  in kB      -7.01875    -9.75324    -3.53945    -0.50858     0.00909    -0.08255
  largest force 80.9 meV/Å
point 9
DAV:  16    -0.254329050767E+03    0.20115E-06   -0.18076E-06  2592   0.171E-02
   1 F= -.25432905E+03 E0= -.25432905E+03  d E =-.212058E-11
  in kB      -8.24575   -10.02273    -3.30474    -0.56232     0.10927     0.06880
  largest force 14.2 meV/Å
```

The last point's cell, positions and forces are:

```
  volume of cell :      335.99
      direct lattice vectors                 reciprocal lattice vectors
     4.626125258 -0.001896532 -0.023470802     0.216040766 -0.077130516 -0.017983000
     2.283382962  6.392489415  0.013779433     0.000051102  0.156420860 -0.002567243
     1.011632652  0.186039317 11.355423493     0.000446478 -0.000349235  0.088029592

 POSITION                                       TOTAL-FORCE (eV/Angst)
 -----------------------------------------------------------------------------------
      3.35479      0.78336      6.68716         0.001377      0.001172     -0.002775
      3.87267      2.68834     10.49738         0.001242      0.000262      0.000128
      3.92326      3.87518      1.04676        -0.000252     -0.002402      0.003646
      4.53057      5.77596      4.83735         0.001105     -0.000516     -0.001340
      5.24659      5.92921      6.09378         0.001541     -0.002106      0.000598
      3.56177      2.63448      0.40906        -0.003947     -0.009802     -0.004218
      4.77499      2.61515      9.41074         0.000696      0.000826      0.001955
      2.46662      1.12780      7.76932        -0.001909      0.001118      0.003350
      5.51471      5.22333      8.81597         0.000051      0.000927      0.001309
      3.32126      4.56601      7.68644        -0.000363     -0.000204     -0.000500
      3.17995      1.45129     10.55980         0.000142     -0.001142      0.000899
      3.36428      1.85500      5.80551        -0.000207     -0.000363      0.001776
      4.64103      0.65495      7.25714         0.000291     -0.001386      0.000685
      2.97522      3.73908     10.27419        -0.001034     -0.000085     -0.000233
      5.41138      5.74537      3.73212         0.001186      0.000756     -0.000613
      3.07902      4.19790      2.12287        -0.008607      0.002943      0.006460
      4.02674      1.87298      3.09268        -0.000372      0.000846      0.000424
      1.69330      1.23690      2.02080         0.000114     -0.001813     -0.001648
      3.88796      4.51923      4.89904        -0.000455     -0.001642      0.001604
      3.96383      4.95994      0.16974         0.002508      0.008856     -0.010756
      5.24735      3.73286      1.59735         0.006611     -0.002463      0.000753
      1.29930      0.40359      4.62406        -0.000516      0.003319      0.001627
      5.35978      3.91649      7.13799        -0.001769     -0.000411     -0.001832
      3.48122      6.07251      9.23880         0.001283      0.000470     -0.001236
      3.66725      0.59903      1.41030         0.002453      0.000555      0.001158
      1.39068      2.69732      3.56844        -0.001166      0.002282     -0.001219
 -----------------------------------------------------------------------------------
    total drift:                                0.004567      0.003310     -0.004307
```

The levels, in eV, are:

```
on the mesh  k = 0.0000 0.0000 0.0000  highest filled 0.7908  lowest empty 5.8435
on the mesh  k = 0.5000 0.0000 0.5000  highest filled 0.5973  lowest empty 5.5654
at an edge   k = 0.0000 -0.5000 -0.5000  highest filled 0.8030  lowest empty 5.7139
at an edge   k = 0.3333 0.0000 0.5000  highest filled 0.6527  lowest empty 5.5481
```

The gap is 5.5481 − 0.8030 = 4.7451 eV.

At a misfit of +3.0% the points were:

```
point 1
DAV:  12    -0.254263843499E+03    0.83608E-07   -0.83623E-07  2352   0.208E-02
   1 F= -.25426384E+03 E0= -.25426384E+03  d E =-.488372E-21
  in kB     -10.37307   -13.42889    -1.23399    -0.64881     0.23498    -0.20554
  largest force 80.2 meV/Å
point 2
DAV:  17    -0.254275084173E+03    0.64763E-06   -0.82043E-06  4088   0.281E-02
   1 F= -.25427508E+03 E0= -.25427508E+03  d E =-.173999E-22
  in kB     -14.62793   -17.07304    -3.83493    -1.02208     0.05324     0.93724
  largest force 151.3 meV/Å
point 3
DAV:  16    -0.254279803320E+03    0.68455E-06   -0.10464E-05  4216   0.371E-02
   1 F= -.25427980E+03 E0= -.25427980E+03  d E =-.191708E-20
  in kB     -11.51717   -14.39532    -3.13985    -0.75378     0.22315     0.04710
  largest force 31.5 meV/Å
point 4
DAV:  14    -0.254280121297E+03    0.20678E-06   -0.52927E-06  3408   0.332E-02
   1 F= -.25428012E+03 E0= -.25428012E+03  d E =-.848799E-20
  in kB     -11.31038   -14.54111    -3.13140    -1.02276     0.21536     0.04181
  largest force 18.4 meV/Å
point 5
DAV:  13    -0.254280262238E+03    0.41260E-06   -0.64766E-07  2352   0.179E-02
   1 F= -.25428026E+03 E0= -.25428026E+03  d E =-.369288E-15
  in kB     -12.04368   -15.04729    -3.53241    -0.96555     0.13385     0.12189
  largest force 8.0 meV/Å
```

The last point's cell, positions and forces are:

```
  volume of cell :      343.83
      direct lattice vectors                 reciprocal lattice vectors
     4.694426406 -0.001953707 -0.047653892     0.212816840 -0.075951518 -0.016758758
     2.317137099  6.486968824  0.025697947     0.000032346  0.154156064 -0.003133640
     0.970093002  0.229107919 11.280730360     0.000898942 -0.000672020  0.088583086

 POSITION                                       TOTAL-FORCE (eV/Angst)
 -----------------------------------------------------------------------------------
      3.37054      0.80785      6.62858        -0.001728      0.001845      0.000868
      3.88044      2.77488     10.40960         0.000286     -0.001035      0.000124
      3.94810      3.91664      1.04765         0.000550      0.000972      0.000598
      4.59377      5.88120      4.79492        -0.000960     -0.000941     -0.000724
      5.32344      6.04106      6.04280        -0.003209     -0.000830     -0.001195
      3.61549      2.67461      0.39432        -0.000531      0.002713     -0.000121
      4.78183      2.71015      9.32162        -0.001165      0.000006      0.001417
      2.44477      1.13739      7.69089         0.002122     -0.000383      0.002002
      5.55642      5.34059      8.77248         0.000851     -0.000893      0.000124
      3.36381      4.71010      7.62871         0.000724      0.001029      0.001074
      3.19682      1.52879     10.46941         0.002818      0.003265      0.000838
      3.37913      1.88047      5.75016        -0.001081      0.001608     -0.001076
      4.64396      0.70121      7.22534         0.002778     -0.001314     -0.002786
      2.97694      3.81881     10.19394         0.000986     -0.001165     -0.002728
      5.46112      5.86328      3.67927        -0.003974      0.001799      0.005526
      3.08311      4.21118      2.11336         0.002980     -0.001273     -0.002090
      4.10201      1.88709      3.06449        -0.000178      0.000971     -0.001626
      1.72586      1.29677      2.00019         0.000075     -0.001029     -0.000520
      3.96995      4.61293      4.86302         0.002993      0.005348     -0.001445
      3.98645      5.01212      0.18257        -0.003308     -0.002973      0.000885
      5.27336      3.79262      1.60912        -0.002991      0.001504     -0.001818
      1.31247      0.40152      4.58502         0.003424     -0.007222      0.000458
      5.38940      4.03319      7.09904        -0.001356     -0.000932      0.002036
      3.53969      6.20269      9.18659        -0.002320      0.000056     -0.000654
      3.68170      0.63330      1.38633         0.000197     -0.000761      0.001162
      1.37045      2.72752      3.55677         0.002018     -0.000364     -0.000329
 -----------------------------------------------------------------------------------
    total drift:                               -0.002255      0.002739     -0.000535
```

The levels, in eV, are:

```
on the mesh  k = 0.0000 0.0000 0.0000  highest filled 0.5606  lowest empty 5.7116
on the mesh  k = 0.5000 0.0000 0.5000  highest filled 0.3791  lowest empty 5.3291
at an edge   k = 0.0000 -0.5000 -0.5000  highest filled 0.5824  lowest empty 5.5659
at an edge   k = 0.3333 0.0000 0.5000  highest filled 0.4410  lowest empty 5.3463
```

The gap is 5.3291 − 0.5824 = 4.7467 eV.

The stress that the unstrained cell keeps does work on any strain, which would favour one sign. So the strain energy is the energy less V₀ σ₀:ε, where ε is the whole strain of the relaxed cell. Together, the points are:

| misfit (%) | energy (meV/atom) | strain energy (meV/atom) | from the elastic tensor (meV/atom) | mean tension in the plane (GPa) | strain along the normal (%) | space group | gap (eV) |
| --- | --- | --- | --- | --- | --- | --- | --- |
| -3.0 | 3.55 | 3.60 | 3.05 | -1.867 | 1.56 | P1 | 4.593 |
| -1.5 | 0.83 | 0.85 | 0.76 | -0.766 | 0.77 | P1 | 4.663 |
| 0.0 | 0.00 | 0.00 | 0.00 | 0.000 | 0.00 | P1 | 4.710 |
| 1.5 | 0.72 | 0.70 | 0.76 | 0.545 | -0.70 | P1 | 4.745 |
| 3.0 | 2.60 | 2.56 | 3.05 | 0.994 | -1.32 | P1 | 4.747 |

The elastic tensor gives this plane a biaxial modulus M of 42.9 GPa, an energy of M e² per volume, and a strain along the normal of -0.49 e. The strain energies depart from that as the response stops being linear.

A strain can split a band edge or change which band it is, so the gap's slope is given for each side, from the unstrained point and the nearest other. For each 1% by which the misfit rises it is +31 ± 8 meV when squeezed and +24 ± 11 meV when stretched. The error bar is the change when the further point is used instead.

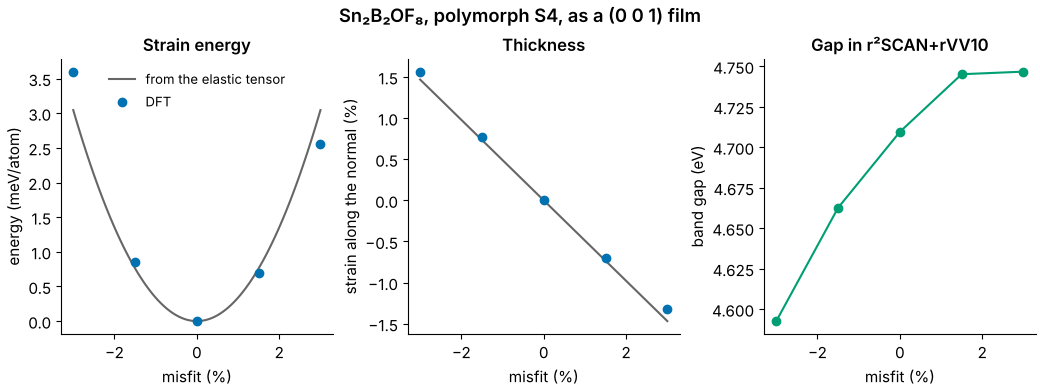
The strain energy of polymorph S4 when its (0 0 1) plane is stretched or squeezed equally in all directions (left), and its strain along the normal (middle) and its gap in DFT (right). The grey lines are what the elastic tensor predicts.

### Runs that are left out

The relaxation at -2 GPa is left out, since under that tension the cell had swollen by 96% and had not settled. Its last point was:

```
DAV:  16    -0.252395056603E+03    0.64040E-06   -0.20762E-06  2832   0.240E-02
   1 F= -.25239506E+03 E0= -.25239506E+03  d E =-.149867E-28
  in kB      -5.83869    -4.11424   -11.22320     2.15329     7.66382    -1.79086
```

The last point's cell, positions and forces are:

```
  volume of cell :      642.06
      direct lattice vectors                 reciprocal lattice vectors
     6.168364926  0.003614129 -0.468742300     0.162747685 -0.061869952  0.007815607
     3.051765070  8.147027329  0.945350316    -0.001765892  0.125989375 -0.022266658
     0.252300764  2.317874352 13.095005240     0.005953118 -0.011310050  0.078252225

 POSITION                                       TOTAL-FORCE (eV/Angst)
 -----------------------------------------------------------------------------------
      3.52992      1.90748      7.50673        -0.017445      0.039532     -0.089210
      4.38245      5.68266     12.40393         0.068317      0.073418      0.016822
      5.06600      4.73465      1.35898         0.089802      0.050471     -0.008100
      5.75061      8.62618      6.44073        -0.003476      0.042975     -0.019584
      6.29842      8.77540      7.79199        -0.045920     -0.101437     -0.100258
      4.56553      3.52447      0.71310        -0.025600     -0.066472     -0.071491
      5.42997      5.44709     11.53925         0.017410     -0.010126     -0.012686
      2.41281      2.15284      8.42435        -0.127613      0.062325      0.213463
      6.17423      8.02684     10.63821         0.105700      0.008391      0.066663
      4.08455      7.68692      9.27833        -0.130412     -0.008931     -0.079431
      3.50957      4.58465     12.44071        -0.081740     -0.107444     -0.010399
      3.55366      2.93901      6.60421         0.031356      0.041919     -0.062634
      4.68679      1.81200      8.25491         0.088054     -0.017808      0.053447
      3.66960      6.83115     11.93512         0.005663      0.012586      0.036362
      6.68434      8.78678      5.43642         0.057975      0.031930     -0.008098
      4.37904      4.95973      2.52982         0.032828      0.037752      0.140112
      5.65844      2.32225      3.12176        -0.102729     -0.051068     -0.076175
      2.39303      2.64192      2.67881        -0.012401      0.024719      0.006713
      5.23433      7.31095      6.43206        -0.098139     -0.049573     -0.003782
      5.04901      5.82324      0.50725         0.070450     -0.018962     -0.021619
      6.47779      4.50649      1.74312        -0.043932     -0.014880     -0.081044
      1.62521      1.39789      5.24505         0.007528     -0.015239      0.058304
      6.00044      6.88357      8.82671         0.118992     -0.105928     -0.185668
      4.33113      8.96595     10.95869        -0.115377      0.116441      0.148365
      4.07705      1.67617      1.77083        -0.036262     -0.023457      0.032344
      7.28202      3.50353      3.65978         0.146970      0.048867      0.057586
 -----------------------------------------------------------------------------------
    total drift:                                0.041544     -0.000798     -0.033244
```

### How far to trust it

The error bars are those of the fits, and leave out the functional's error and the effect of temperature. These runs follow this polymorph alone, in its own cell and symmetry, so they would miss most transitions. These gaps are those of r²SCAN+rVV10, which are usually too small, so their changes mean more than their sizes.

## Ideal strength of Sn2B2OF8, polymorph S4

The ideal strength is the highest stress that a perfect crystal bears before it gives way. A real one fails at its flaws far sooner, but the ideal strength sets the limit, and shows which bonds go first and whether shear or tension is the easier way to fail.

The values are for this polymorph's structure S8.

The settings and the unstrained structure are those of the elastic constants: VASP with plane waves up to 600 eV and r²SCAN+rVV10, in a cell of 26 atoms with a 4×3×2 k-mesh. There is no spin polarisation or spin–orbit coupling. A load is applied in steps, each to the last one's relaxed cell. One strain is imposed, and the other five and the atoms relax until those stresses match the unstrained cell's, to forces under 10 meV/Å, or 20 after eight points. A relaxation starts from a guess in the open learned potential PET-OMat, where that stays near the start. That guess could break a bond too soon, so where the stress falls by over 3% straight after its highest, the step is done again without it. A load ends once its stress has fallen by about 2% from its highest, or after twelve steps, or at a step that doesn't settle. So only the first peak is found, which may be a slip or a change of structure rather than a fracture. The first pull is across the most widely spaced planes. The shear slides the most widely spaced planes along their shortest repeat, in one sense only. The cell keeps whatever symmetry the load leaves it, so a weaker way of failing that breaks that symmetry, or needs a larger cell, would be missed. The numbers of k-points and of points in the Fourier grids stay as they were, so along a stretch the k-mesh gets finer and the grids coarser.

For each point the listings have VASP's last cycle, its energy in eV and its stress, and then the largest force. The stress is in kbar, in the order xx, yy, zz, xy, yz, zx, and is positive in compression. In the tables it is multiplied by −0.1 and resolved on the load. It is the true stress, and the strain is the engineering one. Normal stresses first have the finite basis's offset taken off, which is 0.376 GPa, with tension positive, times the unstrained volume over the cell's own. The unstrained cell keeps a stress of 0.021 -0.019 -0.026 -0.010 -0.012 0.003 GPa, with tension positive and in the order xx, yy, zz, yz, xz, xy. Indices are the conventional cell's, and Cartesian directions refer to the frame that has x along a and y in the plane of a and b. The unstrained cell's last point was:

```
DAV:   5    -0.254347814402E+03   -0.28991E-07   -0.41600E-07  2016   0.139E-02
   1 F= -.25434781E+03 E0= -.25434781E+03  d E =-.792554E-13
  in kB      -3.96783    -3.57072    -3.49899    -0.02750     0.09679     0.11793
```

Gaps are followed on the k-mesh alone, whose points are in the calculated cell's reciprocal vectors, so the true one may be smaller.

The levels, in eV, are:

```
on the mesh  k = 0.0000 0.0000 0.0000  highest filled 1.0332  lowest empty 5.9578
on the mesh  k = 0.5000 0.0000 0.5000  highest filled 0.8270  lowest empty 5.8036
```

The gap is 5.8036 − 1.0332 = 4.7704 eV.

### The pull across (0 0 1)

In Cartesian axes the pull is along (0.00, 0.00, 1.00). Each step adds a strain of 3% to the last cell. Step 4, where the stress falls, started without a guess.

Step 1:

```
point 1
DAV:  11    -0.254294625021E+03   -0.66885E-06   -0.12726E-06  2448   0.237E-02
   1 F= -.25429463E+03 E0= -.25429463E+03  d E =-.132168E-21
  in kB      -2.26289    -1.24798   -13.82190    -0.33518    -0.44445     0.91399
  largest force 129.0 meV/Å
point 2
DAV:  23    -0.254303912308E+03    0.76842E-06   -0.11242E-06  2376   0.154E-02
   1 F= -.25430391E+03 E0= -.25430391E+03  d E =-.361602E-25
  in kB      -5.19167    -3.74198   -17.99808     0.17578    -0.16185     0.66063
  largest force 120.5 meV/Å
point 3
DAV:  13    -0.254308132279E+03    0.33322E-06   -0.49456E-06  3040   0.299E-02
   1 F= -.25430813E+03 E0= -.25430813E+03  d E =-.162900E-21
  in kB      -3.42264    -3.35660   -15.52907    -0.14031     0.12391     0.15568
  largest force 46.3 meV/Å
point 4
DAV:  13    -0.254308413326E+03    0.53667E-06   -0.80706E-07  2400   0.169E-02
   1 F= -.25430841E+03 E0= -.25430841E+03  d E =-.405620E-22
  in kB      -3.85660    -3.51662   -15.75283    -0.11397     0.17790     0.12279
  largest force 19.9 meV/Å
point 5
DAV:  13    -0.254308661683E+03    0.11690E-05   -0.19895E-06  2600   0.308E-02
   1 F= -.25430866E+03 E0= -.25430866E+03  d E =-.682088E-19
  in kB      -3.98355    -3.59655   -16.21249    -0.03535     0.13345     0.10582
  largest force 8.7 meV/Å
```

The last point's cell, positions and forces are:

```
  volume of cell :      333.73
      direct lattice vectors                 reciprocal lattice vectors
     4.535834980  0.007572368 -0.000889896     0.220595601 -0.079462677 -0.018513521
     2.251913798  6.249037058  0.010644377    -0.000267741  0.160124790 -0.002143365
     1.046169354  0.159446754 11.781134958     0.000016905 -0.000150677  0.084882004

 POSITION                                       TOTAL-FORCE (eV/Angst)
 -----------------------------------------------------------------------------------
      3.31559      0.77395      6.94758         0.000544      0.000183      0.001180
      3.85781      2.60328     10.93718         0.001706      0.001404     -0.000517
      3.89441      3.81386      1.06568        -0.000284     -0.001006      0.001986
      4.46126      5.64591      5.06267        -0.000471      0.000582     -0.000293
      5.14015      5.78744      6.34792         0.000183      0.002512      0.003325
      3.48034      2.57706      0.44744        -0.000060     -0.000018      0.002175
      4.77415      2.51722      9.87114         0.003464     -0.003088      0.002650
      2.47224      1.13589      8.05022         0.008504     -0.000997      0.000743
      5.45252      5.07878      9.09919        -0.000663     -0.001166      0.000920
      3.26235      4.37360      7.99882        -0.001581      0.000246      0.000009
      3.14064      1.38567     10.99603        -0.002534     -0.002313     -0.001577
      3.33915      1.84032      6.05820        -0.006028      0.000875      0.003418
      4.61094      0.60678      7.49690        -0.005173      0.002593     -0.006551
      2.97853      3.67244     10.69044        -0.000065     -0.000276     -0.003608
      5.36561      5.59183      3.98462         0.001951     -0.001166      0.001800
      3.08137      4.18164      2.15479        -0.000930      0.000589      0.004587
      3.91774      1.85123      3.18403         0.000030      0.000270      0.000117
      1.64354      1.14321      2.11932        -0.000463     -0.000514     -0.000828
      3.77780      4.41340      5.11468        -0.000017     -0.000646      0.001019
      3.95313      4.87581      0.16492        -0.001822      0.004935     -0.002899
      5.21207      3.62903      1.61128         0.001979     -0.000667     -0.002275
      1.29414      0.44662      4.82331        -0.000240     -0.000477     -0.001667
      5.31433      3.79111      7.38460         0.000661     -0.000904     -0.000926
      3.38992      5.89625      9.54739         0.000479      0.000874     -0.002901
      3.63958      0.57318      1.46566         0.002092     -0.001375      0.000229
      1.40696      2.64380      3.65547        -0.001265     -0.000448     -0.000115
 -----------------------------------------------------------------------------------
    total drift:                                0.004335      0.001948     -0.001555
```

The levels, in eV, are:

```
on the mesh  k = 0.0000 0.0000 0.0000  highest filled 0.8233  lowest empty 5.7793
on the mesh  k = 0.5000 0.0000 0.5000  highest filled 0.6178  lowest empty 5.6568
```

The gap is 5.6568 − 0.8233 = 4.8335 eV.

Step 2:

```
point 1
DAV:  10    -0.254197483278E+03    0.99602E-06   -0.29499E-06  2984   0.270E-02
   1 F= -.25419748E+03 E0= -.25419748E+03  d E =-.213657E-31
  in kB      -2.97843    -2.01979   -23.72322    -0.37914     0.30753     0.51855
  largest force 51.0 meV/Å
point 2
DAV:  12    -0.254200614961E+03   -0.99045E-06   -0.61702E-06  3560   0.300E-02
   1 F= -.25420061E+03 E0= -.25420061E+03  d E =-.764327E-16
  in kB      -3.89137    -3.47563   -25.08554    -0.09108     0.15677     0.00560
  largest force 26.1 meV/Å
point 3
DAV:  14    -0.254201822580E+03    0.57912E-06   -0.37926E-06  3016   0.323E-02
   1 F= -.25420182E+03 E0= -.25420182E+03  d E =-.973524E-11
  in kB      -3.78115    -3.31487   -24.33869    -0.03418     0.19499     0.09187
  largest force 14.5 meV/Å
point 4
DAV:  12    -0.254201938626E+03   -0.57705E-06   -0.77616E-07  2360   0.161E-02
   1 F= -.25420194E+03 E0= -.25420194E+03  d E =-.243460E-30
  in kB      -3.81901    -3.41074   -24.17675    -0.02862     0.11239     0.12777
  largest force 5.6 meV/Å
```

The last point's cell, positions and forces are:

```
  volume of cell :      339.90
      direct lattice vectors                 reciprocal lattice vectors
     4.523433480  0.022871033 -0.024567793     0.221389066 -0.080877938 -0.016731189
     2.266965096  6.204293108  0.005429945    -0.000828717  0.161483490 -0.002252995
     0.980294675  0.174253450 12.129040126     0.000448802 -0.000236114  0.082413874

 POSITION                                       TOTAL-FORCE (eV/Angst)
 -----------------------------------------------------------------------------------
      3.25457      0.79638      7.14353         0.000067     -0.000078     -0.002388
      3.80296      2.60822     11.27089        -0.000192     -0.001573      0.000667
      3.89237      3.80501      1.07090         0.000252      0.000897     -0.002890
      4.44439      5.62464      5.22364         0.001218     -0.000625      0.001065
      5.08040      5.76932      6.53668         0.000145     -0.003249     -0.004608
      3.45547      2.57178      0.45672         0.002230     -0.002441     -0.002183
      4.74067      2.51053     10.23250         0.000994      0.002774     -0.001273
      2.43427      1.15317      8.26176        -0.004802      0.000250      0.000815
      5.41271      5.04803      9.30845        -0.001676     -0.001227     -0.000993
      3.21852      4.32933      8.22679        -0.000078      0.000691     -0.000308
      3.07238      1.39906     11.32649         0.000719     -0.001990      0.001333
      3.27003      1.86339      6.25513         0.001274      0.000732     -0.001047
      4.55871      0.61937      7.67372         0.002967     -0.000153      0.003439
      2.93820      3.68616     10.99655        -0.004064      0.002459      0.000341
      5.37491      5.57232      4.17695         0.000133      0.000063     -0.000427
      3.09536      4.18281      2.16685        -0.001518     -0.001184      0.001323
      3.90077      1.84453      3.21593         0.000522     -0.001511     -0.000525
      1.63255      1.10961      2.17944         0.000089      0.001423      0.000274
      3.75815      4.39301      5.26519        -0.001860      0.001275      0.002617
      3.95821      4.86019      0.16357        -0.000261     -0.000230     -0.000987
      5.21122      3.60068      1.60935         0.004334      0.000455      0.002041
      1.26750      0.47271      4.96216        -0.000805      0.002010     -0.000765
      5.26554      3.78336      7.56254        -0.000641      0.001656      0.001834
      3.34125      5.85234      9.77574        -0.002196     -0.000917      0.003954
      3.62136      0.58192      1.46872        -0.000659      0.000816     -0.002789
      1.39645      2.61590      3.71355         0.003809     -0.000322      0.001482
 -----------------------------------------------------------------------------------
    total drift:                                0.005549      0.004357      0.014429
```

The levels, in eV, are:

```
on the mesh  k = 0.0000 0.0000 0.0000  highest filled 0.6141  lowest empty 5.6022
on the mesh  k = 0.5000 0.0000 0.5000  highest filled 0.4193  lowest empty 5.4888
```

The gap is 5.4888 − 0.6141 = 4.8747 eV.

Step 3:

```
point 1
DAV:  12    -0.253917753777E+03   -0.41724E-06   -0.56923E-07  2352   0.151E-02
   1 F= -.25391775E+03 E0= -.25391775E+03  d E =-.285328E-25
  in kB     -23.92720   -22.52948   -69.22012     0.39057    -2.10415     1.42892
  largest force 786.4 meV/Å
point 2
DAV:  15    -0.254053008465E+03   -0.54119E-06   -0.23528E-06  2848   0.204E-02
   1 F= -.25405301E+03 E0= -.25405301E+03  d E =-.118302E-31
  in kB      -2.99250    -2.80963   -26.41897    -0.30606     0.26764    -0.26253
  largest force 76.8 meV/Å
point 3
DAV:  13    -0.254054674253E+03    0.86202E-06   -0.26196E-06  2624   0.418E-02
   1 F= -.25405467E+03 E0= -.25405467E+03  d E =-.353344E-26
  in kB      -3.36664    -3.21945   -28.27901     0.11118     0.06274    -0.08613
  largest force 22.1 meV/Å
point 4
DAV:  13    -0.254053924409E+03    0.46513E-06   -0.28082E-06  2848   0.448E-02
   1 F= -.25405392E+03 E0= -.25405392E+03  d E =-.201250E-20
  in kB      -3.77817    -3.51854   -28.66266     0.08745    -0.03009     0.19136
  largest force 28.2 meV/Å
point 5
DAV:  10    -0.254054058683E+03    0.10076E-05   -0.53380E-06  3320   0.299E-02
   1 F= -.25405406E+03 E0= -.25405406E+03  d E =-.160544E-19
  in kB      -3.81053    -3.47367   -28.19251    -0.00196     0.07494     0.32308
  largest force 11.3 meV/Å
point 6
DAV:  14    -0.254053752708E+03    0.56688E-06   -0.63291E-06  3464   0.420E-02
   1 F= -.25405375E+03 E0= -.25405375E+03  d E =-.152540E-22
  in kB      -3.88791    -3.39816   -27.60465    -0.08350     0.18419     0.36228
  largest force 17.6 meV/Å
point 7
DAV:   8    -0.254054088024E+03    0.10301E-05   -0.91387E-06  3848   0.304E-02
   1 F= -.25405409E+03 E0= -.25405409E+03  d E =-.208250E-22
  in kB      -3.73794    -3.29615   -27.71105    -0.02964     0.17712     0.26692
  largest force 14.6 meV/Å
point 8
DAV:  17    -0.254030920307E+03    0.28396E-06   -0.47763E-06  3440   0.346E-02
   1 F= -.25403092E+03 E0= -.25403092E+03  d E =-.208242E-21
  in kB      -3.15675    -3.10961   -31.43379     0.61957    -0.02085    -1.14183
  largest force 166.0 meV/Å
point 9
DAV:  19    -0.254054041586E+03   -0.10477E-06   -0.20044E-06  2608   0.243E-02
   1 F= -.25405404E+03 E0= -.25405404E+03  d E =-.172006E-22
  in kB      -3.63828    -3.31966   -28.39332     0.07501     0.08790     0.15166
  largest force 24.4 meV/Å
point 10
DAV:  11    -0.254054381471E+03    0.79758E-06   -0.23250E-06  2680   0.293E-02
   1 F= -.25405438E+03 E0= -.25405438E+03  d E =-.180027E-22
  in kB      -3.70558    -3.40548   -28.16105     0.01169     0.11026     0.17828
  largest force 13.2 meV/Å
```

The last point's cell, positions and forces are:

```
  volume of cell :      347.41
      direct lattice vectors                 reciprocal lattice vectors
     4.536161709  0.045937456 -0.070252633     0.221069445 -0.082896679 -0.014253004
     2.304977391  6.152444638 -0.032074385    -0.001680240  0.163157098 -0.001805184
     0.859893078  0.146963075 12.482515225     0.001239880 -0.000047310  0.080027204

 POSITION                                       TOTAL-FORCE (eV/Angst)
 -----------------------------------------------------------------------------------
      3.16169      0.79922      7.33609         0.001368     -0.002169      0.000680
      3.72536      2.58339     11.58445         0.004055      0.002646      0.002330
      3.90242      3.79566      1.06817         0.000745     -0.001660      0.001556
      4.43039      5.57797      5.34527         0.000787      0.001064      0.006106
      5.02195      5.72534      6.68447        -0.002793     -0.001645     -0.012754
      3.45725      2.57148      0.44082        -0.002077     -0.002840     -0.007766
      4.68866      2.49728     10.57583        -0.002425     -0.000049      0.002930
      2.34846      1.14353      8.46145        -0.002472      0.000036      0.001813
      5.37283      4.98773      9.46696        -0.001744     -0.001886     -0.000355
      3.16859      4.25833      8.41706         0.000964     -0.000355     -0.002861
      3.00114      1.36836     11.62287        -0.002010      0.001752     -0.000680
      3.17155      1.86981      6.45194         0.002105      0.007044      0.003338
      4.47127      0.62136      7.85727        -0.002454     -0.000920      0.007652
      2.86215      3.65931     11.29055         0.003176     -0.000588     -0.002570
      5.38591      5.54201      4.33017         0.002695     -0.000038      0.001595
      3.11284      4.15981      2.17109        -0.000652      0.001688     -0.000938
      3.93000      1.80839      3.20860        -0.000341      0.002228     -0.001680
      1.65114      1.06964      2.20938         0.001156     -0.002264     -0.001969
      3.75526      4.33911      5.37373        -0.003241     -0.000516     -0.002642
      3.96822      4.85787      0.16825         0.002789      0.001724     -0.002133
      5.22501      3.58188      1.59832        -0.000732     -0.001352      0.001556
      1.21096      0.47178      5.09857         0.005756      0.002205      0.000411
      5.20390      3.74479      7.69362         0.001076      0.001284      0.002879
      3.30122      5.77064      9.96763        -0.004417     -0.003605     -0.002881
      3.61979      0.58105      1.42567         0.000121      0.001520      0.006842
      1.39027      2.55455      3.75585        -0.001434     -0.003303     -0.000460
 -----------------------------------------------------------------------------------
    total drift:                                0.004986     -0.009408     -0.029716
```

The levels, in eV, are:

```
on the mesh  k = 0.0000 0.0000 0.0000  highest filled 0.4002  lowest empty 5.4311
on the mesh  k = 0.5000 0.0000 0.5000  highest filled 0.2321  lowest empty 5.2912
```

The gap is 5.2912 − 0.4002 = 4.8910 eV.

Step 4:

```
point 1
DAV:  12    -0.253743865966E+03   -0.48993E-07   -0.63470E-07  2368   0.155E-02
   1 F= -.25374387E+03 E0= -.25374387E+03  d E =-.422093E-13
  in kB     -23.32369   -22.29204   -70.68622     0.43065    -2.37146     1.53422
  largest force 763.1 meV/Å
point 2
DAV:  15    -0.253880343663E+03    0.26482E-06   -0.38121E-06  3160   0.259E-02
   1 F= -.25388034E+03 E0= -.25388034E+03  d E =-.155533E-28
  in kB      -2.52566    -2.76222   -28.06562    -0.40864     0.10838    -0.29891
  largest force 74.1 meV/Å
point 3
DAV:  14    -0.253882986997E+03   -0.10756E-06   -0.56795E-07  2360   0.167E-02
   1 F= -.25388299E+03 E0= -.25388299E+03  d E =-.139923E-22
  in kB      -3.27566    -2.90141   -28.71806     0.42813     0.36712    -0.27960
  largest force 35.4 meV/Å
point 4
DAV:  15    -0.253882896104E+03    0.55500E-06   -0.91761E-07  2360   0.172E-02
   1 F= -.25388290E+03 E0= -.25388290E+03  d E =-.351274E-20
  in kB      -3.98658    -3.43671   -28.75986     0.17833     0.00964     0.03880
  largest force 74.6 meV/Å
point 5
DAV:  11    -0.253882566362E+03   -0.86068E-06   -0.37031E-06  3424   0.363E-02
   1 F= -.25388257E+03 E0= -.25388257E+03  d E =-.291102E-21
  in kB      -3.64829    -3.42048   -27.47825     0.01694     0.07252     0.36634
  largest force 14.0 meV/Å
point 6
DAV:  15    -0.253880515275E+03    0.12035E-05   -0.78520E-07  2376   0.178E-02
   1 F= -.25388052E+03 E0= -.25388052E+03  d E =-.145710E-17
  in kB      -3.23614    -3.19013   -26.18388    -0.06765     0.16333     0.50140
  largest force 45.4 meV/Å
point 7
DAV:  13    -0.253880885108E+03    0.37052E-06   -0.16025E-06  2448   0.247E-02
   1 F= -.25388089E+03 E0= -.25388089E+03  d E =-.217898E-17
  in kB      -3.51881    -3.29645   -26.69160    -0.07485     0.17081     0.42370
  largest force 23.2 meV/Å
point 8
DAV:  16    -0.253880260348E+03   -0.33656E-06   -0.11547E-06  2320   0.204E-02
   1 F= -.25388026E+03 E0= -.25388026E+03  d E =-.646344E-15
  in kB      -3.63944    -3.23613   -26.56600    -0.02728     0.20267     0.33967
  largest force 20.0 meV/Å
point 9
DAV:  13    -0.253880496180E+03    0.68395E-06   -0.82207E-07  2352   0.221E-02
   1 F= -.25388050E+03 E0= -.25388050E+03  d E =-.528676E-14
  in kB      -3.87369    -3.37663   -26.44853     0.01676     0.17986     0.34497
  largest force 21.3 meV/Å
point 10
DAV:  10    -0.253880457080E+03    0.10056E-05   -0.87846E-06  4024   0.415E-02
   1 F= -.25388046E+03 E0= -.25388046E+03  d E =-.108981E-14
  in kB      -3.84864    -3.39271   -26.53976    -0.04516     0.22837     0.37740
  largest force 9.0 meV/Å
```

The last point's cell, positions and forces are:

```
  volume of cell :      357.24
      direct lattice vectors                 reciprocal lattice vectors
     4.604562648  0.069375858 -0.168267941     0.218089424 -0.085458679 -0.010235768
     2.371159690  6.069407968 -0.152283463    -0.002493409  0.165737377  0.000101700
     0.602941688  0.001193969 12.836669748     0.002829219  0.000845944  0.077768857

 POSITION                                       TOTAL-FORCE (eV/Angst)
 -----------------------------------------------------------------------------------
      2.97675      0.74146      7.53516        -0.000969      0.000204      0.001550
      3.57212      2.42691     11.82662         0.001494     -0.006106     -0.001408
      3.91164      3.76137      1.02217        -0.000212     -0.000408      0.002505
      4.43867      5.44490      5.35380         0.003832     -0.001139     -0.002288
      4.93214      5.59303      6.73557        -0.002910      0.000737     -0.002601
      3.47671      2.55146      0.36744        -0.003100      0.000427     -0.004184
      4.59550      2.36808     10.88433        -0.000898      0.000966      0.002695
      2.13988      1.04019      8.65909         0.002679     -0.000286     -0.003713
      5.28605      4.80337      9.52777        -0.000203     -0.001393     -0.002390
      3.06268      4.12299      8.47895        -0.002830      0.001444      0.006702
      2.87200      1.19073     11.81706        -0.000632     -0.000088     -0.001283
      2.97119      1.83143      6.67297        -0.001384     -0.002165      0.000701
      4.28577      0.59191      8.06491        -0.002186      0.000590      0.002745
      2.70857      3.48453     11.49237         0.003543     -0.001811     -0.000305
      5.45619      5.45765      4.40968        -0.002636      0.000084      0.004269
      3.11395      4.09322      2.12440        -0.000619     -0.001054      0.002915
      4.01912      1.71134      3.12873        -0.001833      0.000737     -0.000844
      1.69106      1.02198      2.15383        -0.000114     -0.001440     -0.000654
      3.81006      4.17708      5.33277         0.000529      0.000740      0.000617
      3.98219      4.83938      0.13773         0.000106      0.002556     -0.002455
      5.24028      3.55477      1.55329         0.000587      0.000585      0.000184
      1.13682      0.39084      5.18151         0.000387      0.002857      0.001324
      5.08221      3.60510      7.71670        -0.002110      0.001471     -0.002078
      3.24343      5.58103     10.06924         0.006983      0.000963     -0.005642
      3.62756      0.54550      1.30353         0.001524     -0.001426     -0.000397
      1.37882      2.43806      3.74828         0.000972      0.002954      0.004035
 -----------------------------------------------------------------------------------
    total drift:                                0.004497     -0.001661      0.030001
```

The levels, in eV, are:

```
on the mesh  k = 0.0000 0.0000 0.0000  highest filled 0.1705  lowest empty 5.2907
on the mesh  k = 0.5000 0.0000 0.5000  highest filled 0.0689  lowest empty 5.0614
```

The gap is 5.0614 − 0.1705 = 4.8909 eV.

The table follows the longest of each kind of bond that the unstrained crystal has, which are the contacts within 1.2 times an atom's nearest distance and under 1 Å longer than the sum of the covalent radii, or else under 1.1 times that sum, counting only a cation's distances to anions. Together, the steps are:

| strain (%) | stress (GPa) | energy (meV/atom) | volume (Å³/atom) | space group | gap on the mesh (eV) | longest B–F (Å) | longest B–O (Å) | longest Sn–F (Å) | longest Sn–O (Å) |
| --- | --- | --- | --- | --- | --- | --- | --- | --- | --- |
| 0.00 | -0.026 | 0.00 | 12.631 | P1 | 4.770 | 1.438 | 1.454 | 2.553 | 2.270 |
| 2.99 | 1.252 | 1.51 | 12.836 | P1 | 4.833 | 1.438 | 1.460 | 2.534 | 2.256 |
| 6.08 | 2.055 | 5.61 | 13.073 | P1 | 4.875 | 1.439 | 1.466 | 2.528 | 2.243 |
| 9.26 | 2.461 | 11.29 | 13.362 | P1 | 4.891 | 1.441 | 1.471 | 2.554 | 2.230 |
| 12.58 | 2.309 | 17.98 | 13.740 | P1 | 4.891 | 1.446 | 1.475 | 2.590 | 2.222 |

In the relaxed steps the other five stresses stay within 0.024 GPa of the unstrained cell's. The first step's rise in stress over its strain is 42.8 GPa, where the elastic tensor, calculated separately, gives 48.7 for a very small one. The work of a step is the mean of stress times volume at its two ends, times its logarithmic strain, summed over the components. Up to step 3 that comes to 11.0 meV per atom, against a rise in energy of 11.3.

The highest stress is 2.46 GPa, at step 3, so the peak lies at a strain between 6.1 and 12.6%. If the curve bends downwards, no step rises by more than the one before it, so the peak is at most 2 × 2.461 − 2.055 = 2.87 GPa. The strength is then 2.46 to 2.87 GPa. At step 4 the bond that has stretched most in proportion, which need not be the longest, is Sn–F, from 2.45 Å at rest to 2.53.

### The pull along [0 1 0]

In Cartesian axes the pull is along (0.34, 0.94, 0.00). Each step adds a strain of 3% to the last cell. Step 4, where the stress falls, started without a guess.

Step 1:

```
point 1
DAV:  10    -0.254304563700E+03   -0.97083E-06   -0.24834E-06  3064   0.244E-02
   1 F= -.25430456E+03 E0= -.25430456E+03  d E =-.215377E-25
  in kB      -4.14433   -12.47063    -2.41393    -4.04197     0.01125    -0.09929
  largest force 60.6 meV/Å
point 2
DAV:  15    -0.254307517924E+03   -0.13546E-06   -0.21132E-06  2504   0.332E-02
   1 F= -.25430752E+03 E0= -.25430752E+03  d E =-.157525E-18
  in kB      -6.24557   -14.95341    -4.10956    -3.92367     0.16392     0.53248
  largest force 76.8 meV/Å
point 3
DAV:  15    -0.254310381571E+03   -0.23348E-06   -0.30559E-06  2768   0.185E-02
   1 F= -.25431038E+03 E0= -.25431038E+03  d E =-.477067E-19
  in kB      -5.11945   -13.73758    -3.24653    -3.64372     0.22401     0.28391
  largest force 25.6 meV/Å
point 4
DAV:  14    -0.254310448955E+03    0.41037E-06   -0.74272E-06  3536   0.404E-02
   1 F= -.25431045E+03 E0= -.25431045E+03  d E =-.261781E-14
  in kB      -4.80740   -13.10673    -3.23721    -3.62192     0.07726    -0.14101
  largest force 58.6 meV/Å
point 5
DAV:  14    -0.254311045167E+03    0.94741E-06   -0.10532E-05  3800   0.576E-02
   1 F= -.25431105E+03 E0= -.25431105E+03  d E =-.337095E-27
  in kB      -5.19710   -13.65150    -3.48503    -3.66453     0.10851     0.13511
  largest force 5.7 meV/Å
```

The last point's cell, positions and forces are:

```
  volume of cell :      334.65
      direct lattice vectors                 reciprocal lattice vectors
     4.557177634  0.051630894 -0.000428719     0.220325204 -0.078812016 -0.018764185
     2.323508632  6.484623127  0.045900695    -0.001754801  0.154861357 -0.003055309
     1.053018026  0.236291375 11.371866582     0.000015389 -0.000628044  0.087947936

 POSITION                                       TOTAL-FORCE (eV/Angst)
 -----------------------------------------------------------------------------------
      3.34203      0.84035      6.71177        -0.000522     -0.000534      0.001264
      3.89495      2.80824     10.54452         0.001138     -0.000292     -0.000020
      3.91883      3.95729      1.06671        -0.000015     -0.001379      0.001753
      4.56093      5.91714      4.89272         0.001562      0.000009     -0.000656
      5.26864      6.07476      6.15503         0.000388     -0.000921      0.000930
      3.53455      2.71135      0.44481        -0.001216     -0.001537     -0.000052
      4.80180      2.72622      9.46172        -0.000596      0.000795      0.001745
      2.48134      1.18682      7.80739        -0.000126      0.000509     -0.000806
      5.53786      5.35958      8.85840         0.001585     -0.000263      0.000653
      3.35320      4.66668      7.73461        -0.000612      0.000591      0.000361
      3.19669      1.57568     10.60949        -0.002461      0.000889      0.000333
      3.34836      1.90984      5.82753         0.001104      0.001764     -0.001358
      4.63947      0.70893      7.26580         0.001750     -0.000926      0.000608
      3.00433      3.86378     10.31074        -0.002650      0.005031     -0.000566
      5.44571      5.87267      3.79344         0.001201      0.000864      0.000956
      3.09446      4.30281      2.15087        -0.000372     -0.000355      0.000012
      3.95617      1.95662      3.12046        -0.000598     -0.000751     -0.000019
      1.66985      1.25928      2.03984        -0.001063     -0.000594      0.000223
      3.90401      4.66673      4.95866        -0.001268     -0.001775      0.001649
      3.96691      5.03037      0.17766         0.002036      0.001906     -0.004332
      5.24347      3.79916      1.61009         0.002181     -0.003141      0.000029
      1.29906      0.46032      4.63649        -0.001281      0.001905     -0.000349
      5.40914      4.05250      7.17980         0.000157      0.001232     -0.002059
      3.47719      6.18689      9.28049        -0.000768     -0.000708      0.000659
      3.66630      0.67107      1.42882         0.000302      0.000800      0.001159
      1.40643      2.73989      3.58431         0.000143     -0.003119     -0.002116
 -----------------------------------------------------------------------------------
    total drift:                                0.002810     -0.005311     -0.007066
```

The levels, in eV, are:

```
on the mesh  k = 0.0000 0.0000 0.0000  highest filled 0.8134  lowest empty 5.8476
on the mesh  k = 0.5000 0.0000 0.5000  highest filled 0.6260  lowest empty 5.6044
```

The gap is 5.6044 − 0.8134 = 4.7910 eV.

Step 2:

```
point 1
DAV:  11    -0.254203249915E+03    0.34799E-06   -0.12532E-06  2392   0.224E-02
   1 F= -.25420325E+03 E0= -.25420325E+03  d E =-.258613E-22
  in kB      -4.54776   -17.63814    -2.44418    -6.16260     0.04356     0.07223
  largest force 62.1 meV/Å
point 2
DAV:  18    -0.254210615332E+03    0.92009E-06   -0.13117E-06  2360   0.294E-02
   1 F= -.25421062E+03 E0= -.25421062E+03  d E =-.637521E-25
  in kB      -8.41538   -20.87312    -4.47910    -5.82288     0.31566     0.57094
  largest force 139.9 meV/Å
point 3
DAV:  17    -0.254217749564E+03   -0.20464E-06   -0.26601E-06  2808   0.180E-02
   1 F= -.25421775E+03 E0= -.25421775E+03  d E =-.273643E-22
  in kB      -5.81909   -19.17681    -3.16193    -5.70576     0.24559     0.29318
  largest force 39.8 meV/Å
point 4
DAV:  12    -0.254218538180E+03   -0.77641E-06   -0.58424E-06  3336   0.239E-02
   1 F= -.25421854E+03 E0= -.25421854E+03  d E =-.353990E-17
  in kB      -5.93666   -19.19538    -3.63274    -5.64751     0.10980     0.15145
  largest force 15.7 meV/Å
point 5
DAV:  13    -0.254197318453E+03    0.70289E-07   -0.43268E-06  3080   0.228E-02
   1 F= -.25419732E+03 E0= -.25419732E+03  d E =-.346398E-11
  in kB      -6.66666   -18.79173    -5.55959    -5.56980    -0.91949     0.08233
  largest force 195.7 meV/Å
point 6
DAV:  15    -0.254218516536E+03    0.64659E-06   -0.13182E-06  2416   0.258E-02
   1 F= -.25421852E+03 E0= -.25421852E+03  d E =-.738332E-12
  in kB      -5.88006   -19.18407    -3.56547    -5.48940     0.05382    -0.01879
  largest force 28.5 meV/Å
point 7
DAV:  11    -0.254218877001E+03    0.14708E-06   -0.28692E-06  2544   0.268E-02
   1 F= -.25421888E+03 E0= -.25421888E+03  d E =-.759800E-12
  in kB      -5.95371   -19.25498    -3.52950    -5.58696    -0.00303     0.08664
  largest force 19.3 meV/Å
point 8
DAV:  12    -0.254218830447E+03   -0.22395E-07   -0.18283E-06  2552   0.174E-02
   1 F= -.25421883E+03 E0= -.25421883E+03  d E =-.471167E-12
  in kB      -5.81895   -19.16289    -3.45534    -5.64518     0.05479     0.12270
  largest force 14.6 meV/Å
point 9
DAV:  11    -0.254218977415E+03   -0.17965E-06   -0.29520E-06  2664   0.220E-02
   1 F= -.25421898E+03 E0= -.25421898E+03  d E =-.444116E-12
  in kB      -5.77882   -19.16313    -3.37438    -5.59584     0.04567     0.11406
  largest force 4.0 meV/Å
```

The last point's cell, positions and forces are:

```
  volume of cell :      341.87
      direct lattice vectors                 reciprocal lattice vectors
     4.564087588  0.105777723  0.009173838     0.220975559 -0.079230345 -0.018640008
     2.402402320  6.676058599  0.103313734    -0.003493614  0.151112199 -0.004266891
     1.078543410  0.344608679 11.321254391    -0.000147179 -0.001314794  0.088383477

 POSITION                                       TOTAL-FORCE (eV/Angst)
 -----------------------------------------------------------------------------------
      3.34755      0.92675      6.69094         0.000216      0.000132     -0.000258
      3.97278      3.02936     10.51900         0.000876      0.000680     -0.000686
      3.94238      4.08422      1.10305        -0.000156     -0.000035     -0.000162
      4.67095      6.17900      4.92330         0.000515      0.000154      0.000237
      5.37866      6.34407      6.18621         0.003428      0.000664     -0.001420
      3.58694      2.83148      0.47076        -0.002560     -0.001427     -0.001256
      4.87863      2.95661      9.43489         0.002784     -0.000550      0.002837
      2.47258      1.25487      7.77953         0.001181     -0.001389      0.000736
      5.62734      5.62162      8.87895         0.001504     -0.001327      0.000428
      3.45088      4.92047      7.74080        -0.000149      0.000754     -0.000980
      3.28775      1.78878     10.58298         0.002208      0.001643     -0.002968
      3.34776      1.99673      5.80913        -0.001586      0.001594      0.000240
      4.64304      0.81619      7.25699         0.000540      0.002529      0.000765
      3.07242      4.07748     10.28832         0.002075      0.000585     -0.001077
      5.55145      6.14736      3.82261         0.000491     -0.002414     -0.000401
      3.10497      4.40475      2.18328        -0.000365     -0.000653      0.001011
      3.99205      2.06474      3.13572        -0.001824     -0.001981     -0.000583
      1.70914      1.36282      2.04341        -0.002679     -0.000447     -0.000058
      4.02818      4.91903      4.98896        -0.002211      0.002743     -0.000321
      3.98076      5.16254      0.22142        -0.000769     -0.001293      0.002153
      5.26671      3.94798      1.65612        -0.000900     -0.000794     -0.000750
      1.31647      0.51971      4.61639         0.001760      0.002378     -0.001309
      5.51691      4.31969      7.20118        -0.000222     -0.001425      0.001130
      3.54987      6.42965      9.29117        -0.001779      0.000893     -0.000832
      3.70765      0.78749      1.44114        -0.000014     -0.000458      0.001238
      1.41263      2.82301      3.59783        -0.002364     -0.000555      0.002287
 -----------------------------------------------------------------------------------
    total drift:                               -0.001045     -0.004691      0.001421
```

The levels, in eV, are:

```
on the mesh  k = 0.0000 0.0000 0.0000  highest filled 0.5870  lowest empty 5.7213
on the mesh  k = 0.5000 0.0000 0.5000  highest filled 0.4286  lowest empty 5.3733
```

The gap is 5.3733 − 0.5870 = 4.7863 eV.

Step 3:

```
point 1
DAV:  10    -0.254090536044E+03    0.10893E-05   -0.31121E-06  3120   0.226E-02
   1 F= -.25409054E+03 E0= -.25409054E+03  d E =-.461024E-24
  in kB      -4.39709   -19.92472    -2.11579    -6.71909     0.24672     0.18071
  largest force 48.1 meV/Å
point 2
DAV:  17    -0.254095859303E+03    0.37297E-06   -0.11105E-06  2384   0.226E-02
   1 F= -.25409586E+03 E0= -.25409586E+03  d E =-.405360E-32
  in kB      -7.24373   -22.34710    -3.51897    -6.61040     0.10572     0.66542
  largest force 67.9 meV/Å
point 3
DAV:  15    -0.254098615109E+03   -0.17617E-06   -0.90764E-07  2368   0.174E-02
   1 F= -.25409862E+03 E0= -.25409862E+03  d E =-.321432E-25
  in kB      -6.09553   -20.78952    -3.17969    -6.28111     0.19782     0.20073
  largest force 19.7 meV/Å
point 4
DAV:  12    -0.254098772184E+03   -0.24115E-06   -0.13088E-06  2416   0.189E-02
   1 F= -.25409877E+03 E0= -.25409877E+03  d E =-.235608E-21
  in kB      -5.95714   -20.65321    -3.30509    -6.21904     0.15659     0.15802
  largest force 11.2 meV/Å
point 5
DAV:  11    -0.254099264267E+03    0.57600E-06   -0.59443E-06  3752   0.430E-02
   1 F= -.25409926E+03 E0= -.25409926E+03  d E =-.118720E-16
  in kB      -5.94926   -20.59841    -3.23384    -6.14368     0.04458     0.15696
  largest force 11.5 meV/Å
point 6
DAV:  13    -0.254099520372E+03    0.10445E-05   -0.11614E-06  2392   0.264E-02
   1 F= -.25409952E+03 E0= -.25409952E+03  d E =-.187645E-15
  in kB      -6.20396   -20.87869    -3.44415    -6.07480    -0.03617     0.10919
  largest force 18.1 meV/Å
point 7
DAV:  12    -0.254099480785E+03    0.31788E-06   -0.37548E-06  2896   0.225E-02
   1 F= -.25409948E+03 E0= -.25409948E+03  d E =-.196267E-13
  in kB      -6.08257   -20.78492    -3.33262    -6.17287     0.04659     0.12674
  largest force 7.6 meV/Å
```

The last point's cell, positions and forces are:

```
  volume of cell :      349.66
      direct lattice vectors                 reciprocal lattice vectors
     4.566858254  0.167267915  0.039379770     0.222063827 -0.079955369 -0.019300629
     2.490258830  6.871953478  0.183767630    -0.005357911  0.147611252 -0.005632522
     1.153643597  0.473504666 11.311717896    -0.000686033 -0.002119709  0.088562598

 POSITION                                       TOTAL-FORCE (eV/Angst)
 -----------------------------------------------------------------------------------
      3.37416      1.02608      6.70456         0.000194      0.001405     -0.001436
      4.10690      3.28294     10.55620        -0.001173      0.001823      0.000462
      3.97178      4.21716      1.16510         0.000464      0.001237     -0.000606
      4.81526      6.46340      5.00543        -0.002439     -0.000252     -0.000857
      5.52048      6.63334      6.27039        -0.001997      0.000838     -0.000498
      3.63638      2.96066      0.52331         0.000309      0.001795     -0.000388
      5.01808      3.22002      9.47804        -0.001680     -0.001482     -0.001042
      2.48467      1.33294      7.78502         0.002080      0.001144      0.001457
      5.75243      5.90241      8.95707         0.002588      0.002646      0.000542
      3.58986      5.18439      7.79783         0.001225      0.002736      0.001459
      3.42914      2.03980     10.61270        -0.000573      0.000884     -0.002155
      3.36693      2.09690      5.82521         0.000335     -0.000305      0.001034
      4.66643      0.93388      7.28305         0.000233      0.001597      0.000617
      3.19940      4.32777     10.32431         0.000714     -0.001515     -0.000178
      5.69391      6.44585      3.90592        -0.002302     -0.001280      0.001643
      3.12573      4.51694      2.24316         0.000779      0.000044     -0.000305
      4.02921      2.18065      3.17861        -0.001772     -0.001532     -0.001340
      1.75828      1.46140      2.06942        -0.001656      0.000009     -0.000529
      4.18224      5.19831      5.06675         0.002701      0.004053     -0.000906
      4.00083      5.29789      0.28813        -0.001498     -0.003334      0.001936
      5.29598      4.09533      1.72398        -0.001462      0.000466     -0.000004
      1.36047      0.60021      4.62427         0.004500     -0.004215      0.000137
      5.67275      4.61190      7.27395         0.000045     -0.000958      0.000264
      3.64874      6.67807      9.35702        -0.003805     -0.006604      0.000539
      3.76552      0.91661      1.47478         0.002047      0.000629      0.000528
      1.42361      2.90324      3.63083         0.002142      0.000172     -0.000372
 -----------------------------------------------------------------------------------
    total drift:                               -0.000830      0.000243      0.007204
```

The levels, in eV, are:

```
on the mesh  k = 0.0000 0.3333 0.5000  highest filled 0.3657  lowest empty 5.4250
on the mesh  k = 0.5000 0.0000 0.5000  highest filled 0.2373  lowest empty 5.1326
```

The gap is 5.1326 − 0.3657 = 4.7669 eV.

Step 4:

```
point 1
DAV:  12    -0.253801160732E+03   -0.10149E-06   -0.57716E-07  2352   0.182E-02
   1 F= -.25380116E+03 E0= -.25380116E+03  d E =-.163622E-27
  in kB     -24.88999   -68.42549   -21.47698   -15.21170    -0.21156    -2.99320
  largest force 992.9 meV/Å
point 2
DAV:  14    -0.253971096465E+03    0.79230E-06   -0.90948E-06  4408   0.326E-02
   1 F= -.25397110E+03 E0= -.25397110E+03  d E =-.763792E-25
  in kB      -6.25169   -17.15406    -2.37762    -6.13029     0.66799     0.76912
  largest force 100.3 meV/Å
point 3
DAV:  15    -0.253975956056E+03    0.59474E-07   -0.11558E-06  2472   0.207E-02
   1 F= -.25397596E+03 E0= -.25397596E+03  d E =-.156421E-21
  in kB      -5.27595   -19.75802    -2.69639    -6.21046    -0.02241     0.28280
  largest force 33.4 meV/Å
point 4
DAV:  11    -0.253977243465E+03    0.10345E-05   -0.66369E-06  3760   0.405E-02
   1 F= -.25397724E+03 E0= -.25397724E+03  d E =-.207335E-20
  in kB      -5.81160   -19.92821    -3.13656    -5.90550     0.04886     0.13096
  largest force 21.9 meV/Å
point 5
DAV:  11    -0.253977965680E+03    0.19780E-07   -0.12785E-05  4360   0.585E-02
   1 F= -.25397797E+03 E0= -.25397797E+03  d E =-.161268E-21
  in kB      -5.82762   -18.87586    -3.18246    -5.59085     0.03152     0.17215
  largest force 9.8 meV/Å
point 6
DAV:  15    -0.253977243921E+03    0.15061E-06   -0.81204E-07  2352   0.208E-02
   1 F= -.25397724E+03 E0= -.25397724E+03  d E =-.125083E-25
  in kB      -5.30134   -16.76047    -2.96282    -4.96316     0.02450     0.05702
  largest force 31.1 meV/Å
point 7
DAV:  15    -0.253978527182E+03   -0.43474E-07   -0.10305E-06  2368   0.205E-02
   1 F= -.25397853E+03 E0= -.25397853E+03  d E =-.889136E-23
  in kB      -5.83700   -18.64264    -3.30722    -5.49539    -0.01994     0.08497
  largest force 11.1 meV/Å
point 8
DAV:   9    -0.253978529859E+03    0.55872E-07   -0.19829E-06  2424   0.283E-02
   1 F= -.25397853E+03 E0= -.25397853E+03  d E =-.727353E-23
  in kB      -5.74178   -18.83611    -3.24263    -5.61219    -0.03077     0.06846
  largest force 5.9 meV/Å
```

The last point's cell, positions and forces are:

```
  volume of cell :      357.37
      direct lattice vectors                 reciprocal lattice vectors
     4.556649916  0.241630871  0.096997507     0.224215647 -0.081272891 -0.020971342
     2.591322586  7.071695249  0.299358474    -0.007506478  0.144466313 -0.007248943
     1.293232047  0.637092168 11.357620424    -0.001717017 -0.003113676  0.088416778

 POSITION                                       TOTAL-FORCE (eV/Angst)
 -----------------------------------------------------------------------------------
      3.41833      1.14980      6.76757         0.001524      0.002815      0.001305
      4.31521      3.57776     10.68211         0.000357      0.002630     -0.001327
      4.00744      4.36409      1.25655         0.000953      0.003341      0.002450
      4.99768      6.78246      5.16368         0.000966      0.002916     -0.000515
      5.68760      6.95436      6.43688        -0.000556     -0.004014      0.000273
      3.69746      3.10332      0.60612        -0.000229     -0.004577     -0.000291
      5.22662      3.53254      9.60664        -0.001440     -0.000699      0.000251
      2.52180      1.43864      7.84135         0.001426      0.000735      0.000244
      5.91561      6.20962      9.11048        -0.001022     -0.000523      0.000506
      3.77084      5.45349      7.92807         0.001844     -0.000160      0.000084
      3.65332      2.32903     10.73327        -0.001859     -0.003800     -0.001031
      3.40762      2.22136      5.88963         0.000529     -0.000178      0.001542
      4.71034      1.06690      7.35391        -0.001095      0.000747      0.001091
      3.38850      4.61153     10.45065         0.002253     -0.000757     -0.001092
      5.88502      6.78348      4.07362        -0.001787      0.000014      0.000558
      3.14762      4.64319      2.33002         0.001492      0.001328      0.000234
      4.07604      2.32276      3.26034        -0.000017      0.000696     -0.000407
      1.83480      1.57133      2.12427        -0.001513      0.000285      0.000001
      4.37435      5.51387      5.21016        -0.003028     -0.002314     -0.001412
      4.02144      5.44398      0.38097         0.000811      0.000288      0.000588
      5.32702      4.26093      1.82659        -0.001346      0.002938     -0.000166
      1.43023      0.71150      4.66524         0.001855      0.001347     -0.000272
      5.87733      4.93272      7.41799         0.001597      0.001170      0.000109
      3.75871      6.93097      9.49615        -0.003756     -0.003602     -0.002865
      3.86167      1.06664      1.54738         0.002256     -0.001182      0.002446
      1.45906      2.99793      3.68829        -0.000216      0.000556     -0.002305
 -----------------------------------------------------------------------------------
    total drift:                                0.010409      0.008422     -0.002364
```

The levels, in eV, are:

```
on the mesh  k = 0.0000 0.3333 0.5000  highest filled 0.1667  lowest empty 5.2770
on the mesh  k = 0.5000 0.0000 0.5000  highest filled 0.0598  lowest empty 4.9305
```

The gap is 4.9305 − 0.1667 = 4.7638 eV.

The table follows the longest of each kind of bond that the unstrained crystal has, which are the contacts within 1.2 times an atom's nearest distance and under 1 Å longer than the sum of the covalent radii, or else under 1.1 times that sum, counting only a cation's distances to anions. Together, the steps are:

| strain (%) | stress (GPa) | energy (meV/atom) | volume (Å³/atom) | space group | gap on the mesh (eV) | longest B–F (Å) | longest B–O (Å) | longest Sn–F (Å) | longest Sn–O (Å) |
| --- | --- | --- | --- | --- | --- | --- | --- | --- | --- |
| 0.00 | -0.012 | 0.00 | 12.631 | P1 | 4.770 | 1.438 | 1.454 | 2.553 | 2.270 |
| 3.00 | 1.133 | 1.41 | 12.871 | P1 | 4.791 | 1.440 | 1.456 | 2.585 | 2.271 |
| 6.09 | 1.759 | 4.96 | 13.149 | P1 | 4.786 | 1.442 | 1.457 | 2.599 | 2.269 |
| 9.29 | 1.950 | 9.55 | 13.448 | P1 | 4.767 | 1.442 | 1.458 | 2.581 | 2.262 |
| 12.61 | 1.746 | 14.20 | 13.745 | P1 | 4.764 | 1.441 | 1.458 | 2.535 | 2.255 |

In the relaxed steps the other five stresses stay within 0.012 GPa of the unstrained cell's. The first step's rise in stress over its strain is 38.2 GPa, where the elastic tensor, calculated separately, gives 46.4 for a very small one. The work of a step is the mean of stress times volume at its two ends, times its logarithmic strain, summed over the components. Up to step 3 that comes to 9.3 meV per atom, against a rise in energy of 9.6.

The highest stress is 1.95 GPa, at step 3, so the peak lies at a strain between 6.1 and 12.6%. If the curve bends downwards, no step rises by more than the one before it, so the peak is at most 2 × 1.759 − 1.133 = 2.38 GPa. The strength is then 1.95 to 2.38 GPa. At step 4 the bond that has stretched most in proportion, which need not be the longest, is Sn–F, from 2.26 Å at rest to 2.31.

### The pull along [1 0 0]

In Cartesian axes the pull is along (1.00, 0.00, 0.00). Each step adds a strain of 3% to the last cell. Step 5, where the stress falls, started without a guess.

Step 1:

```
point 1
DAV:  11    -0.254314571871E+03   -0.45073E-06   -0.89706E-07  2448   0.215E-02
   1 F= -.25431457E+03 E0= -.25431457E+03  d E =-.398713E-14
  in kB     -10.59483    -2.20988    -2.54009    -0.79163    -0.30284    -0.14075
  largest force 49.8 meV/Å
point 2
DAV:  16    -0.254319446995E+03    0.90629E-06   -0.27317E-06  2784   0.361E-02
   1 F= -.25431945E+03 E0= -.25431945E+03  d E =-.178494E-17
  in kB     -13.73968    -4.75095    -3.82878     0.15488    -0.06225     0.77241
  largest force 74.2 meV/Å
point 3
DAV:  15    -0.254323466985E+03    0.29710E-06   -0.99670E-07  2352   0.227E-02
   1 F= -.25432347E+03 E0= -.25432347E+03  d E =-.355927E-13
  in kB     -10.64962    -3.13663    -3.09911     0.04578     0.19552     0.05601
  largest force 20.2 meV/Å
point 4
DAV:  11    -0.254323598770E+03    0.23743E-06   -0.17968E-06  2376   0.361E-02
   1 F= -.25432360E+03 E0= -.25432360E+03  d E =-.198212E-32
  in kB     -10.98521    -3.54302    -3.47913    -0.01964     0.11517     0.10990
  largest force 6.1 meV/Å
```

The last point's cell, positions and forces are:

```
  volume of cell :      335.62
      direct lattice vectors                 reciprocal lattice vectors
     4.694342377  0.000624966 -0.040183407     0.212881179 -0.078865406 -0.017722482
     2.320401552  6.271873636 -0.037468915    -0.000034018  0.159445647 -0.001494224
     0.987934534  0.106960231 11.391023102     0.000750856  0.000246262  0.087720993

 POSITION                                       TOTAL-FORCE (eV/Angst)
 -----------------------------------------------------------------------------------
      3.36804      0.74018      6.70193         0.000663     -0.000638     -0.000005
      3.90149      2.55788     10.50022         0.000391      0.000232     -0.000718
      3.97060      3.81081      1.01696         0.000240     -0.000014      0.001283
      4.58398      5.62491      4.79751         0.001053     -0.000087     -0.000178
      5.29620      5.76872      6.05534        -0.000862     -0.000558     -0.000581
      3.61185      2.57222      0.37788        -0.001878     -0.003656     -0.000123
      4.80772      2.50056      9.41690        -0.001712     -0.001198     -0.000094
      2.46076      1.08479      7.77271        -0.001433      0.000150      0.002163
      5.56687      5.07295      8.79188        -0.002176     -0.000041      0.000414
      3.36928      4.41534      7.66426         0.000016     -0.001638      0.000137
      3.21116      1.32003     10.55109        -0.000770      0.000685      0.001849
      3.38393      1.81018      5.81820         0.000574      0.000741     -0.001266
      4.64770      0.61159      7.28109         0.001167     -0.002072     -0.001167
      3.00012      3.60701     10.28373         0.001065      0.001566      0.000993
      5.46842      5.61736      3.69475         0.000050     -0.000588      0.000401
      3.11626      4.13439      2.08218        -0.003577      0.001380      0.001932
      4.11389      1.81315      3.06846         0.000839      0.000880      0.000558
      1.73980      1.18687      2.00732         0.000712      0.000533      0.001150
      3.95177      4.36409      4.84317        -0.001626     -0.000280      0.001176
      4.01974      4.89308      0.13429         0.004183      0.002708     -0.003474
      5.29597      3.67137      1.57128         0.002864     -0.001617     -0.001128
      1.30562      0.36712      4.64411         0.000699      0.001950     -0.000293
      5.39563      3.76587      7.11497         0.000931      0.000121     -0.000406
      3.54844      5.91534      9.22041        -0.001656     -0.000419     -0.001584
      3.70494      0.54471      1.39216         0.000761      0.002509     -0.000125
      1.39233      2.63160      3.55563        -0.000519     -0.000651     -0.000914
 -----------------------------------------------------------------------------------
    total drift:                               -0.002430      0.003003     -0.005853
```

The levels, in eV, are:

```
on the mesh  k = 0.0000 0.0000 0.0000  highest filled 0.8199  lowest empty 5.8349
on the mesh  k = 0.5000 0.0000 0.5000  highest filled 0.6325  lowest empty 5.5750
```

The gap is 5.5750 − 0.8199 = 4.7551 eV.

Step 2:

```
point 1
DAV:  11    -0.254118827146E+03   -0.82683E-06   -0.83362E-07  2416   0.211E-02
   1 F= -.25411883E+03 E0= -.25411883E+03  d E =-.498427E-22
  in kB     -59.45622   -22.29744   -24.32273     1.73045    -3.47049    -1.11865
  largest force 871.3 meV/Å
point 2
DAV:  15    -0.254256750278E+03    0.11352E-05   -0.24286E-06  2632   0.215E-02
   1 F= -.25425675E+03 E0= -.25425675E+03  d E =-.809835E-13
  in kB     -13.00152    -2.91397    -2.08747    -0.48990     0.45230    -0.06450
  largest force 87.1 meV/Å
point 3
DAV:  11    -0.254258748055E+03    0.52599E-06   -0.39915E-06  3008   0.221E-02
   1 F= -.25425875E+03 E0= -.25425875E+03  d E =-.786581E-11
  in kB     -16.85451    -3.43057    -3.10294    -0.06499     0.06072     0.01947
  largest force 51.7 meV/Å
point 4
DAV:  11    -0.254259333181E+03   -0.35759E-06   -0.20500E-06  2480   0.217E-02
   1 F= -.25425933E+03 E0= -.25425933E+03  d E =-.122596E-27
  in kB     -16.50701    -3.54362    -3.43614     0.03047     0.06419     0.15489
  largest force 8.9 meV/Å
point 5
DAV:  13    -0.254259166267E+03    0.58815E-06   -0.73587E-07  2368   0.185E-02
   1 F= -.25425917E+03 E0= -.25425917E+03  d E =-.154941E-25
  in kB     -16.03589    -3.60094    -3.53501    -0.07240     0.06025     0.17909
  largest force 11.8 meV/Å
point 6
DAV:  11    -0.254259226633E+03    0.11407E-06   -0.14099E-06  2352   0.315E-02
   1 F= -.25425923E+03 E0= -.25425923E+03  d E =-.530195E-24
  in kB     -15.98368    -3.35189    -3.28872    -0.02105     0.11329     0.15297
  largest force 7.6 meV/Å
```

The last point's cell, positions and forces are:

```
  volume of cell :      343.29
      direct lattice vectors                 reciprocal lattice vectors
     4.835661990  0.004399383 -0.087738797     0.206581974 -0.079388220 -0.015827230
     2.395259920  6.246611516 -0.068858889    -0.000169218  0.160137384 -0.001296738
     0.905411046  0.092880038 11.351829978     0.001595655  0.000357780  0.087961329

 POSITION                                       TOTAL-FORCE (eV/Angst)
 -----------------------------------------------------------------------------------
      3.38064      0.73579      6.65682        -0.000875      0.000150     -0.000554
      3.93365      2.53306     10.41599         0.000613     -0.000494      0.000354
      4.04617      3.79645      0.98927        -0.000142     -0.000239     -0.000409
      4.69891      5.58836      4.71907         0.000450     -0.000228     -0.000217
      5.40663      5.73364      5.97685        -0.001234     -0.001108      0.000711
      3.71755      2.55702      0.33751         0.001964     -0.000232     -0.002035
      4.84999      2.49429      9.34183         0.002414      0.001171     -0.001203
      2.42938      1.06706      7.70408        -0.004180     -0.001294      0.001263
      5.64411      5.04931      8.72958        -0.003982     -0.000131      0.001118
      3.44857      4.42252      7.58360        -0.006017      0.000932     -0.001136
      3.25604      1.28516     10.45497         0.005496     -0.000665     -0.000743
      3.39351      1.80430      5.77169        -0.007592      0.000109      0.000178
      4.64592      0.62901      7.26036        -0.001889      0.002908     -0.000106
      3.02222      3.57162     10.19920        -0.000646     -0.002285     -0.000884
      5.58391      5.62152      3.61789         0.003374      0.000656     -0.000698
      3.16892      4.09450      2.03889        -0.002451     -0.002324      0.004181
      4.27900      1.77716      3.01309         0.004267     -0.001293     -0.000285
      1.81719      1.20839      1.97196         0.004522      0.001848     -0.001242
      4.10205      4.30916      4.74909         0.005143     -0.003496     -0.000843
      4.09187      4.88692      0.11206        -0.006023      0.003487      0.002225
      5.37636      3.68199      1.54985         0.001034      0.003110      0.001147
      1.31662      0.33066      4.60876        -0.000998     -0.004062     -0.001438
      5.44876      3.74077      7.05605        -0.000969     -0.001477      0.000138
      3.65771      5.90077      9.15552        -0.003138      0.000092     -0.001517
      3.75897      0.52896      1.35589         0.004723      0.000497      0.000816
      1.38541      2.60621      3.53198         0.006135      0.004369      0.001178
 -----------------------------------------------------------------------------------
    total drift:                                0.002860     -0.004086     -0.000035
```

The levels, in eV, are:

```
on the mesh  k = 0.0000 0.0000 0.0000  highest filled 0.6060  lowest empty 5.6929
on the mesh  k = 0.5000 0.0000 0.5000  highest filled 0.4348  lowest empty 5.3668
```

The gap is 5.3668 − 0.6060 = 4.7608 eV.

Step 3:

```
point 1
DAV:  12    -0.254024374186E+03   -0.12072E-06   -0.71054E-07  2352   0.190E-02
   1 F= -.25402437E+03 E0= -.25402437E+03  d E =-.126521E-21
  in kB     -61.98439   -21.33542   -23.59380     2.01839    -3.01499    -0.89711
  largest force 894.0 meV/Å
point 2
DAV:  17    -0.254162180167E+03   -0.32847E-07   -0.18338E-06  2560   0.218E-02
   1 F= -.25416218E+03 E0= -.25416218E+03  d E =-.535994E-12
  in kB     -16.42845    -2.97576    -2.32607    -0.64127     0.51631    -0.14510
  largest force 70.0 meV/Å
point 3
DAV:  13    -0.254163724985E+03    0.12375E-05   -0.14454E-06  2448   0.305E-02
   1 F= -.25416372E+03 E0= -.25416372E+03  d E =-.492949E-31
  in kB     -20.37177    -3.47344    -3.10977     0.08648     0.12968     0.05680
  largest force 41.7 meV/Å
point 4
DAV:  10    -0.254164028994E+03    0.29454E-06   -0.24530E-06  2464   0.282E-02
   1 F= -.25416403E+03 E0= -.25416403E+03  d E =-.327133E-29
  in kB     -19.95071    -3.37540    -3.13776    -0.02829     0.14034     0.09274
  largest force 19.6 meV/Å
point 5
DAV:  13    -0.254163907817E+03    0.21059E-06   -0.10912E-06  2448   0.202E-02
   1 F= -.25416391E+03 E0= -.25416391E+03  d E =-.964475E-27
  in kB     -19.44552    -3.39144    -3.31809    -0.10155     0.19321     0.14608
  largest force 24.1 meV/Å
point 6
DAV:   9    -0.254164131561E+03    0.75146E-06   -0.16531E-06  2424   0.290E-02
   1 F= -.25416413E+03 E0= -.25416413E+03  d E =-.799650E-27
  in kB     -19.62392    -3.34373    -3.23081    -0.05470     0.09611     0.16304
  largest force 8.9 meV/Å
point 7
DAV:  15    -0.254163228903E+03   -0.42405E-06   -0.54104E-06  3256   0.202E-02
   1 F= -.25416323E+03 E0= -.25416323E+03  d E =-.953122E-28
  in kB     -20.08002    -3.57716    -3.22114     0.12947    -0.07406     0.00706
  largest force 53.4 meV/Å
point 8
DAV:  12    -0.254164247242E+03   -0.72241E-06   -0.54500E-06  2896   0.295E-02
   1 F= -.25416425E+03 E0= -.25416425E+03  d E =-.125215E-25
  in kB     -19.77903    -3.37515    -3.24173     0.01674     0.12168     0.07465
  largest force 8.1 meV/Å
```

The last point's cell, positions and forces are:

```
  volume of cell :      351.26
      direct lattice vectors                 reciprocal lattice vectors
     4.981428227  0.009181862 -0.122846643     0.200536376 -0.079930106 -0.014459854
     2.473629912  6.221981526 -0.087889028    -0.000327477  0.160832924 -0.001258142
     0.852229557  0.090288246 11.320050861     0.002173704  0.000381297  0.088172137

 POSITION                                       TOTAL-FORCE (eV/Angst)
 -----------------------------------------------------------------------------------
      3.41645      0.73753      6.62152         0.001056     -0.000428     -0.000079
      3.98714      2.52828     10.35498         0.000697     -0.001602      0.001930
      4.13969      3.78241      0.97178        -0.000173     -0.000368     -0.000226
      4.83146      5.55832      4.66448         0.001230     -0.001264     -0.000902
      5.53651      5.70640      5.92142         0.002245      0.000663      0.002695
      3.82326      2.54526      0.30921         0.000468     -0.000703     -0.001773
      4.90680      2.49658      9.28499         0.004429     -0.000380     -0.002099
      2.42933      1.06246      7.64663        -0.001063      0.000020      0.000538
      5.73823      5.03349      8.69045        -0.005935      0.001688      0.000077
      3.54934      4.43655      7.52426         0.002928     -0.001630     -0.001391
      3.30675      1.28082     10.38615        -0.001666     -0.001770     -0.001782
      3.43316      1.80310      5.73361         0.000280      0.000559     -0.000054
      4.66695      0.64118      7.24823         0.000054     -0.000140     -0.000922
      3.07701      3.56845     10.14119        -0.002635      0.001062     -0.000655
      5.71454      5.61664      3.56380         0.002285      0.000257     -0.001912
      3.25391      4.06209      2.01507        -0.004335      0.002069      0.004235
      4.45160      1.73101      2.96400         0.003789      0.002530      0.002504
      1.90286      1.22650      1.94696         0.001322     -0.002553     -0.001217
      4.25543      4.26948      4.68724        -0.000372     -0.002040      0.000539
      4.18315      4.88017      0.10026        -0.000276      0.002072     -0.001566
      5.47636      3.67727      1.52846         0.001583     -0.000619     -0.000908
      1.35244      0.31009      4.58042        -0.001122     -0.001442      0.001677
      5.52909      3.72458      7.01642        -0.002216      0.004466      0.003262
      3.77582      5.89675      9.10756         0.004673     -0.003570     -0.005567
      3.82500      0.51544      1.32264        -0.003503      0.003234      0.005735
      1.38736      2.57887      3.51174        -0.003744     -0.000112     -0.002140
 -----------------------------------------------------------------------------------
    total drift:                                0.004747     -0.006065     -0.002851
```

The levels, in eV, are:

```
on the mesh  k = 0.0000 0.0000 0.0000  highest filled 0.4023  lowest empty 5.5181
on the mesh  k = 0.5000 0.3333 0.5000  highest filled 0.3069  lowest empty 5.1635
```

The gap is 5.1635 − 0.4023 = 4.7612 eV.

Step 4:

```
point 1
DAV:  11    -0.253904668179E+03   -0.75043E-06   -0.82715E-07  2448   0.202E-02
   1 F= -.25390467E+03 E0= -.25390467E+03  d E =-.587156E-23
  in kB     -63.44480   -20.79896   -23.14331     2.22081    -2.75883    -0.87526
  largest force 914.2 meV/Å
point 2
DAV:  17    -0.254046080514E+03    0.48131E-06   -0.12439E-06  2424   0.177E-02
   1 F= -.25404608E+03 E0= -.25404608E+03  d E =-.911670E-30
  in kB     -17.73044    -2.61320    -2.53185    -0.73215     0.38718     0.00342
  largest force 71.1 meV/Å
point 3
DAV:  13    -0.254047360033E+03   -0.78065E-06   -0.81368E-06  3624   0.184E-02
   1 F= -.25404736E+03 E0= -.25404736E+03  d E =-.731885E-30
  in kB     -21.61983    -3.33026    -3.17925     0.11530     0.09647     0.16444
  largest force 18.7 meV/Å
point 4
DAV:  10    -0.254047628319E+03   -0.11872E-05   -0.80146E-06  3456   0.280E-02
   1 F= -.25404763E+03 E0= -.25404763E+03  d E =-.127494E-27
  in kB     -21.28017    -3.30089    -3.22919    -0.00806     0.05205     0.17058
  largest force 5.6 meV/Å
```

The last point's cell, positions and forces are:

```
  volume of cell :      359.59
      direct lattice vectors                 reciprocal lattice vectors
     5.132013000  0.017327000 -0.166109271     0.194713922 -0.080647118 -0.012780698
     2.558640324  6.194343146 -0.105865083    -0.000589655  0.161658024 -0.001354931
     0.782245771  0.097578754 11.301784364     0.002856307  0.000328949  0.088281066

 POSITION                                       TOTAL-FORCE (eV/Angst)
 -----------------------------------------------------------------------------------
      3.44463      0.74581      6.59071        -0.001637     -0.000587      0.001933
      4.03302      2.53296     10.30309        -0.000268     -0.001441     -0.000248
      4.23543      3.77471      0.95326         0.002734     -0.001651      0.000414
      4.96664      5.53054      4.61433        -0.000631      0.001241      0.000364
      5.66089      5.68169      5.87484        -0.000520      0.000736     -0.001560
      3.92079      2.53902      0.28536        -0.000217      0.000045     -0.001563
      4.96830      2.50441      9.24821        -0.002326      0.001009      0.003764
      2.43154      1.06949      7.59687         0.002858     -0.003201     -0.000792
      5.82508      5.01883      8.65584        -0.000873     -0.000328      0.000269
      3.64555      4.45089      7.46632         0.002996     -0.001440      0.000380
      3.34956      1.28622     10.32383         0.001259      0.000655     -0.000579
      3.46408      1.80542      5.69569         0.004782     -0.000507     -0.000952
      4.68264      0.65774      7.23519        -0.003018      0.000532     -0.000115
      3.12582      3.57383     10.07690         0.001339     -0.001198     -0.000470
      5.85292      5.61693      3.51930        -0.004116      0.000340      0.002479
      3.35208      4.04542      1.99576         0.002234      0.000764      0.000379
      4.62046      1.69104      2.91350         0.001577      0.000029      0.001139
      1.97992      1.24717      1.92613         0.002681     -0.001242     -0.001101
      4.41147      4.23243      4.62616         0.000109      0.001975     -0.000904
      4.27540      4.87633      0.08222         0.000033      0.000009      0.001093
      5.58071      3.67363      1.49877        -0.005443      0.000443     -0.001269
      1.38310      0.29329      4.55052         0.003223     -0.003046     -0.001541
      5.60528      3.70946      6.97974        -0.003211      0.002998      0.001752
      3.88760      5.89401      9.06435        -0.001946      0.000917     -0.001745
      3.88509      0.50860      1.29258        -0.001868      0.001808      0.000141
      1.38470      2.55027      3.49797         0.000249      0.001142     -0.001268
 -----------------------------------------------------------------------------------
    total drift:                               -0.001788     -0.006485     -0.011980
```

The levels, in eV, are:

```
on the mesh  k = 0.0000 0.0000 0.0000  highest filled 0.2033  lowest empty 5.3268
on the mesh  k = 0.5000 0.3333 0.5000  highest filled 0.1098  lowest empty 4.9631
```

The gap is 4.9631 − 0.2033 = 4.7598 eV.

Step 5:

```
point 1
DAV:  11    -0.253776855819E+03   -0.91551E-06   -0.88015E-07  2520   0.214E-02
   1 F= -.25377686E+03 E0= -.25377686E+03  d E =-.629922E-14
  in kB     -63.13706   -20.15733   -22.66519     2.36607    -2.66647    -0.63997
  largest force 935.2 meV/Å
point 2
DAV:  16    -0.253920624585E+03   -0.11111E-05   -0.13017E-06  2376   0.220E-02
   1 F= -.25392062E+03 E0= -.25392062E+03  d E =-.782575E-21
  in kB     -17.81311    -2.66389    -2.32058    -0.51379     0.44320     0.11345
  largest force 67.2 meV/Å
point 3
DAV:  10    -0.253921976210E+03   -0.90042E-06   -0.21876E-06  2448   0.361E-02
   1 F= -.25392198E+03 E0= -.25392198E+03  d E =-.217232E-20
  in kB     -21.22592    -3.27722    -3.07731     0.04795     0.13075     0.07599
  largest force 18.9 meV/Å
point 4
DAV:   9    -0.253921972567E+03    0.10539E-05   -0.26797E-06  2672   0.249E-02
   1 F= -.25392197E+03 E0= -.25392197E+03  d E =-.188432E-19
  in kB     -21.03708    -3.10879    -3.12963    -0.04448     0.09823     0.18461
  largest force 7.3 meV/Å
point 5
DAV:  15    -0.253860664324E+03    0.72487E-06   -0.93487E-06  3632   0.465E-02
   1 F= -.25386066E+03 E0= -.25386066E+03  d E =-.421664E-27
  in kB     -19.78099    -2.45881    -5.82584    -0.80066    -0.08912     1.87812
  largest force 361.5 meV/Å
point 6
DAV:  14    -0.253921655370E+03   -0.12640E-05   -0.52867E-06  3376   0.341E-02
   1 F= -.25392166E+03 E0= -.25392166E+03  d E =-.510654E-19
  in kB     -20.91227    -3.23898    -3.26641    -0.08863     0.04607     0.26117
  largest force 18.6 meV/Å
point 7
DAV:  10    -0.253921948283E+03   -0.12100E-05   -0.73976E-06  3496   0.360E-02
   1 F= -.25392195E+03 E0= -.25392195E+03  d E =-.102984E-18
  in kB     -21.02860    -3.25370    -3.19408    -0.03276     0.10200     0.18866
  largest force 5.9 meV/Å
```

The last point's cell, positions and forces are:

```
  volume of cell :      367.90
      direct lattice vectors                 reciprocal lattice vectors
     5.287372692  0.028662291 -0.206535409     0.189131680 -0.081521760 -0.011266461
     2.649825021  6.164289459 -0.120523357    -0.000940318  0.162599437 -0.001507441
     0.719165891  0.108786343 11.285584831     0.003451222  0.000244551  0.088386327

 POSITION                                       TOTAL-FORCE (eV/Angst)
 -----------------------------------------------------------------------------------
      3.48482      0.75501      6.56022        -0.003665      0.000372      0.001172
      4.07824      2.54722     10.25974        -0.000381      0.000863     -0.000862
      4.34158      3.76971      0.93474         0.000128     -0.001097     -0.001943
      5.11370      5.50066      4.57045         0.000231      0.002558      0.000005
      5.79612      5.65541      5.83519        -0.002940      0.000173     -0.002913
      4.01844      2.53631      0.26391        -0.000524     -0.000364      0.000799
      5.02321      2.51323      9.21544        -0.001334      0.000904      0.001819
      2.45615      1.08251      7.55289         0.002286      0.000252      0.000915
      5.92477      5.00646      8.63101         0.003457     -0.000713      0.000175
      3.75747      4.46518      7.41714        -0.004818      0.001800      0.001088
      3.38369      1.30622     10.27514         0.001840     -0.001286     -0.000002
      3.50704      1.80663      5.65615         0.003271      0.001078     -0.001676
      4.71321      0.66987      7.21623         0.001599      0.000442      0.001409
      3.17998      3.59471     10.02397         0.002469     -0.002060      0.000215
      6.00272      5.61296      3.48157        -0.003523      0.000084      0.003083
      3.46774      4.03882      1.98002         0.001313      0.001595      0.000130
      4.79545      1.64677      2.86187        -0.003712     -0.002860     -0.000546
      2.06134      1.27014      1.90968        -0.001427      0.000458      0.000368
      4.57848      4.19425      4.57232        -0.001189      0.002407      0.000729
      4.38105      4.87331      0.06179         0.001019     -0.000131      0.000219
      5.69386      3.66421      1.46566         0.000404     -0.000366     -0.001016
      1.42099      0.27726      4.52155         0.002389     -0.002310     -0.000193
      5.69845      3.69629      6.95303         0.001405     -0.003423     -0.000932
      4.00696      5.89789      9.02442        -0.005475     -0.000578     -0.000891
      3.94984      0.50577      1.26295         0.001466      0.000939     -0.002058
      1.38164      2.52047      3.48614         0.005711      0.001264      0.000906
 -----------------------------------------------------------------------------------
    total drift:                               -0.022065     -0.007747     -0.019022
```

The levels, in eV, are:

```
on the mesh  k = 0.0000 0.0000 0.0000  highest filled 0.0196  lowest empty 5.1323
on the mesh  k = 0.5000 0.3333 0.5000  highest filled -0.0782  lowest empty 4.7799
```

The gap is 4.7799 − 0.0196 = 4.7603 eV.

Step 6:

```
point 1
DAV:  10    -0.253649023481E+03   -0.97229E-06   -0.26132E-06  3032   0.252E-02
   1 F= -.25364902E+03 E0= -.25364902E+03  d E =-.531841E-21
  in kB     -61.46355   -19.57053   -22.17449     2.44849    -2.55324    -0.59194
  largest force 953.8 meV/Å
point 2
DAV:  17    -0.253792808184E+03   -0.88770E-06   -0.73195E-07  2352   0.187E-02
   1 F= -.25379281E+03 E0= -.25379281E+03  d E =-.267549E-20
  in kB     -16.76544    -2.45970    -2.35895    -0.59773     0.62326    -0.01659
  largest force 70.3 meV/Å
point 3
DAV:  12    -0.253794755165E+03   -0.12909E-05   -0.40080E-06  2856   0.420E-02
   1 F= -.25379476E+03 E0= -.25379476E+03  d E =-.101021E-21
  in kB     -19.72267    -3.24118    -2.84354     0.04624     0.16270     0.13220
  largest force 24.4 meV/Å
point 4
DAV:  14    -0.253795367370E+03    0.63769E-06   -0.20216E-06  2600   0.288E-02
   1 F= -.25379537E+03 E0= -.25379537E+03  d E =-.185857E-17
  in kB     -20.17760    -3.30598    -3.31914     0.07082     0.09627     0.19153
  largest force 19.3 meV/Å
point 5
DAV:  19    -0.253794980892E+03   -0.64625E-06   -0.37122E-07  2016   0.101E-02
   1 F= -.25379498E+03 E0= -.25379498E+03  d E =-.324247E-13
  in kB     -19.74891    -3.03103    -3.22226    -0.06855     0.07570     0.21148
  largest force 10.5 meV/Å
point 6
DAV:  14    -0.253795517565E+03    0.11249E-05   -0.12960E-06  2400   0.221E-02
   1 F= -.25379552E+03 E0= -.25379552E+03  d E =-.451742E-12
  in kB     -19.62496    -3.18090    -3.15840    -0.02297     0.11205     0.19254
  largest force 4.5 meV/Å
```

The last point's cell, positions and forces are:

```
  volume of cell :      376.30
      direct lattice vectors                 reciprocal lattice vectors
     5.447914076  0.036171292 -0.253254232     0.183660828 -0.082255804 -0.009503846
     2.739626821  6.132048404 -0.129888724    -0.001173950  0.163562040 -0.001892680
     0.643533185  0.135005076 11.267742098     0.004114436  0.000036674  0.088513498

 POSITION                                       TOTAL-FORCE (eV/Angst)
 -----------------------------------------------------------------------------------
      3.52724      0.76605      6.52073        -0.002671      0.000952      0.000290
      4.09091      2.58677     10.21985         0.000102     -0.000190     -0.000242
      4.46437      3.76418      0.91202        -0.003989      0.000222     -0.000840
      5.25729      5.46332      4.52979        -0.000357      0.001198     -0.000740
      5.93044      5.62681      5.79683        -0.000680      0.001264     -0.001000
      4.10779      2.53730      0.24168        -0.001108     -0.000656     -0.001087
      5.03489      2.52954      9.17813         0.001230     -0.000459      0.000586
      2.48648      1.10662      7.49700         0.000473     -0.000002      0.000836
      6.01067      5.00386      8.61004         0.000333     -0.001291     -0.000569
      3.85699      4.49290      7.36681        -0.001515      0.001137      0.000086
      3.36626      1.36249     10.23829         0.002748      0.000046     -0.001189
      3.55858      1.80415      5.60147        -0.001890     -0.000323     -0.000246
      4.74518      0.68295      7.19071         0.000968      0.000995     -0.000389
      3.21637      3.65399      9.97907         0.002873     -0.001813     -0.000735
      6.14594      5.58807      3.44412        -0.000717      0.000701     -0.000120
      3.61916      4.04106      1.97250        -0.003968     -0.000504      0.002038
      4.97328      1.59279      2.80161         0.001056     -0.001201     -0.000238
      2.14748      1.29516      1.90044         0.000152      0.000879      0.000662
      4.73237      4.15350      4.53406         0.000942      0.000968     -0.001612
      4.50251      4.86988      0.03772        -0.000283     -0.000116      0.002065
      5.82777      3.63551      1.41039         0.003467      0.000948      0.001725
      1.46218      0.26168      4.48701         0.000322     -0.000893      0.000054
      5.78109      3.68721      6.93346         0.002365     -0.001186     -0.000486
      4.11240      5.92018      8.97994         0.000031     -0.000385      0.001092
      4.01456      0.50587      1.22704         0.000353     -0.000088     -0.000156
      1.37847      2.48500      3.47855        -0.000240     -0.000205      0.000215
 -----------------------------------------------------------------------------------
    total drift:                               -0.015165     -0.013755      0.005065
```

The levels, in eV, are:

```
on the mesh  k = 0.0000 0.0000 0.0000  highest filled -0.1507  lowest empty 4.9414
on the mesh  k = 0.5000 0.3333 0.5000  highest filled -0.2561  lowest empty 4.6149
```

The gap is 4.6149 − (-0.1507) = 4.7656 eV.

The table follows the longest of each kind of bond that the unstrained crystal has, which are the contacts within 1.2 times an atom's nearest distance and under 1 Å longer than the sum of the covalent radii, or else under 1.1 times that sum, counting only a cation's distances to anions. Together, the steps are:

| strain (%) | stress (GPa) | energy (meV/atom) | volume (Å³/atom) | space group | gap on the mesh (eV) | longest B–F (Å) | longest B–O (Å) | longest Sn–F (Å) | longest Sn–O (Å) |
| --- | --- | --- | --- | --- | --- | --- | --- | --- | --- |
| 0.00 | 0.021 | 0.00 | 12.631 | P1 | 4.770 | 1.438 | 1.454 | 2.553 | 2.270 |
| 3.00 | 0.731 | 0.93 | 12.908 | P1 | 4.755 | 1.445 | 1.453 | 2.600 | 2.269 |
| 6.10 | 1.239 | 3.41 | 13.203 | P1 | 4.761 | 1.453 | 1.453 | 2.630 | 2.270 |
| 9.29 | 1.627 | 7.06 | 13.510 | P1 | 4.761 | 1.460 | 1.452 | 2.642 | 2.269 |
| 12.60 | 1.785 | 11.55 | 13.830 | P1 | 4.760 | 1.464 | 1.452 | 2.679 | 2.267 |
| 16.00 | 1.768 | 16.38 | 14.150 | P1 | 4.760 | 1.467 | 1.452 | 2.742 | 2.264 |
| 19.52 | 1.635 | 21.24 | 14.473 | P1 | 4.766 | 1.467 | 1.451 | 2.796 | 2.260 |

In the relaxed steps the other five stresses stay within 0.014 GPa of the unstrained cell's. The first step's rise in stress over its strain is 23.7 GPa, where the elastic tensor, calculated separately, gives 26.8 for a very small one. The work of a step is the mean of stress times volume at its two ends, times its logarithmic strain, summed over the components. Up to step 4 that comes to 11.2 meV per atom, against a rise in energy of 11.5.

The highest stress is 1.78 GPa, at step 4, so the peak lies at a strain between 9.3 and 16.0%. If the curve bends downwards, no step rises by more than the one before it, so the peak is at most 2 × 1.627 − 1.239 = 2.01 GPa. The strength is then 1.78 to 2.01 GPa. At step 5 the bond that has stretched most in proportion, which need not be the longest, is Sn–F, from 2.47 Å at rest to 2.74.

### The shear on (0 0 −1) along [1 0 0]

In Cartesian axes the plane's normal is (0.00, 0.00, -1.00), and the side that it faces slides along (1.00, 0.00, 0.00). Each step adds a strain of 4% to the last cell. Step 5, where the stress falls, started without a guess.

Step 1:

```
point 1
DAV:  11    -0.254312116982E+03   -0.11508E-05   -0.67639E-07  2544   0.178E-02
   1 F= -.25431212E+03 E0= -.25431212E+03  d E =-.192381E-18
  in kB      -2.77814    -1.62618    -4.45472    -0.57253    -0.71955     2.00527
  largest force 114.7 meV/Å
point 2
DAV:  20    -0.254318537477E+03   -0.79189E-06   -0.12329E-06  2376   0.249E-02
   1 F= -.25431854E+03 E0= -.25431854E+03  d E =-.331026E-22
  in kB      -6.21873    -4.69978    -5.60812     0.63557    -0.03176     5.44193
  largest force 130.6 meV/Å
point 3
DAV:  20    -0.254325013304E+03   -0.19815E-06   -0.12133E-06  2496   0.153E-02
   1 F= -.25432501E+03 E0= -.25432501E+03  d E =-.280256E-15
  in kB      -3.30692    -2.81317    -3.80892    -0.31647    -0.74921     3.38874
  largest force 33.1 meV/Å
point 4
DAV:  16    -0.254330587600E+03   -0.18908E-06   -0.10309E-06  2352   0.207E-02
   1 F= -.25433059E+03 E0= -.25433059E+03  d E =-.333550E-12
  in kB      -4.20471    -3.87403    -3.74718    -0.03391    -0.06055     4.04748
  largest force 27.1 meV/Å
point 5
DAV:  12    -0.254330741062E+03   -0.60415E-06   -0.55705E-06  3288   0.206E-02
   1 F= -.25433074E+03 E0= -.25433074E+03  d E =-.387008E-12
  in kB      -3.94155    -3.60107    -3.44291    -0.04869     0.09596     3.91897
  largest force 7.5 meV/Å
```

The last point's cell, positions and forces are:

```
  volume of cell :      331.50
      direct lattice vectors                 reciprocal lattice vectors
     4.599764998  0.003730324  0.004269242     0.217476192 -0.078686936 -0.010739472
     2.278297556  6.297212054 -0.003058127    -0.000127155  0.158845565 -0.001795106
     0.612344790  0.129869696 11.448547944    -0.000081132  0.000071774  0.087350847

 POSITION                                       TOTAL-FORCE (eV/Angst)
 -----------------------------------------------------------------------------------
      3.09321      0.75561      6.76862        -0.000125     -0.000640     -0.000504
      3.47978      2.58629     10.58871         0.001349     -0.001788      0.001873
      3.88055      3.83627      1.06040        -0.000975     -0.001040      0.000746
      4.32547      5.65600      4.87246        -0.000943      0.001148     -0.000624
      4.98156      5.80625      6.16103        -0.002061     -0.000535     -0.001159
      3.51190      2.59255      0.43588        -0.000453     -0.002814     -0.000222
      4.42189      2.52055      9.54009        -0.000066     -0.001003     -0.000422
      2.21446      1.10996      7.84518        -0.001710      0.000966      0.000496
      5.20636      5.10770      8.88742        -0.000743      0.001113     -0.001027
      3.02745      4.43549      7.73354         0.001383     -0.000272      0.000517
      2.79268      1.34434     10.63296        -0.001613     -0.000131     -0.001047
      3.11193      1.81984      5.87374        -0.000104     -0.000296     -0.000384
      4.38392      0.62704      7.33339        -0.000036     -0.000172     -0.000757
      2.58257      3.62857     10.33003        -0.002489      0.002987     -0.000474
      5.25198      5.63511      3.80810        -0.001640      0.000935      0.003153
      3.03420      4.18850      2.12173        -0.005109      0.000551      0.003303
      3.90795      1.85990      3.13425        -0.001532      0.001582     -0.001670
      1.60768      1.19591      2.03475        -0.000466      0.000826      0.000903
      3.68196      4.39945      4.90763         0.004239      0.003130      0.001164
      3.94049      4.90460      0.15972         0.004948      0.002909     -0.004827
      5.19744      3.68950      1.62076         0.002362     -0.002541      0.002161
      1.10612      0.37899      4.63950         0.003248     -0.005247      0.001187
      5.07710      3.79903      7.20573        -0.000650     -0.000624     -0.000373
      3.15744      5.94208      9.30202         0.000232     -0.001415      0.000032
      3.60234      0.56924      1.44934         0.000892     -0.000329      0.002054
      1.32093      2.65454      3.59607         0.002063      0.002703     -0.004100
 -----------------------------------------------------------------------------------
    total drift:                                0.005721     -0.000121     -0.003687
```

The levels, in eV, are:

```
on the mesh  k = 0.0000 0.0000 0.0000  highest filled 0.9177  lowest empty 5.9333
on the mesh  k = 0.5000 0.0000 0.5000  highest filled 0.7278  lowest empty 5.7155
```

The gap is 5.7155 − 0.9177 = 4.7978 eV.

Step 2:

```
point 1
DAV:  11    -0.254264637944E+03   -0.61185E-06   -0.10446E-06  2520   0.219E-02
   1 F= -.25426464E+03 E0= -.25426464E+03  d E =-.684941E-13
  in kB      -2.54369    -1.83871    -3.44459    -0.22810    -0.66662     5.73140
  largest force 104.7 meV/Å
point 2
DAV:  18    -0.254278407267E+03   -0.36449E-06   -0.39418E-06  2992   0.181E-02
   1 F= -.25427841E+03 E0= -.25427841E+03  d E =-.868554E-17
  in kB      -5.58821    -4.61720    -5.32264     0.13614    -0.41052     8.33928
  largest force 118.9 meV/Å
point 3
DAV:  14    -0.254281779598E+03   -0.39324E-06   -0.51677E-06  3272   0.237E-02
   1 F= -.25428178E+03 E0= -.25428178E+03  d E =-.804700E-18
  in kB      -3.80508    -3.42402    -3.04258     0.06289     0.09018     7.68491
  largest force 30.3 meV/Å
point 4
DAV:  12    -0.254282232929E+03    0.12184E-05   -0.37302E-06  3056   0.283E-02
   1 F= -.25428223E+03 E0= -.25428223E+03  d E =-.440115E-17
  in kB      -3.71323    -3.49113    -3.33022    -0.10644     0.11111     7.44293
  largest force 18.8 meV/Å
point 5
DAV:  12    -0.254282396426E+03   -0.23256E-06   -0.10431E-06  2472   0.138E-02
   1 F= -.25428240E+03 E0= -.25428240E+03  d E =-.219525E-15
  in kB      -3.85868    -3.39067    -3.40520    -0.05804     0.06175     7.57800
  largest force 9.8 meV/Å
```

The last point's cell, positions and forces are:

```
  volume of cell :      335.63
      direct lattice vectors                 reciprocal lattice vectors
     4.646288905  0.006194392  0.004260838     0.215332575 -0.078862624 -0.002076590
     2.305055105  6.294068031 -0.006389469    -0.000210349  0.158955056 -0.001710354
     0.156056470  0.123756993 11.482400458    -0.000080022  0.000117716  0.087089622

 POSITION                                       TOTAL-FORCE (eV/Angst)
 -----------------------------------------------------------------------------------
      2.82766      0.75688      6.80411        -0.001159     -0.000068     -0.000606
      3.09398      2.56871     10.60433         0.001874      0.000916      0.000289
      3.86033      3.84004      1.07062        -0.000617     -0.000734      0.002770
      4.18702      5.63775      4.87231         0.000877     -0.002290      0.000442
      4.77526      5.79643      6.19206         0.004537     -0.000585     -0.000281
      3.52219      2.58852      0.44548        -0.007629     -0.000590     -0.006069
      4.07724      2.51615      9.59758        -0.004804      0.000602      0.005222
      1.91950      1.10403      7.85480        -0.002149     -0.001167      0.001140
      4.92219      5.11081      8.92620        -0.001000      0.000688     -0.000347
      2.75932      4.45061      7.73104         0.000699      0.001702      0.000972
      2.42557      1.31039     10.63050         0.000824      0.002910      0.000966
      2.85405      1.81594      5.90020        -0.000133      0.000621     -0.001047
      4.11078      0.65577      7.39085         0.000624     -0.001118      0.001167
      2.19034      3.59164     10.30816         0.006393     -0.004753      0.000247
      5.15877      5.64510      3.85295        -0.001348      0.002073     -0.002082
      2.98345      4.19491      2.09883         0.002217     -0.000605     -0.001421
      3.86024      1.87097      3.14919         0.000129     -0.000452     -0.001408
      1.54970      1.21977      2.02877         0.000303     -0.000247      0.001271
      3.57269      4.36403      4.88071         0.003354      0.003304     -0.001507
      3.94364      4.90044      0.15679         0.000256     -0.000381      0.001132
      5.16737      3.71446      1.66248        -0.002254     -0.001249     -0.000482
      0.92891      0.34210      4.60500        -0.000356     -0.000723      0.002378
      4.80736      3.79775      7.24879        -0.001485     -0.001780     -0.001204
      2.87653      5.94284      9.32365        -0.002257      0.002276     -0.000469
      3.54476      0.57372      1.47237         0.002288      0.000347     -0.002816
      1.21932      2.64780      3.61311         0.000815      0.001302      0.001743
 -----------------------------------------------------------------------------------
    total drift:                                0.001535      0.004847     -0.000059
```

The levels, in eV, are:

```
on the mesh  k = 0.0000 0.0000 0.0000  highest filled 0.7739  lowest empty 5.8874
on the mesh  k = 0.5000 0.3333 0.5000  highest filled 0.6827  lowest empty 5.6013
```

The gap is 5.6013 − 0.7739 = 4.8274 eV.

Step 3:

```
point 1
DAV:  11    -0.254095676276E+03    0.12352E-05   -0.19454E-06  2584   0.255E-02
   1 F= -.25409568E+03 E0= -.25409568E+03  d E =-.791640E-15
  in kB      -3.25069     1.65277    -2.06640     3.25319    -0.86673    36.86455
  largest force 781.8 meV/Å
point 2
DAV:  14    -0.254196377538E+03   -0.66456E-06   -0.39170E-06  3408   0.205E-02
   1 F= -.25419638E+03 E0= -.25419638E+03  d E =-.358661E-12
  in kB      -2.76796    -3.37089    -3.07496     0.17411    -0.21975     9.22147
  largest force 86.8 meV/Å
point 3
DAV:  17    -0.254196451745E+03   -0.54788E-06   -0.23627E-06  2648   0.177E-02
   1 F= -.25419645E+03 E0= -.25419645E+03  d E =-.244598E-21
  in kB      -2.00696    -3.12448    -2.86251    -0.83866     0.55487     9.03734
  largest force 150.0 meV/Å
point 4
DAV:  15    -0.254203410444E+03   -0.31437E-06   -0.16177E-06  2480   0.154E-02
   1 F= -.25420341E+03 E0= -.25420341E+03  d E =-.203704E-13
  in kB      -3.59521    -3.20844    -2.77854    -0.11823     0.20619    11.39530
  largest force 43.4 meV/Å
point 5
DAV:  15    -0.254203739570E+03    0.98935E-06   -0.18483E-06  2416   0.272E-02
   1 F= -.25420374E+03 E0= -.25420374E+03  d E =-.325808E-13
  in kB      -3.96882    -3.68490    -3.81634     0.07537    -0.11151    10.95650
  largest force 23.0 meV/Å
point 6
DAV:  11    -0.254203894880E+03   -0.37108E-06   -0.18815E-06  2416   0.229E-02
   1 F= -.25420389E+03 E0= -.25420389E+03  d E =-.285383E-12
  in kB      -3.75263    -3.42141    -3.31325    -0.01639     0.07088    10.69689
  largest force 7.7 meV/Å
point 7
DAV:  14    -0.254203105931E+03    0.95969E-06   -0.64281E-06  3408   0.348E-02
   1 F= -.25420311E+03 E0= -.25420311E+03  d E =-.792087E-11
  in kB      -3.85460    -3.39044    -3.03502    -0.13674     0.27800    10.73725
  largest force 20.2 meV/Å
point 8
DAV:  13    -0.254203868084E+03    0.23763E-06   -0.64419E-07  2352   0.175E-02
   1 F= -.25420387E+03 E0= -.25420387E+03  d E =-.605051E-11
  in kB      -3.82119    -3.44665    -3.33704    -0.05547     0.08544    10.79665
  largest force 6.7 meV/Å
```

The last point's cell, positions and forces are:

```
  volume of cell :      340.70
      direct lattice vectors                 reciprocal lattice vectors
     4.692935434  0.004921093  0.004302491     0.213162974 -0.078839253  0.006485276
     2.326856956  6.290644159 -0.007719097    -0.000165217  0.159025284 -0.001679331
    -0.306261519  0.121594762 11.544621626    -0.000079553  0.000135711  0.086616882

 POSITION                                       TOTAL-FORCE (eV/Angst)
 -----------------------------------------------------------------------------------
      2.55119      0.75566      6.85794         0.001120     -0.001160     -0.001697
      2.70951      2.55343     10.64868         0.000387      0.000736      0.001980
      3.83497      3.84472      1.08368         0.000439     -0.000971     -0.000477
      4.04572      5.61926      4.88644        -0.000165      0.000456      0.002015
      4.55706      5.78603      6.23802        -0.000309      0.000091     -0.000348
      3.52407      2.58669      0.45807         0.000035      0.000505      0.000701
      3.74011      2.50774      9.69616         0.002696      0.000443     -0.001213
      1.61163      1.09166      7.87946        -0.002623      0.002726      0.000285
      4.62175      5.11026      8.98590        -0.000143      0.001983      0.000315
      2.47855      4.46261      7.74671         0.000219      0.000482      0.000520
      2.05480      1.28302     10.65579         0.003515     -0.003400      0.000412
      2.59086      1.81395      5.95027         0.000641     -0.001736     -0.001974
      3.82364      0.67845      7.47226        -0.001261      0.001558      0.001852
      1.80835      3.55961     10.30132        -0.003711     -0.000532      0.000290
      5.06495      5.64675      3.91938         0.003209      0.001991     -0.000959
      2.93010      4.20099      2.08019        -0.002683      0.002325     -0.000707
      3.80787      1.88328      3.16938        -0.002655      0.001786      0.000860
      1.49011      1.24270      2.03138        -0.001918     -0.000233     -0.000091
      3.45370      4.33315      4.86902         0.004937     -0.004578     -0.000289
      3.94197      4.89864      0.16058         0.002057     -0.001206     -0.002829
      5.13132      3.73744      1.70625        -0.001027      0.001382      0.003161
      0.76450      0.31093      4.57386        -0.004114     -0.002254      0.000170
      4.52519      3.79779      7.30753        -0.000455      0.000020      0.000182
      2.57428      5.93952      9.36503         0.000647     -0.000370      0.000044
      3.48730      0.58223      1.49916        -0.000614      0.000513      0.000340
      1.11767      2.64572      3.63409         0.001776     -0.000556     -0.002545
 -----------------------------------------------------------------------------------
    total drift:                                0.000213      0.002178     -0.002218
```

The levels, in eV, are:

```
on the mesh  k = 0.0000 0.3333 0.5000  highest filled 0.6139  lowest empty 5.7476
on the mesh  k = 0.5000 0.0000 0.0000  highest filled 0.4420  lowest empty 5.4431
```

The gap is 5.4431 − 0.6139 = 4.8292 eV.

Step 4:

```
point 1
DAV:  11    -0.253989990169E+03    0.54486E-06   -0.11328E-06  2656   0.246E-02
   1 F= -.25398999E+03 E0= -.25398999E+03  d E =-.172314E-16
  in kB      -4.14010     1.91652    -0.90861     3.02547    -1.01977    39.47876
  largest force 793.1 meV/Å
point 2
DAV:  13    -0.254095952427E+03   -0.87062E-06   -0.11096E-05  4264   0.559E-02
   1 F= -.25409595E+03 E0= -.25409595E+03  d E =-.641085E-20
  in kB      -2.62946    -3.52355    -3.72796     0.44358    -0.22787    11.53116
  largest force 120.2 meV/Å
point 3
DAV:  15    -0.254094398156E+03   -0.10282E-05   -0.73067E-06  3496   0.286E-02
   1 F= -.25409440E+03 E0= -.25409440E+03  d E =-.192395E-15
  in kB      -2.03476    -3.02573    -1.98380    -0.98013     0.40571    11.31545
  largest force 189.4 meV/Å
point 4
DAV:  16    -0.254101367712E+03    0.52336E-06   -0.12537E-06  2360   0.171E-02
   1 F= -.25410137E+03 E0= -.25410137E+03  d E =-.231771E-14
  in kB      -3.75554    -3.39388    -2.90190    -0.00267     0.25814    13.06947
  largest force 19.3 meV/Å
point 5
DAV:  14    -0.254101400077E+03   -0.27623E-06   -0.87895E-06  4376   0.326E-02
   1 F= -.25410140E+03 E0= -.25410140E+03  d E =-.479977E-14
  in kB      -3.94141    -3.60318    -3.86470     0.06005    -0.17162    12.71989
  largest force 25.8 meV/Å
point 6
DAV:  12    -0.254101702536E+03   -0.79429E-06   -0.74196E-06  3928   0.188E-02
   1 F= -.25410170E+03 E0= -.25410170E+03  d E =-.489718E-13
  in kB      -3.86271    -3.51311    -3.43140    -0.00695     0.04734    12.60575
  largest force 5.5 meV/Å
```

The last point's cell, positions and forces are:

```
  volume of cell :      346.61
      direct lattice vectors                 reciprocal lattice vectors
     4.741815125  0.002944729  0.004348577     0.210925034 -0.078888605  0.014899021
     2.348888564  6.278983203 -0.006656530    -0.000097364  0.159296073 -0.001702482
    -0.776086724  0.123965079 11.643419544    -0.000078832  0.000120533  0.085878884

 POSITION                                       TOTAL-FORCE (eV/Angst)
 -----------------------------------------------------------------------------------
      2.25071      0.76177      6.93829         0.002353      0.001132      0.000699
      2.33941      2.52860     10.72887        -0.001097      0.000705     -0.001145
      3.79639      3.84564      1.09885         0.000646      0.000626     -0.001307
      3.91787      5.59786      4.92125        -0.001225      0.000176     -0.000491
      4.32689      5.77571      6.30777        -0.000164      0.001355      0.000959
      3.51871      2.57993      0.47440        -0.000195     -0.002143     -0.005073
      3.43071      2.49520      9.85271        -0.001901      0.000729      0.003424
      1.27041      1.07729      7.92483         0.000238     -0.001857     -0.001536
      4.31642      5.10216      9.07079        -0.000226      0.000030     -0.000662
      2.19402      4.47212      7.78194         0.000596     -0.000123     -0.000223
      1.70962      1.24166     10.70997        -0.001875      0.001556     -0.000166
      2.30198      1.82316      6.03203         0.000404     -0.000229      0.000934
      3.50435      0.71553      7.59224        -0.001286     -0.001148     -0.001553
      1.44332      3.50979     10.30846         0.004441     -0.001094      0.001426
      4.99546      5.65165      4.02555         0.000555     -0.000304     -0.000045
      2.85834      4.20145      2.05920        -0.002006     -0.001370      0.004124
      3.75180      1.89988      3.19651         0.001177     -0.000735     -0.000396
      1.42397      1.26464      2.03805         0.000110     -0.000325      0.000147
      3.35902      4.29599      4.86919        -0.001956      0.000353      0.000485
      3.92938      4.89188      0.16766        -0.000904      0.001606     -0.000588
      5.07746      3.76331      1.76108         0.002561     -0.001943      0.000942
      0.61605      0.27835      4.54326         0.001492      0.001384      0.001294
      4.24253      3.79683      7.38700         0.000786     -0.000200     -0.000370
      2.26530      5.92486      9.43254        -0.001136      0.001892     -0.001044
      3.42534      0.59051      1.53603         0.001182     -0.000697     -0.000565
      1.01547      2.64497      3.65773        -0.002572      0.000627      0.000727
 -----------------------------------------------------------------------------------
    total drift:                               -0.000899     -0.009734     -0.008992
```

The levels, in eV, are:

```
on the mesh  k = 0.0000 0.3333 0.5000  highest filled 0.4471  lowest empty 5.6772
on the mesh  k = 0.5000 0.0000 0.0000  highest filled 0.3114  lowest empty 5.2734
```

The gap is 5.2734 − 0.4471 = 4.8263 eV.

Step 5:

```
point 1
DAV:  11    -0.253872300294E+03   -0.49948E-06   -0.82681E-07  2472   0.223E-02
   1 F= -.25387230E+03 E0= -.25387230E+03  d E =-.265808E-21
  in kB      -5.38058     1.78036    -0.23612     2.56047    -1.19026    40.26135
  largest force 796.9 meV/Å
point 2
DAV:  15    -0.253984640163E+03   -0.48770E-06   -0.14988E-06  2480   0.230E-02
   1 F= -.25398464E+03 E0= -.25398464E+03  d E =-.831550E-19
  in kB      -3.32309    -3.94360    -3.97112     0.52758     0.03322    12.80387
  largest force 138.9 meV/Å
point 3
DAV:  15    -0.253985175251E+03    0.12116E-05   -0.53691E-06  2928   0.462E-02
   1 F= -.25398518E+03 E0= -.25398518E+03  d E =-.162708E-25
  in kB      -1.91519    -3.00798    -2.21082    -0.68658    -0.02912    12.47402
  largest force 153.6 meV/Å
point 4
DAV:  16    -0.253989909291E+03    0.39883E-07   -0.90792E-07  2352   0.146E-02
   1 F= -.25398991E+03 E0= -.25398991E+03  d E =-.782507E-21
  in kB      -3.71544    -3.49957    -3.10841    -0.07066     0.01250    13.32587
  largest force 16.3 meV/Å
point 5
DAV:  16    -0.253990242619E+03   -0.83073E-07   -0.15423E-06  2488   0.198E-02
   1 F= -.25399024E+03 E0= -.25399024E+03  d E =-.432128E-19
  in kB      -4.95664    -4.10769    -4.84136     0.27112    -0.31436    12.52235
  largest force 69.8 meV/Å
point 6
DAV:  15    -0.253990851077E+03    0.35220E-06   -0.47493E-06  2888   0.246E-02
   1 F= -.25399085E+03 E0= -.25399085E+03  d E =-.395232E-17
  in kB      -4.70247    -3.84821    -4.44305     0.15906    -0.15692    12.10333
  largest force 61.9 meV/Å
point 7
DAV:  14    -0.253990994238E+03    0.87254E-06   -0.16120E-06  2416   0.267E-02
   1 F= -.25399099E+03 E0= -.25399099E+03  d E =-.960328E-16
  in kB      -3.41094    -2.96912    -2.85742    -0.21826     0.28520    12.03498
  largest force 33.9 meV/Å
point 8
DAV:  11    -0.253991297023E+03   -0.98355E-06   -0.12698E-05  4224   0.210E-02
   1 F= -.25399130E+03 E0= -.25399130E+03  d E =-.137408E-14
  in kB      -3.60367    -3.19282    -3.02733    -0.08980     0.14686    12.05002
  largest force 17.9 meV/Å
point 9
DAV:  15    -0.253990953923E+03   -0.19224E-06   -0.81275E-06  3744   0.272E-02
   1 F= -.25399095E+03 E0= -.25399095E+03  d E =-.255583E-13
  in kB      -4.39294    -3.79259    -3.86166     0.05496    -0.01739    11.84244
  largest force 73.0 meV/Å
point 10
DAV:  13    -0.253991355873E+03    0.54180E-06   -0.92532E-07  2320   0.218E-02
   1 F= -.25399136E+03 E0= -.25399136E+03  d E =-.112938E-12
  in kB      -3.83215    -3.44442    -3.33886    -0.03033     0.11120    11.97493
  largest force 9.3 meV/Å
```

The last point's cell, positions and forces are:

```
  volume of cell :      353.45
      direct lattice vectors                 reciprocal lattice vectors
     4.798194646  0.010605109  0.004388805     0.208566880 -0.079646685  0.022824900
     2.387388003  6.245314633 -0.022408008    -0.000353008  0.160250345 -0.001291745
    -1.256443527  0.092376509 11.803337018    -0.000078221  0.000333842  0.084710864

 POSITION                                       TOTAL-FORCE (eV/Angst)
 -----------------------------------------------------------------------------------
      1.89405      0.75562      7.06459         0.000910      0.001141      0.000635
      2.01925      2.47131     10.85801         0.000178      0.001266     -0.001317
      3.73044      3.83860      1.12714        -0.003317      0.001953     -0.000876
      3.84982      5.54305      4.96685         0.000330      0.000356     -0.002289
      4.11280      5.73273      6.39077         0.003844      0.001615      0.000650
      3.50365      2.57184      0.48473        -0.003502     -0.001460     -0.003064
      3.20332      2.46550     10.12176        -0.001584      0.001072      0.003763
      0.82449      1.01306      7.97512         0.000001     -0.001351     -0.002313
      4.01316      5.04511      9.17428         0.000167     -0.000020     -0.000810
      1.90800      4.46500      7.82409         0.000634      0.000499     -0.000656
      1.42659      1.16842     10.77545        -0.001140      0.003835      0.000340
      1.96231      1.82953      6.17352         0.000021     -0.000219     -0.000428
      3.08830      0.76723      7.81716        -0.002048     -0.000076      0.000846
      1.15148      3.42516     10.32574         0.008427     -0.003037      0.002392
      5.00096      5.62926      4.17975        -0.002436     -0.000299     -0.001117
      2.75357      4.15448      2.06060        -0.000798     -0.001010     -0.001867
      3.72792      1.88116      3.21349        -0.000116     -0.000022     -0.001350
      1.37567      1.27083      2.03323        -0.000843     -0.000390      0.000206
      3.33621      4.22194      4.86828        -0.000055      0.000209      0.000726
      3.86608      4.89684      0.21079         0.002070     -0.002390      0.001917
      4.99623      3.79192      1.82895        -0.000863     -0.001425      0.003008
      0.52216      0.22629      4.51275         0.001121     -0.000646      0.001852
      3.95947      3.76661      7.47199         0.000884     -0.000059     -0.000670
      1.95676      5.86266      9.52364        -0.001291      0.000667     -0.000449
      3.37867      0.59163      1.54652        -0.001221      0.000564      0.000139
      0.92689      2.62117      3.67281         0.000628     -0.000774      0.000731
 -----------------------------------------------------------------------------------
    total drift:                               -0.005056     -0.006720     -0.010304
```

The levels, in eV, are:

```
on the mesh  k = 0.0000 0.3333 0.5000  highest filled 0.2629  lowest empty 5.6211
on the mesh  k = 0.5000 0.0000 0.0000  highest filled 0.1903  lowest empty 5.1261
```

The gap is 5.1261 − 0.2629 = 4.8632 eV.

The table follows the longest of each kind of bond that the unstrained crystal has, which are the contacts within 1.2 times an atom's nearest distance and under 1 Å longer than the sum of the covalent radii, or else under 1.1 times that sum, counting only a cation's distances to anions. Together, the steps are:

| strain (%) | stress (GPa) | energy (meV/atom) | volume (Å³/atom) | space group | gap on the mesh (eV) | longest B–F (Å) | longest B–O (Å) | longest Sn–F (Å) | longest Sn–O (Å) |
| --- | --- | --- | --- | --- | --- | --- | --- | --- | --- |
| 0.00 | 0.012 | 0.00 | 12.631 | P1 | 4.770 | 1.438 | 1.454 | 2.553 | 2.270 |
| 4.04 | 0.392 | 0.66 | 12.750 | P1 | 4.798 | 1.439 | 1.454 | 2.596 | 2.265 |
| 8.12 | 0.758 | 2.52 | 12.909 | P1 | 4.827 | 1.440 | 1.454 | 2.640 | 2.262 |
| 12.26 | 1.080 | 5.54 | 13.104 | P1 | 4.829 | 1.442 | 1.455 | 2.670 | 2.259 |
| 16.47 | 1.261 | 9.47 | 13.331 | P1 | 4.826 | 1.444 | 1.457 | 2.697 | 2.257 |
| 20.78 | 1.198 | 13.71 | 13.594 | P1 | 4.863 | 1.448 | 1.461 | 2.689 | 2.250 |

In the relaxed steps the other five stresses stay within 0.015 GPa of the unstrained cell's. The first step's rise in stress over its strain is 9.4 GPa, where the elastic tensor, calculated separately, gives 9.0 for a very small one. The work of a step is the mean of stress times volume at its two ends, times its logarithmic strain, summed over the components. Up to step 4 that comes to 9.4 meV per atom, against a rise in energy of 9.5.

The highest stress is 1.26 GPa, at step 4, so the peak lies at a strain between 12.3 and 20.8%. If the curve bends downwards, no step rises by more than the one before it, so the peak is at most 2 × 1.261 − 1.080 = 1.44 GPa. The strength is then 1.26 to 1.44 GPa. At step 5 the bond that has stretched most in proportion, which need not be the longest, is Sn–F, from 2.55 Å at rest to 2.69.

### All the loads

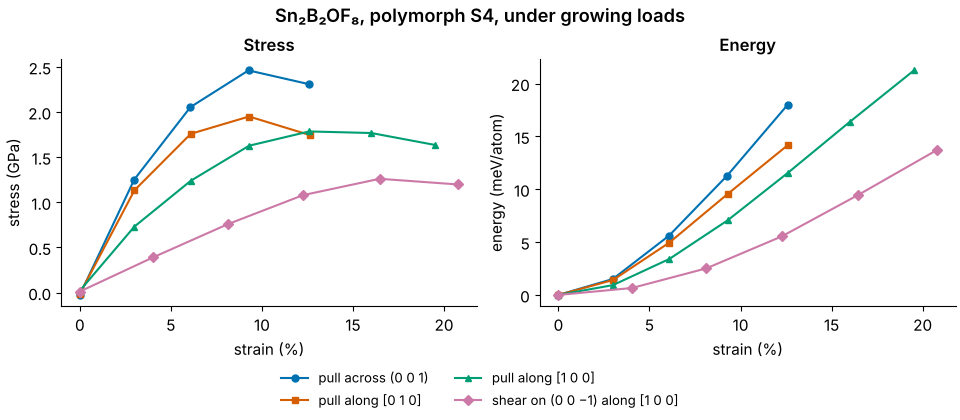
The stress (left) and the energy (right) of polymorph S4 along each load, with the other strains and the atoms relaxed at every step. A curve's peak, which lies near its highest point, is its ideal strength.

These strengths are for a perfect crystal at 0 K, with its symmetry kept, and along these loads alone. The weakest direction may be another, and vibrations and flaws would lower them all. Their ranges come from the steps' size alone, and leave out the k-mesh and the functional's error.

## Vibrations at the zone centre, in DFT: polymorph S4 of Sn2B2OF8

The state of this polymorph that was run is S8.

### The relaxed cell

Frequencies are curvatures of the energy at its minimum, and a low one moves a lot with a small error in the structure. So the cell and the atoms were relaxed again with the settings that give the forces: r²SCAN+rVV10 in our DFT code, with projector-augmented waves up to 500 eV and a mesh of 6×4×2 k-points through Γ. All the runs here are without spin polarisation or spin–orbit coupling. Our DFT code's steps follow, between which the energy can also shift slightly as the basis follows the cell. The aim was forces under 0.004 eV/Å and stresses under 0.01 GPa.

| Step | Energy above the lowest (meV/atom) | Largest force component (eV/Å) | Pressure (GPa) |
| --- | --- | --- | --- |
| 1 | 0.206 | 0.0835 | -0.285 |
| 2 | 0.115 | 0.0502 | -0.045 |
| 3 | 0.085 | 0.0393 | 0.040 |
| 4 | 0.069 | 0.0281 | 0.079 |
| 5 | 0.056 | 0.0402 | 0.068 |
| 6 | 0.052 | 0.0267 | 0.068 |
| 7 | 0.054 | 0.0204 | 0.012 |
| 8 | 0.047 | 0.0068 | 0.005 |
| 9 | 0.049 | 0.0028 | 0.001 |
| 10 | 0.000 | 0.0028 | -0.002 |

The volume went from 12.586 to 12.647 Å³ per atom. The total energy at rest is -1495.3401 eV per atom, which compares only with runs of the same build and settings. The space group is P1 and the point group 1. The gap on this mesh is 4.70 eV. The primitive cell that it returned, averaged over that symmetry, has these vectors, as rows in Å. They fix the Cartesian axes x, y and z of every tensor below:

```
 4.5649   0.0001  -0.0023
 2.2500   6.3014  -0.0040
 1.0932   0.1600  11.4304
```

| Atom | Fractional coordinates in the primitive cell |
| --- | --- |
| B1 | 0.54487 0.10904 0.58736 |
| B2 | 0.43989 0.39493 0.92321 |
| B3 | 0.53549 0.60790 0.08884 |
| B4 | 0.44237 0.89349 0.42399 |
| O1 | 0.56187 0.91368 0.53435 |
| O2 | 0.55791 0.41275 0.03424 |
| F1 | 0.66485 0.38434 0.82835 |
| F2 | 0.30723 0.16356 0.68301 |
| F3 | 0.62877 0.79563 0.77207 |
| F4 | 0.22569 0.68981 0.67495 |
| F5 | 0.37881 0.20086 0.92893 |
| F6 | 0.48243 0.28040 0.50980 |
| F7 | 0.82914 0.08317 0.63549 |
| F8 | 0.16707 0.56410 0.90351 |
| F9 | 0.66164 0.88858 0.32790 |
| F10 | 0.30604 0.66143 0.18354 |
| F11 | 0.66333 0.28929 0.26971 |
| F12 | 0.23430 0.18496 0.17639 |
| F13 | 0.39186 0.69662 0.42933 |
| F14 | 0.48031 0.77978 0.01085 |
| F15 | 0.82734 0.57978 0.13614 |
| F16 | 0.16194 0.05860 0.40589 |
| Sn1 | 0.73238 0.59329 0.62450 |
| Sn2 | 0.10917 0.92685 0.80998 |
| Sn3 | 0.72772 0.09014 0.12179 |
| Sn4 | 0.02839 0.41681 0.31050 |

### Displaced cells and force constants

Each atom that symmetry doesn't relate to an earlier one was moved by 0.015 Å, in as many directions as its site's symmetry needs, and in both senses unless symmetry turns one into the other. That takes 156 cells, where there would be 156 without symmetry. Our DFT code returned these energies in eV (at zero smearing) and forces along x, y and z in eV/Å, with the shifts in Å:

```
at rest; energy -38878.842773
B1 -0.00090 -0.00106 -0.00059
B2 0.00035 -0.00013 -0.00041
B3 -0.00084 0.00049 0.00036
B4 -0.00026 0.00027 0.00140
O1 -0.00043 -0.00075 -0.00175
O2 -0.00122 0.00096 -0.00222
F1 -0.00063 -0.00024 0.00095
F2 -0.00085 0.00098 0.00137
F3 0.00064 -0.00030 0.00059
F4 0.00096 0.00064 0.00060
F5 0.00001 -0.00022 0.00013
F6 -0.00084 0.00114 -0.00040
F7 0.00187 0.00013 0.00098
F8 0.00079 -0.00149 0.00052
F9 0.00014 -0.00004 -0.00034
F10 0.00036 0.00040 -0.00057
F11 -0.00110 -0.00045 -0.00107
F12 0.00062 -0.00014 -0.00086
F13 0.00047 -0.00011 -0.00023
F14 -0.00001 0.00037 0.00037
F15 0.00037 0.00045 0.00008
F16 0.00073 -0.00050 0.00018
Sn1 -0.00050 0.00015 -0.00050
Sn2 -0.00056 0.00172 -0.00284
Sn3 0.00034 -0.00131 0.00216
Sn4 0.00049 -0.00098 0.00208

B1 moved by 0.01500 0.00000 -0.00001; energy -38878.839328
B1 -0.46220 -0.01696 -0.05070
B2 -0.00206 -0.00191 -0.00102
B3 -0.00102 -0.00054 0.00136
B4 0.01861 0.00882 0.02168
O1 0.07362 0.02252 0.02795
O2 -0.00094 0.00156 -0.00224
F1 -0.00051 -0.00181 0.00063
F2 0.08155 -0.02614 -0.04236
F3 0.00221 -0.00059 0.00250
F4 -0.00555 0.00698 0.00023
F5 0.00031 -0.00043 0.00207
F6 0.06233 0.00357 0.00003
F7 0.19914 -0.01059 0.04670
F8 0.00157 -0.00011 0.00062
F9 0.00036 0.00087 -0.00769
F10 0.00051 0.00043 -0.00098
F11 -0.00107 -0.00063 -0.00128
F12 0.00083 -0.00030 -0.00114
F13 -0.00230 0.00006 0.00039
F14 -0.00059 0.00147 -0.00105
F15 0.00020 0.00060 -0.00016
F16 -0.00599 0.00214 -0.00081
Sn1 0.00167 0.01112 -0.00959
Sn2 0.03876 0.00147 0.00932
Sn3 -0.00020 -0.00132 0.00308
Sn4 0.00074 -0.00030 0.00245

B1 moved by -0.01500 0.00000 0.00001; energy -38878.839464
B1 0.43864 0.01903 0.02738
B2 0.00273 0.00167 0.00023
B3 -0.00066 0.00153 -0.00066
B4 -0.01868 -0.00873 -0.01917
O1 -0.07383 -0.02440 -0.03115
O2 -0.00150 0.00036 -0.00219
F1 -0.00076 0.00132 0.00127
F2 -0.08805 0.03031 0.05266
F3 -0.00093 -0.00004 -0.00136
F4 0.00744 -0.00570 0.00089
F5 -0.00029 -0.00001 -0.00180
F6 -0.06384 -0.00386 0.00163
F7 -0.16980 0.00751 -0.03273
F8 0.00001 -0.00289 0.00042
F9 -0.00012 -0.00092 0.00698
F10 0.00022 0.00037 -0.00014
F11 -0.00113 -0.00027 -0.00087
F12 0.00041 0.00001 -0.00055
F13 0.00308 -0.00028 -0.00094
F14 0.00058 -0.00074 0.00180
F15 0.00055 0.00031 0.00033
F16 0.00729 -0.00309 0.00128
Sn1 -0.00276 -0.01067 0.00855
Sn2 -0.03976 0.00205 -0.01474
Sn3 0.00088 -0.00130 0.00120
Sn4 0.00026 -0.00158 0.00166

B1 moved by 0.00504 0.01413 -0.00001; energy -38878.838584
B1 -0.16503 -0.53073 0.04326
B2 0.00079 0.00014 0.00066
B3 -0.00200 0.00096 0.00071
B4 0.04002 0.00262 0.07020
O1 0.05157 0.15399 0.05180
O2 -0.00122 0.00162 -0.00231
F1 -0.00216 -0.00163 0.00234
F2 0.01878 0.06379 -0.00006
F3 0.00031 -0.00308 0.00468
F4 -0.00519 -0.00223 0.00413
F5 -0.00019 -0.00020 -0.00009
F6 0.02297 0.19818 -0.11712
F7 0.04951 0.05560 0.00663
F8 0.00087 -0.00046 0.00041
F9 0.00266 -0.00009 -0.02395
F10 0.00001 -0.00053 -0.00086
F11 -0.00088 0.00177 0.00332
F12 0.00050 0.00140 -0.00103
F13 -0.01155 -0.01833 -0.01005
F14 -0.00011 0.00057 0.00026
F15 0.00147 -0.00057 0.00168
F16 -0.01073 0.01576 -0.00970
Sn1 0.00503 0.07445 -0.01703
Sn2 0.00763 -0.01043 -0.00460
Sn3 -0.00051 -0.00535 0.00391
Sn4 -0.00256 0.00276 -0.00720

B1 moved by -0.00504 -0.01413 0.00001; energy -38878.838562
B1 0.17172 0.53868 -0.01554
B2 -0.00016 -0.00043 -0.00149
B3 0.00032 0.00003 -0.00004
B4 -0.04095 -0.00287 -0.06807
O1 -0.05990 -0.17701 -0.06757
O2 -0.00120 0.00030 -0.00209
F1 0.00092 0.00119 -0.00047
F2 -0.01940 -0.06247 0.00109
F3 0.00100 0.00234 -0.00364
F4 0.00712 0.00340 -0.00307
F5 0.00024 -0.00022 0.00039
F6 -0.02536 -0.18209 0.10251
F7 -0.04678 -0.05580 -0.00520
F8 0.00071 -0.00256 0.00064
F9 -0.00238 0.00009 0.02355
F10 0.00071 0.00133 -0.00025
F11 -0.00132 -0.00266 -0.00543
F12 0.00073 -0.00167 -0.00065
F13 0.01223 0.01801 0.00942
F14 0.00010 0.00016 0.00051
F15 -0.00071 0.00148 -0.00150
F16 0.01241 -0.01690 0.01026
Sn1 -0.00595 -0.07476 0.01621
Sn2 -0.00885 0.01439 -0.00122
Sn3 0.00119 0.00274 0.00031
Sn4 0.00357 -0.00471 0.01134

B1 moved by 0.00143 0.00021 0.01493; energy -38878.838812
B1 -0.08029 0.02939 -0.52295
B2 0.00602 0.00277 0.01750
B3 0.00067 -0.00014 0.01600
B4 0.01326 0.03052 0.02618
O1 0.03668 0.02782 0.12272
O2 -0.00522 0.00108 -0.01347
F1 -0.00216 -0.00425 -0.00057
F2 -0.04794 0.03396 0.12789
F3 0.00094 0.01841 0.01096
F4 -0.00389 0.00986 0.01218
F5 -0.00301 -0.00144 -0.00755
F6 0.00592 -0.10093 0.15796
F7 0.09085 -0.00914 0.09250
F8 -0.00055 0.00326 -0.00391
F9 0.00250 -0.00205 -0.00963
F10 0.00302 0.00064 -0.00779
F11 -0.00269 -0.00529 -0.01234
F12 0.00302 -0.00431 -0.00823
F13 -0.00015 -0.00524 -0.00176
F14 -0.00154 0.00401 -0.00742
F15 -0.00390 0.00243 -0.00816
F16 -0.00223 0.00003 -0.00387
Sn1 -0.00634 0.01198 -0.05201
Sn2 -0.00640 -0.03708 0.02753
Sn3 0.00037 0.00036 0.02374
Sn4 0.00304 -0.00666 0.02447

B1 moved by -0.00143 -0.00021 -0.01493; energy -38878.838842
B1 0.08370 -0.04100 0.51952
B2 -0.00532 -0.00297 -0.01832
B3 -0.00235 0.00113 -0.01529
B4 -0.01425 -0.03097 -0.02347
O1 -0.03894 -0.03324 -0.12788
O2 0.00278 0.00083 0.00906
F1 0.00084 0.00373 0.00252
F2 0.03752 -0.02832 -0.11495
F3 0.00038 -0.01886 -0.00974
F4 0.00581 -0.00857 -0.01093
F5 0.00302 0.00097 0.00780
F6 -0.00733 0.11452 -0.16581
F7 -0.08184 0.00869 -0.08933
F8 0.00213 -0.00627 0.00496
F9 -0.00218 0.00206 0.00895
F10 -0.00229 0.00016 0.00666
F11 0.00047 0.00438 0.01025
F12 -0.00178 0.00401 0.00651
F13 0.00092 0.00499 0.00108
F14 0.00152 -0.00326 0.00816
F15 0.00465 -0.00152 0.00832
F16 0.00368 -0.00096 0.00419
Sn1 0.00540 -0.01193 0.05087
Sn2 0.00520 0.04060 -0.03330
Sn3 0.00031 -0.00300 -0.01951
Sn4 -0.00205 0.00481 -0.02031

B2 moved by 0.01500 0.00000 -0.00001; energy -38878.839188
B1 -0.00329 0.00029 0.00530
B2 -0.47818 0.01754 -0.00500
B3 0.01639 0.03625 0.01179
B4 -0.00022 0.00080 0.00280
O1 -0.00002 -0.00484 -0.00356
O2 0.08587 0.01462 0.05806
F1 0.12800 -0.00655 -0.08096
F2 0.00306 0.00177 -0.00548
F3 -0.00148 -0.00646 -0.00223
F4 0.00302 -0.00146 -0.00491
F5 0.10991 0.06769 0.00362
F6 -0.00073 0.00194 -0.00241
F7 0.00021 0.00234 -0.00154
F8 0.14282 -0.07430 0.01412
F9 0.00040 -0.00011 -0.00112
F10 0.00211 -0.00908 -0.00807
F11 -0.00217 0.00240 -0.00207
F12 0.00358 0.00208 0.00198
F13 0.00058 -0.00050 -0.00061
F14 0.00024 -0.01057 0.00612
F15 -0.00506 -0.00018 0.00111
F16 0.00074 -0.00041 -0.00004
Sn1 0.00225 0.01386 -0.00838
Sn2 -0.00074 -0.02122 0.01791
Sn3 -0.00735 -0.02315 0.00149
Sn4 0.00005 -0.00276 0.00206

B2 moved by -0.01500 0.00000 0.00001; energy -38878.839173
B1 0.00150 -0.00243 -0.00649
B2 0.47978 -0.02207 0.01158
B3 -0.01811 -0.03527 -0.01065
B4 -0.00029 -0.00027 0.00002
O1 -0.00085 0.00336 0.00006
O2 -0.08644 -0.01195 -0.05785
F1 -0.12223 0.00540 0.07269
F2 -0.00476 0.00022 0.00823
F3 0.00276 0.00585 0.00343
F4 -0.00111 0.00273 0.00610
F5 -0.11257 -0.07436 -0.00318
F6 -0.00094 0.00034 0.00160
F7 0.00352 -0.00209 0.00347
F8 -0.14831 0.08186 -0.01551
F9 -0.00011 0.00004 0.00042
F10 -0.00140 0.00987 0.00688
F11 -0.00002 -0.00329 -0.00002
F12 -0.00233 -0.00236 -0.00372
F13 0.00035 0.00027 0.00013
F14 -0.00025 0.01126 -0.00541
F15 0.00596 0.00116 -0.00097
F16 0.00072 -0.00058 0.00040
Sn1 -0.00324 -0.01363 0.00736
Sn2 -0.00044 0.02461 -0.02354
Sn3 0.00791 0.02052 0.00280
Sn4 0.00093 0.00079 0.00215

B2 moved by 0.00504 0.01413 -0.00001; energy -38878.838927
B1 -0.00339 0.00028 0.00422
B2 -0.13027 -0.49266 0.01530
B3 0.01380 0.01104 0.03319
B4 0.00029 0.00097 0.00080
O1 -0.00032 -0.00293 -0.00208
O2 0.03349 0.09821 0.01732
F1 0.03474 0.06026 -0.01969
F2 -0.00131 -0.00034 -0.00252
F3 0.00182 -0.00745 0.00067
F4 0.00081 -0.00562 -0.00040
F5 0.10158 0.17867 0.00108
F6 -0.00050 0.00179 -0.00141
F7 0.00242 0.00054 0.00083
F8 -0.04524 0.12205 -0.01222
F9 -0.00044 -0.00053 0.00059
F10 0.00167 -0.00110 -0.00423
F11 -0.00144 0.00473 -0.00076
F12 0.00299 0.00381 0.00474
F13 0.00022 -0.00054 0.00000
F14 -0.00253 -0.00946 -0.00239
F15 0.00002 0.00191 -0.00279
F16 0.00077 -0.00040 0.00044
Sn1 0.00073 0.00215 -0.00748
Sn2 0.00526 0.04906 -0.00033
Sn3 -0.01594 -0.00838 -0.02587
Sn4 0.00077 -0.00605 0.00296

B2 moved by -0.00504 -0.01413 0.00001; energy -38878.838770
B1 0.00159 -0.00241 -0.00546
B2 0.15508 0.51708 -0.01832
B3 -0.01539 -0.01051 -0.03168
B4 -0.00081 -0.00045 0.00202
O1 -0.00053 0.00148 -0.00142
O2 -0.03626 -0.09675 -0.02201
F1 -0.03749 -0.06122 0.02290
F2 -0.00041 0.00230 0.00533
F3 -0.00057 0.00689 0.00060
F4 0.00113 0.00694 0.00158
F5 -0.11850 -0.20723 0.00071
F6 -0.00117 0.00048 0.00061
F7 0.00133 -0.00030 0.00114
F8 0.04135 -0.12061 0.01199
F9 0.00073 0.00046 -0.00129
F10 -0.00096 0.00204 0.00313
F11 -0.00076 -0.00568 -0.00136
F12 -0.00179 -0.00415 -0.00649
F13 0.00071 0.00032 -0.00048
F14 0.00247 0.01032 0.00294
F15 0.00081 -0.00088 0.00298
F16 0.00068 -0.00060 -0.00009
Sn1 -0.00173 -0.00202 0.00653
Sn2 -0.00651 -0.04560 -0.00545
Sn3 0.01680 0.00594 0.03039
Sn4 0.00021 0.00413 0.00119

B2 moved by 0.00143 0.00021 0.01493; energy -38878.838813
B1 -0.00176 0.00043 0.01796
B2 -0.06726 0.01282 -0.52651
B3 0.02288 0.06998 0.02506
B4 0.00152 -0.00091 0.02591
O1 -0.00499 0.00248 -0.01630
O2 0.07070 0.02412 0.18176
F1 -0.06533 0.00554 0.14915
F2 -0.00055 -0.00336 -0.00505
F3 0.00252 0.00248 -0.00204
F4 0.00129 0.00559 -0.00199
F5 0.01469 0.00554 0.07438
F6 -0.00136 0.00403 -0.00849
F7 0.00107 -0.00158 -0.00306
F8 0.03825 -0.03320 0.07674
F9 0.00435 0.00049 -0.01280
F10 0.00405 -0.00957 -0.01515
F11 -0.00327 -0.00024 -0.00972
F12 0.00416 -0.00152 -0.01056
F13 -0.00068 0.00080 -0.00841
F14 -0.00025 -0.01966 0.01505
F15 -0.01453 -0.00663 -0.01495
F16 -0.00135 0.00389 -0.00647
Sn1 -0.00375 -0.01474 0.03204
Sn2 -0.00518 0.00225 -0.01408
Sn3 0.00290 -0.04709 0.02555
Sn4 0.00188 -0.00197 0.03195

B2 moved by -0.00143 -0.00021 -0.01493; energy -38878.838897
B1 -0.00002 -0.00258 -0.01915
B2 0.04063 -0.01660 0.51369
B3 -0.02392 -0.06855 -0.02363
B4 -0.00203 0.00143 -0.02305
O1 0.00412 -0.00396 0.01277
O2 -0.06062 -0.01911 -0.16487
F1 0.07523 -0.00688 -0.15874
F2 -0.00108 0.00540 0.00776
F3 -0.00124 -0.00312 0.00315
F4 0.00062 -0.00443 0.00313
F5 -0.01305 -0.00363 -0.07409
F6 -0.00032 -0.00174 0.00767
F7 0.00262 0.00186 0.00496
F8 -0.03555 0.02951 -0.07473
F9 -0.00405 -0.00056 0.01207
F10 -0.00336 0.01030 0.01390
F11 0.00107 -0.00063 0.00767
F12 -0.00289 0.00127 0.00882
F13 0.00160 -0.00102 0.00792
F14 0.00019 0.02015 -0.01421
F15 0.01539 0.00762 0.01510
F16 0.00280 -0.00487 0.00681
Sn1 0.00284 0.01501 -0.03300
Sn2 0.00401 0.00120 0.00883
Sn3 -0.00206 0.04392 -0.02116
Sn4 -0.00093 0.00002 -0.02764

B3 moved by 0.01500 0.00000 -0.00001; energy -38878.839494
B1 -0.00108 -0.00223 0.00095
B2 0.01783 0.00900 0.02117
B3 -0.43972 -0.00975 0.00005
B4 -0.00153 -0.00281 0.00042
O1 -0.00026 0.00006 -0.00181
O2 0.07013 0.01960 0.02402
F1 0.00008 0.00060 -0.00712
F2 -0.00060 0.00105 0.00069
F3 0.00099 -0.00082 -0.00004
F4 0.00122 0.00039 0.00008
F5 -0.00255 -0.00026 0.00080
F6 -0.00136 0.00213 -0.00184
F7 0.00166 0.00031 0.00054
F8 -0.00513 0.00103 -0.00129
F9 0.00004 -0.00125 -0.00007
F10 0.10889 -0.03070 -0.07448
F11 0.00287 0.00119 -0.00150
F12 -0.00610 0.00694 0.00074
F13 0.00120 0.00044 0.00184
F14 0.06213 0.00827 -0.00478
F15 0.16011 -0.00312 0.01999
F16 0.00077 0.00327 -0.00024
Sn1 -0.00115 0.00042 0.00110
Sn2 -0.00111 0.00183 -0.00174
Sn3 0.00319 0.00912 -0.00801
Sn4 0.02949 -0.01473 0.03053

B3 moved by -0.01500 0.00000 0.00001; energy -38878.839614
B1 -0.00072 0.00010 -0.00214
B2 -0.01669 -0.00966 -0.02226
B3 0.41897 0.01386 -0.02070
B4 0.00100 0.00334 0.00240
O1 -0.00059 -0.00156 -0.00169
O2 -0.07187 -0.01779 -0.02797
F1 -0.00137 -0.00106 0.00900
F2 -0.00111 0.00092 0.00207
F3 0.00028 0.00021 0.00120
F4 0.00070 0.00088 0.00112
F5 0.00242 -0.00016 -0.00061
F6 -0.00031 0.00014 0.00104
F7 0.00208 -0.00006 0.00141
F8 0.00655 -0.00395 0.00241
F9 0.00024 0.00117 -0.00062
F10 -0.11285 0.03408 0.08206
F11 -0.00508 -0.00209 -0.00069
F12 0.00732 -0.00721 -0.00250
F13 -0.00026 -0.00066 -0.00230
F14 -0.06222 -0.00989 0.00779
F15 -0.13649 0.00094 -0.00986
F16 0.00069 -0.00428 0.00060
Sn1 0.00017 -0.00011 -0.00211
Sn2 0.00006 0.00166 -0.00394
Sn3 -0.00261 -0.01158 0.01226
Sn4 -0.02830 0.01275 -0.02600

B3 moved by 0.00504 0.01413 -0.00001; energy -38878.838703
B1 -0.00194 -0.00064 -0.00062
B2 0.03966 0.00140 0.06886
B3 -0.15298 -0.51996 0.03713
B4 0.00017 0.00053 0.00230
O1 -0.00041 -0.00004 -0.00167
O2 0.04870 0.15358 0.05149
F1 0.00235 -0.00051 -0.02291
F2 -0.00170 -0.00022 0.00161
F3 0.00128 0.00138 0.00521
F4 0.00102 0.00255 0.00070
F5 -0.01295 -0.01812 -0.00964
F6 -0.00082 0.00113 -0.00022
F7 0.00316 -0.00084 0.00251
F8 -0.00958 0.01496 -0.00943
F9 -0.00134 -0.00135 0.00108
F10 0.01933 0.06529 0.00105
F11 0.00253 -0.00301 0.00230
F12 -0.00513 -0.00310 0.00268
F13 0.00032 -0.00004 -0.00043
F14 0.02881 0.18665 -0.10778
F15 0.03964 0.05549 0.00035
F16 0.00079 0.00046 0.00015
Sn1 -0.00111 -0.00411 0.00112
Sn2 -0.00728 0.00772 -0.01536
Sn3 0.00657 0.07394 -0.01311
Sn4 0.00092 -0.01316 0.00261

B3 moved by -0.00504 -0.01413 0.00001; energy -38878.838640
B1 0.00014 -0.00149 -0.00061
B2 -0.03935 -0.00241 -0.07038
B3 0.15805 0.53066 -0.00708
B4 -0.00074 -0.00003 0.00048
O1 -0.00043 -0.00146 -0.00181
O2 -0.05802 -0.17277 -0.06830
F1 -0.00362 0.00011 0.02509
F2 -0.00001 0.00219 0.00116
F3 0.00000 -0.00198 -0.00401
F4 0.00089 -0.00126 0.00051
F5 0.01272 0.01761 0.00976
F6 -0.00084 0.00113 -0.00056
F7 0.00058 0.00109 -0.00055
F8 0.01138 -0.01808 0.01066
F9 0.00164 0.00131 -0.00181
F10 -0.01716 -0.06529 -0.00449
F11 -0.00481 0.00200 -0.00458
F12 0.00640 0.00272 -0.00452
F13 0.00064 -0.00017 0.00000
F14 -0.02901 -0.17216 0.09491
F15 -0.03968 -0.05488 -0.00059
F16 0.00068 -0.00150 0.00023
Sn1 0.00012 0.00441 -0.00220
Sn2 0.00620 -0.00427 0.00968
Sn3 -0.00581 -0.07717 0.01758
Sn4 0.00005 0.01169 0.00140

B3 moved by 0.00143 0.00021 0.01493; energy -38878.838674
B1 0.00007 -0.00111 0.01509
B2 0.01344 0.03055 0.02537
B3 -0.02769 0.00627 -0.54742
B4 0.00572 0.00338 0.01956
O1 -0.00445 -0.00076 -0.01315
O2 0.03501 0.03149 0.12346
F1 0.00184 -0.00218 -0.00805
F2 0.00273 0.00172 -0.00670
F3 0.00075 -0.00484 -0.01040
F4 0.00228 -0.00366 -0.00672
F5 -0.00128 -0.00574 -0.00159
F6 -0.00178 0.00430 -0.00762
F7 -0.00219 0.00158 -0.00641
F8 -0.00205 -0.00136 -0.00393
F9 -0.00133 -0.00392 -0.00202
F10 -0.07636 0.04057 0.17130
F11 0.00258 0.01847 0.00974
F12 -0.00575 0.00862 0.01066
F13 -0.00218 -0.00136 -0.00805
F14 0.00178 -0.09303 0.15166
F15 0.06340 -0.00414 0.07669
F16 -0.00115 0.00412 -0.00430
Sn1 -0.00064 0.00163 0.02073
Sn2 0.00324 -0.00497 0.02136
Sn3 -0.00596 0.01076 -0.04995
Sn4 -0.00003 -0.03638 0.03065

B3 moved by -0.00143 -0.00021 -0.01493; energy -38878.838683
B1 -0.00188 -0.00101 -0.01629
B2 -0.01320 -0.03181 -0.02631
B3 0.03376 -0.01493 0.54406
B4 -0.00622 -0.00279 -0.01676
O1 0.00360 -0.00076 0.00966
O2 -0.03884 -0.03385 -0.12976
F1 -0.00307 0.00178 0.00994
F2 -0.00444 0.00025 0.00945
F3 0.00054 0.00421 0.01163
F4 -0.00036 0.00492 0.00790
F5 0.00112 0.00528 0.00165
F6 0.00011 -0.00203 0.00682
F7 0.00592 -0.00132 0.00836
F8 0.00362 -0.00155 0.00494
F9 0.00156 0.00381 0.00138
F10 0.06632 -0.03514 -0.16036
F11 -0.00481 -0.01921 -0.01184
F12 0.00698 -0.00889 -0.01231
F13 0.00310 0.00111 0.00756
F14 -0.00118 0.10460 -0.15787
F15 -0.05842 0.00444 -0.07523
F16 0.00261 -0.00515 0.00468
Sn1 -0.00034 -0.00135 -0.02181
Sn2 -0.00437 0.00852 -0.02702
Sn3 0.00668 -0.01363 0.05411
Sn4 0.00119 0.03446 -0.02658

B4 moved by 0.01500 0.00000 -0.00001; energy -38878.839206
B1 0.01773 0.03524 0.01114
B2 0.00039 0.00044 0.00136
B3 -0.00209 0.00142 0.00645
B4 -0.47502 0.00715 -0.00154
O1 0.08707 0.01404 0.05840
O2 -0.00104 -0.00310 -0.00436
F1 -0.00030 -0.00029 -0.00004
F2 0.00133 -0.00826 -0.00665
F3 -0.00008 0.00262 -0.00103
F4 0.00418 0.00282 0.00350
F5 0.00010 -0.00061 -0.00035
F6 -0.00095 -0.00990 0.00506
F7 -0.00422 -0.00065 0.00202
F8 0.00082 -0.00134 0.00021
F9 0.12676 -0.00158 -0.08157
F10 0.00320 0.00089 -0.00613
F11 -0.00512 -0.00617 -0.00491
F12 0.00331 -0.00259 -0.00603
F13 0.11268 0.07130 0.00276
F14 -0.00012 0.00135 -0.00179
F15 -0.00207 0.00309 -0.00403
F16 0.13932 -0.06547 0.01007
Sn1 -0.00749 -0.02183 -0.00005
Sn2 -0.00239 -0.00041 -0.00173
Sn3 0.00280 0.01227 -0.00563
Sn4 0.00121 -0.03044 0.02484

B4 moved by -0.01500 0.00000 0.00001; energy -38878.839206
B1 -0.01956 -0.03736 -0.01189
B2 0.00031 -0.00070 -0.00215
B3 0.00044 -0.00045 -0.00574
B4 0.47616 -0.01262 0.01125
O1 -0.08592 -0.01465 -0.05710
O2 -0.00141 0.00505 -0.00008
F1 -0.00096 -0.00019 0.00193
F2 -0.00304 0.01022 0.00934
F3 0.00136 -0.00322 0.00226
F4 -0.00226 -0.00153 -0.00234
F5 -0.00009 0.00017 0.00060
F6 -0.00072 0.01212 -0.00588
F7 0.00812 0.00098 -0.00008
F8 0.00075 -0.00162 0.00081
F9 -0.11991 0.00122 0.07097
F10 -0.00248 -0.00008 0.00500
F11 0.00290 0.00527 0.00277
F12 -0.00208 0.00230 0.00433
F13 -0.11370 -0.07706 -0.00307
F14 0.00009 -0.00060 0.00252
F15 0.00281 -0.00219 0.00417
F16 -0.14606 0.07546 -0.01208
Sn1 0.00637 0.02210 -0.00096
Sn2 0.00128 0.00383 -0.00391
Sn3 -0.00212 -0.01495 0.00993
Sn4 -0.00028 0.02847 -0.02062

B4 moved by 0.00504 0.01413 -0.00001; energy -38878.838891
B1 0.01369 0.01069 0.03197
B2 0.00086 0.00059 -0.00098
B3 -0.00415 0.00211 0.00555
B4 -0.13986 -0.49413 0.01537
O1 0.03644 0.09732 0.01941
O2 -0.00099 -0.00136 -0.00262
F1 -0.00122 -0.00073 0.00181
F2 0.00083 -0.00045 -0.00264
F3 -0.00019 0.00494 0.00068
F4 0.00382 0.00492 0.00648
F5 -0.00015 -0.00065 0.00035
F6 -0.00331 -0.00887 -0.00315
F7 0.00153 0.00124 -0.00183
F8 0.00089 -0.00143 0.00084
F9 0.03886 0.06156 -0.02453
F10 0.00079 -0.00037 -0.00548
F11 -0.00213 -0.00710 -0.00101
F12 0.00061 -0.00640 -0.00215
F13 0.11119 0.19256 0.00122
F14 0.00045 0.00106 -0.00081
F15 0.00134 0.00061 0.00085
F16 -0.03952 0.11024 -0.00923
Sn1 -0.01649 -0.00816 -0.02791
Sn2 -0.00095 -0.00358 -0.00160
Sn3 0.00159 0.00110 -0.00484
Sn4 -0.00392 0.04429 0.00426

B4 moved by -0.00504 -0.01413 0.00001; energy -38878.838719
B1 -0.01538 -0.01328 -0.03235
B2 -0.00017 -0.00085 0.00018
B3 0.00249 -0.00114 -0.00488
B4 0.16196 0.52212 -0.01507
O1 -0.03751 -0.09929 -0.02295
O2 -0.00144 0.00333 -0.00180
F1 -0.00004 0.00026 0.00007
F2 -0.00255 0.00256 0.00542
F3 0.00147 -0.00560 0.00053
F4 -0.00194 -0.00369 -0.00534
F5 0.00017 0.00022 -0.00010
F6 0.00159 0.01127 0.00215
F7 0.00229 -0.00085 0.00380
F8 0.00068 -0.00154 0.00019
F9 -0.03987 -0.06222 0.02494
F10 -0.00007 0.00116 0.00441
F11 -0.00012 0.00626 -0.00107
F12 0.00063 0.00617 0.00045
F13 -0.12682 -0.22254 -0.00014
F14 -0.00048 -0.00032 0.00156
F15 -0.00057 0.00027 -0.00066
F16 0.03628 -0.10774 0.00861
Sn1 0.01567 0.00864 0.02711
Sn2 -0.00017 0.00705 -0.00409
Sn3 -0.00093 -0.00388 0.00921
Sn4 0.00483 -0.04637 -0.00018

B4 moved by 0.00143 0.00021 0.01493; energy -38878.838850
B1 0.02165 0.06843 0.02322
B2 0.00176 -0.00119 0.02414
B3 -0.00196 0.00190 0.01923
B4 -0.06594 0.00953 -0.52321
O1 0.07203 0.02272 0.17970
O2 -0.00568 0.00419 -0.01680
F1 0.00370 0.00019 -0.01145
F2 0.00444 -0.00775 -0.01475
F3 0.00186 -0.00017 -0.00827
F4 0.00381 -0.00059 -0.00895
F5 -0.00196 0.00054 -0.00798
F6 -0.00174 -0.01833 0.01322
F7 -0.01275 -0.00809 -0.01240
F8 -0.00083 0.00262 -0.00615
F9 -0.06548 0.00195 0.14990
F10 0.00109 -0.00373 -0.00783
F11 0.00129 0.00267 -0.00325
F12 0.00112 0.00469 -0.00409
F13 0.01335 0.00593 0.07456
F14 -0.00093 0.00375 -0.00843
F15 -0.00037 -0.00126 -0.00369
F16 0.03569 -0.02842 0.07382
Sn1 0.00247 -0.04497 0.02398
Sn2 -0.00218 0.00041 0.02794
Sn3 -0.00297 -0.01585 0.03539
Sn4 -0.00145 0.00081 -0.00787

B4 moved by -0.00143 -0.00021 -0.01493; energy -38878.838876
B1 -0.02284 -0.07012 -0.02373
B2 -0.00105 0.00093 -0.02489
B3 0.00032 -0.00095 -0.01850
B4 0.03777 -0.01330 0.51516
O1 -0.06033 -0.02090 -0.16233
O2 0.00323 -0.00225 0.01234
F1 -0.00495 -0.00067 0.01331
F2 -0.00618 0.00966 0.01738
F3 -0.00059 -0.00041 0.00954
F4 -0.00186 0.00190 0.01012
F5 0.00197 -0.00098 0.00822
F6 0.00004 0.02035 -0.01391
F7 0.01661 0.00843 0.01435
F8 0.00240 -0.00557 0.00717
F9 0.07712 -0.00246 -0.16271
F10 -0.00031 0.00459 0.00669
F11 -0.00352 -0.00359 0.00103
F12 0.00012 -0.00509 0.00233
F13 -0.01077 -0.00364 -0.07500
F14 0.00089 -0.00299 0.00914
F15 0.00106 0.00220 0.00377
F16 -0.03302 0.02667 -0.07259
Sn1 -0.00329 0.04472 -0.02489
Sn2 0.00102 0.00303 -0.03346
Sn3 0.00373 0.01320 -0.03104
Sn4 0.00242 -0.00278 0.01248

O1 moved by 0.01500 0.00000 -0.00001; energy -38878.840937
B1 0.07253 0.03221 0.03028
B2 0.00076 -0.00016 -0.00500
B3 -0.00067 0.00045 -0.00368
B4 0.08548 0.00805 0.05634
O1 -0.24412 -0.10371 -0.18721
O2 -0.00050 0.00091 0.00067
F1 -0.00169 -0.00010 0.00392
F2 -0.01075 -0.00725 -0.00857
F3 -0.00004 -0.00221 0.00367
F4 0.00457 0.00607 -0.00538
F5 0.00025 -0.00030 0.00148
F6 -0.01124 0.01889 -0.00465
F7 0.04753 0.03545 0.04364
F8 0.00084 -0.00233 0.00144
F9 -0.01215 -0.00201 -0.00494
F10 -0.00026 0.00064 0.00162
F11 -0.00038 0.00023 0.00051
F12 -0.00012 0.00010 0.00107
F13 0.02543 0.03912 0.03296
F14 0.00024 -0.00050 0.00237
F15 0.00107 0.00019 0.00158
F16 0.03364 -0.02791 0.04137
Sn1 0.01210 -0.00322 0.00660
Sn2 -0.00400 0.00647 -0.00681
Sn3 0.00041 -0.00130 -0.00238
Sn4 0.00107 0.00219 -0.00093

O1 moved by -0.01500 0.00000 0.00001; energy -38878.840937
B1 -0.07494 -0.03325 -0.03052
B2 -0.00007 -0.00008 0.00422
B3 -0.00100 0.00054 0.00443
B4 -0.08753 -0.00877 -0.05931
O1 0.24569 0.10193 0.18917
O2 -0.00193 0.00099 -0.00512
F1 0.00044 -0.00037 -0.00205
F2 0.00919 0.00887 0.01094
F3 0.00128 0.00161 -0.00245
F4 -0.00272 -0.00493 0.00677
F5 -0.00023 -0.00014 -0.00123
F6 0.00934 -0.01691 0.00387
F7 -0.04279 -0.03410 -0.04050
F8 0.00073 -0.00065 -0.00041
F9 0.01247 0.00201 0.00484
F10 0.00100 0.00016 -0.00277
F11 -0.00184 -0.00113 -0.00266
F12 0.00137 -0.00040 -0.00281
F13 -0.02496 -0.04035 -0.03437
F14 -0.00027 0.00125 -0.00165
F15 -0.00033 0.00072 -0.00143
F16 -0.03271 0.02766 -0.04214
Sn1 -0.01316 0.00389 -0.00777
Sn2 0.00280 -0.00308 0.00110
Sn3 0.00027 -0.00129 0.00670
Sn4 -0.00010 -0.00419 0.00514

O1 moved by 0.00504 0.01413 -0.00001; energy -38878.838985
B1 0.04964 0.17785 0.04045
B2 -0.00337 -0.00096 0.00139
B3 -0.00002 0.00091 -0.00113
B4 0.04211 0.09669 0.03811
O1 -0.18322 -0.47410 -0.19095
O2 -0.00103 0.00100 -0.00276
F1 0.00310 0.00225 -0.00593
F2 -0.01784 0.03040 0.04892
F3 0.00051 -0.00716 -0.00036
F4 0.00834 -0.00152 -0.00755
F5 0.00134 0.00096 0.00072
F6 0.01530 0.09528 -0.00689
F7 0.05007 0.02126 0.04254
F8 0.00117 -0.00313 0.00036
F9 -0.00458 -0.01475 0.00757
F10 0.00023 0.00055 0.00059
F11 -0.00088 0.00043 -0.00190
F12 0.00053 0.00077 -0.00007
F13 0.05033 0.04470 0.05142
F14 0.00015 -0.00037 0.00131
F15 0.00025 0.00046 0.00002
F16 -0.01300 -0.00816 -0.01249
Sn1 0.00018 0.02961 0.00247
Sn2 -0.00119 0.01668 -0.01044
Sn3 0.00073 -0.00078 0.00142
Sn4 0.00116 -0.00888 0.00315

O1 moved by -0.00504 -0.01413 0.00001; energy -38878.839118
B1 -0.04435 -0.15937 -0.02941
B2 0.00406 0.00071 -0.00238
B3 -0.00166 0.00006 0.00174
B4 -0.04302 -0.09594 -0.03656
O1 0.17530 0.45232 0.17345
O2 -0.00138 0.00089 -0.00157
F1 -0.00441 -0.00274 0.00794
F2 0.01565 -0.02817 -0.04535
F3 0.00075 0.00654 0.00144
F4 -0.00654 0.00277 0.00889
F5 -0.00131 -0.00141 -0.00040
F6 -0.01650 -0.08970 0.00564
F7 -0.04498 -0.02063 -0.03957
F8 0.00041 0.00013 0.00071
F9 0.00482 0.01483 -0.00712
F10 0.00049 0.00026 -0.00168
F11 -0.00132 -0.00134 -0.00022
F12 0.00070 -0.00108 -0.00160
F13 -0.05104 -0.04584 -0.05358
F14 -0.00016 0.00109 -0.00052
F15 0.00052 0.00045 0.00017
F16 0.01493 0.00658 0.01341
Sn1 -0.00079 -0.03262 -0.00177
Sn2 0.00001 -0.01308 0.00462
Sn3 -0.00004 -0.00174 0.00268
Sn4 -0.00015 0.00701 0.00102

O1 moved by 0.00143 0.00021 0.01493; energy -38878.838944
B1 0.03684 0.05951 0.12505
B2 -0.00149 0.00014 -0.01507
B3 -0.00088 0.00059 -0.01137
B4 0.05944 0.00295 0.16262
O1 -0.20667 -0.14362 -0.48581
O2 0.00168 -0.00070 0.00672
F1 -0.00234 0.00027 0.00672
F2 -0.01281 0.04810 0.04061
F3 0.00104 -0.00870 0.01258
F4 -0.00365 -0.00389 0.00297
F5 0.00156 -0.00035 0.00532
F6 -0.00649 -0.01198 -0.02092
F7 0.04749 0.03237 0.02286
F8 0.00189 -0.00431 0.00440
F9 -0.00487 0.00793 0.08489
F10 -0.00084 0.00144 0.00459
F11 -0.00040 0.00042 0.00339
F12 -0.00071 -0.00020 0.00322
F13 0.03543 0.04246 0.01883
F14 0.00067 -0.00207 0.00627
F15 0.00204 0.00044 0.00411
F16 0.04081 -0.02862 0.02812
Sn1 0.00748 -0.00453 0.03004
Sn2 0.00227 0.00791 -0.02173
Sn3 0.00120 0.00351 -0.01590
Sn4 0.00129 0.00091 -0.00254

O1 moved by -0.00143 -0.00021 -0.01493; energy -38878.838886
B1 -0.03683 -0.05624 -0.12496
B2 0.00217 -0.00040 0.01445
B3 -0.00079 0.00041 0.01220
B4 -0.07295 -0.00544 -0.17990
O1 0.21833 0.14025 0.50350
O2 -0.00414 0.00264 -0.01126
F1 0.00114 -0.00073 -0.00498
F2 0.01075 -0.04483 -0.03731
F3 0.00030 0.00793 -0.01082
F4 0.00553 0.00505 -0.00183
F5 -0.00155 -0.00007 -0.00512
F6 0.00471 0.01352 0.02030
F7 -0.04303 -0.03150 -0.02108
F8 -0.00032 0.00136 -0.00341
F9 0.00545 -0.00830 -0.08880
F10 0.00158 -0.00066 -0.00577
F11 -0.00180 -0.00130 -0.00554
F12 0.00195 -0.00008 -0.00496
F13 -0.03556 -0.04366 -0.01956
F14 -0.00070 0.00284 -0.00558
F15 -0.00131 0.00045 -0.00398
F16 -0.04026 0.02820 -0.02801
Sn1 -0.00842 0.00418 -0.03090
Sn2 -0.00336 -0.00454 0.01624
Sn3 -0.00054 -0.00626 0.02040
Sn4 -0.00033 -0.00281 0.00667

O2 moved by 0.01500 0.00000 -0.00001; energy -38878.840962
B1 -0.00063 -0.00117 -0.00462
B2 0.08581 0.00560 0.05416
B3 0.06985 0.03208 0.03055
B4 -0.00008 0.00044 -0.00307
O1 0.00029 -0.00083 0.00109
O2 -0.23997 -0.09618 -0.18585
F1 -0.01311 -0.00222 -0.00459
F2 -0.00162 0.00119 0.00370
F3 0.00091 0.00056 0.00199
F4 0.00034 0.00090 0.00262
F5 0.02740 0.03925 0.03395
F6 -0.00069 0.00037 0.00148
F7 0.00250 -0.00009 0.00233
F8 0.03052 -0.02875 0.04186
F9 -0.00086 0.00005 0.00247
F10 -0.01008 -0.00766 -0.01088
F11 -0.00075 -0.00281 0.00254
F12 0.00396 0.00553 -0.00704
F13 0.00059 -0.00030 0.00109
F14 -0.01018 0.01826 -0.00395
F15 0.04571 0.03365 0.04376
F16 0.00099 -0.00166 0.00117
Sn1 -0.00042 0.00015 -0.00498
Sn2 0.00014 0.00384 -0.00559
Sn3 0.01306 -0.00483 0.00952
Sn4 -0.00371 0.00460 -0.00375

O2 moved by -0.01500 0.00000 0.00001; energy -38878.840987
B1 -0.00118 -0.00095 0.00346
B2 -0.08651 -0.00701 -0.06057
B3 -0.07216 -0.03031 -0.02903
B4 -0.00044 0.00010 0.00590
O1 -0.00114 -0.00069 -0.00461
O2 0.23981 0.09806 0.18686
F1 0.01186 0.00182 0.00707
F2 -0.00007 0.00079 -0.00097
F3 0.00036 -0.00118 -0.00081
F4 0.00159 0.00037 -0.00146
F5 -0.02792 -0.04071 -0.03467
F6 -0.00099 0.00191 -0.00229
F7 0.00123 0.00034 -0.00039
F8 -0.02938 0.02650 -0.04190
F9 0.00115 -0.00012 -0.00319
F10 0.01092 0.00810 0.00937
F11 -0.00148 0.00192 -0.00461
F12 -0.00278 -0.00596 0.00552
F13 0.00034 0.00007 -0.00157
F14 0.00993 -0.01780 0.00471
F15 -0.04396 -0.03168 -0.04241
F16 0.00046 0.00066 -0.00081
Sn1 -0.00057 0.00018 0.00398
Sn2 -0.00127 -0.00042 -0.00006
Sn3 -0.01245 0.00260 -0.00538
Sn4 0.00464 -0.00659 0.00785

O2 moved by 0.00504 0.01413 -0.00001; energy -38878.839057
B1 -0.00025 -0.00064 -0.00194
B2 0.04168 0.09510 0.03615
B3 0.04397 0.17798 0.04376
B4 -0.00403 -0.00065 0.00323
O1 -0.00021 -0.00072 -0.00232
O2 -0.17668 -0.46755 -0.19153
F1 -0.00549 -0.01491 0.00969
F2 -0.00082 0.00124 0.00231
F3 0.00004 0.00073 -0.00025
F4 0.00089 0.00159 0.00134
F5 0.05176 0.04311 0.05121
F6 -0.00077 0.00054 0.00035
F7 0.00175 0.00009 0.00105
F8 -0.01465 -0.00802 -0.01411
F9 0.00380 0.00235 -0.00727
F10 -0.01463 0.03101 0.04556
F11 -0.00289 -0.00750 -0.00169
F12 0.00849 -0.00204 -0.00951
F13 0.00172 0.00103 0.00032
F14 0.01615 0.09480 -0.00647
F15 0.04796 0.01952 0.04251
F16 0.00133 -0.00223 0.00008
Sn1 -0.00016 0.00074 -0.00113
Sn2 0.00027 -0.00717 -0.00121
Sn3 0.00056 0.02814 0.00522
Sn4 0.00019 0.01343 -0.00538

O2 moved by -0.00504 -0.01413 0.00001; energy -38878.839146
B1 -0.00156 -0.00149 0.00064
B2 -0.04124 -0.09516 -0.03804
B3 -0.03919 -0.15677 -0.03061
B4 0.00351 0.00118 -0.00061
O1 -0.00061 -0.00081 -0.00108
O2 0.16772 0.44966 0.17273
F1 0.00416 0.01460 -0.00666
F2 -0.00090 0.00075 0.00048
F3 0.00124 -0.00135 0.00145
F4 0.00102 -0.00033 -0.00011
F5 -0.05340 -0.04438 -0.05260
F6 -0.00090 0.00172 -0.00110
F7 0.00199 0.00017 0.00094
F8 0.01663 0.00447 0.01569
F9 -0.00355 -0.00243 0.00669
F10 0.01490 -0.02997 -0.04592
F11 0.00064 0.00661 -0.00053
F12 -0.00737 0.00171 0.00796
F13 -0.00077 -0.00127 -0.00072
F14 -0.01569 -0.09075 0.00675
F15 -0.04587 -0.01827 -0.04132
F16 0.00013 0.00120 0.00033
Sn1 -0.00082 -0.00035 -0.00007
Sn2 -0.00132 0.01068 -0.00445
Sn3 0.00048 -0.03417 0.00078
Sn4 0.00076 -0.01526 0.00938

O2 moved by 0.00143 0.00021 0.01493; energy -38878.838891
B1 -0.00090 -0.00117 -0.01218
B2 0.06023 0.00081 0.16284
B3 0.03302 0.06255 0.12770
B4 -0.00245 0.00059 -0.01325
O1 0.00251 -0.00240 0.00718
O2 -0.20510 -0.14224 -0.49242
F1 -0.00682 0.00827 0.08597
F2 -0.00218 0.00198 0.00651
F3 0.00067 0.00070 0.00478
F4 -0.00007 0.00070 0.00465
F5 0.03697 0.04216 0.01953
F6 -0.00044 -0.00100 0.00504
F7 0.00350 0.00026 0.00486
F8 0.04001 -0.03043 0.02979
F9 -0.00143 0.00045 0.00529
F10 -0.00973 0.04972 0.03715
F11 0.00230 -0.00869 0.01001
F12 -0.00393 -0.00489 0.00201
F13 0.00158 -0.00031 0.00502
F14 -0.00554 -0.01143 -0.02044
F15 0.04681 0.03109 0.02441
F16 0.00222 -0.00355 0.00412
Sn1 0.00045 0.00516 -0.01819
Sn2 0.00057 0.00249 -0.00715
Sn3 0.00835 -0.00535 0.03282
Sn4 -0.00061 0.00451 -0.01606

O2 moved by -0.00143 -0.00021 -0.01493; energy -38878.838848
B1 -0.00090 -0.00094 0.01110
B2 -0.07248 -0.00381 -0.18419
B3 -0.03292 -0.05587 -0.12551
B4 0.00191 -0.00006 0.01624
O1 -0.00340 0.00092 -0.01079
O2 0.21514 0.14162 0.50954
F1 0.00589 -0.00908 -0.08727
F2 0.00048 -0.00002 -0.00380
F3 0.00062 -0.00130 -0.00361
F4 0.00199 0.00059 -0.00349
F5 -0.03805 -0.04356 -0.01953
F6 -0.00124 0.00330 -0.00589
F7 0.00023 -0.00002 -0.00294
F8 -0.03936 0.02808 -0.02906
F9 0.00178 -0.00051 -0.00614
F10 0.01010 -0.04762 -0.03773
F11 -0.00438 0.00765 -0.01160
F12 0.00514 0.00447 -0.00378
F13 -0.00065 0.00010 -0.00554
F14 0.00542 0.01142 0.02137
F15 -0.04531 -0.02956 -0.02440
F16 -0.00077 0.00257 -0.00380
Sn1 -0.00146 -0.00499 0.01738
Sn2 -0.00173 0.00101 0.00143
Sn3 -0.00763 0.00214 -0.02842
Sn4 0.00158 -0.00653 0.02042

F1 moved by 0.01500 0.00000 -0.00001; energy -38878.841210
B1 -0.00080 -0.00275 -0.00208
B2 0.12207 -0.00608 -0.07753
B3 -0.00006 0.00352 0.00272
B4 0.00008 -0.00049 0.00575
O1 -0.00150 0.00363 -0.00348
O2 -0.01363 0.00024 -0.00786
F1 -0.20630 0.00961 0.14969
F2 -0.00050 0.00141 0.00334
F3 0.00115 0.00440 0.00019
F4 0.00118 -0.00092 0.00295
F5 0.03955 0.03553 -0.03910
F6 -0.00097 0.00129 -0.00074
F7 0.00222 -0.00049 0.00175
F8 0.05342 -0.04525 -0.02930
F9 0.00096 0.00018 -0.00262
F10 0.00103 0.00025 -0.00219
F11 -0.00151 -0.00147 -0.00309
F12 0.00085 -0.00163 -0.00369
F13 0.00000 0.00055 -0.00197
F14 0.00013 -0.00008 0.00070
F15 -0.00070 0.00040 -0.00237
F16 0.00023 0.00034 -0.00097
Sn1 0.00130 -0.00868 0.00475
Sn2 -0.00114 0.00968 -0.00986
Sn3 0.00199 -0.00286 0.00746
Sn4 0.00096 -0.00034 0.00752

F1 moved by -0.01500 0.00000 0.00001; energy -38878.841188
B1 -0.00105 0.00061 0.00091
B2 -0.12816 0.00663 0.08752
B3 -0.00152 -0.00232 -0.00199
B4 -0.00059 0.00101 -0.00291
O1 0.00064 -0.00511 -0.00005
O2 0.01134 0.00159 0.00258
F1 0.21330 -0.01119 -0.16008
F2 -0.00115 0.00051 -0.00067
F3 0.00007 -0.00499 0.00100
F4 0.00072 0.00219 -0.00177
F5 -0.04013 -0.03697 0.04051
F6 -0.00070 0.00100 -0.00008
F7 0.00152 0.00076 0.00021
F8 -0.05295 0.04364 0.03148
F9 -0.00067 -0.00025 0.00192
F10 -0.00029 0.00049 0.00100
F11 -0.00070 0.00059 0.00094
F12 0.00040 0.00135 0.00196
F13 0.00092 -0.00077 0.00148
F14 -0.00016 0.00078 0.00007
F15 0.00142 0.00050 0.00251
F16 0.00122 -0.00133 0.00132
Sn1 -0.00217 0.00885 -0.00564
Sn2 0.00000 -0.00612 0.00421
Sn3 -0.00132 0.00014 -0.00313
Sn4 0.00002 -0.00162 -0.00331

F1 moved by 0.00504 0.01413 -0.00001; energy -38878.842021
B1 -0.00234 -0.00253 -0.00471
B2 0.03705 0.06073 -0.02278
B3 0.00023 0.00103 -0.00076
B4 -0.00018 -0.00047 0.00332
O1 -0.00067 0.00320 -0.00193
O2 -0.00731 -0.01342 0.00417
F1 -0.06130 -0.08412 0.04834
F2 -0.00016 0.00185 0.00331
F3 0.00075 0.01354 -0.00154
F4 -0.00016 0.00566 0.00348
F5 0.04916 0.02426 -0.04173
F6 -0.00078 0.00070 0.00012
F7 0.00273 0.00179 0.00374
F8 -0.02145 -0.00038 0.01087
F9 0.00060 0.00018 -0.00151
F10 0.00055 0.00026 -0.00143
F11 -0.00129 -0.00157 -0.00205
F12 0.00058 -0.00152 -0.00277
F13 0.00024 0.00052 -0.00116
F14 -0.00042 0.00177 0.00036
F15 -0.00025 0.00050 -0.00060
F16 0.00043 -0.00012 -0.00027
Sn1 -0.00028 -0.00308 0.00282
Sn2 0.00212 -0.00826 -0.00903
Sn3 0.00146 -0.00056 0.00725
Sn4 0.00068 0.00001 0.00447

F1 moved by -0.00504 -0.01413 0.00001; energy -38878.842032
B1 0.00053 0.00037 0.00354
B2 -0.03589 -0.06049 0.02170
B3 -0.00182 0.00022 0.00153
B4 -0.00032 0.00099 -0.00044
O1 -0.00020 -0.00465 -0.00162
O2 0.00488 0.01519 -0.00940
F1 0.06035 0.08390 -0.04617
F2 -0.00157 0.00012 -0.00057
F3 0.00072 -0.01364 0.00253
F4 0.00203 -0.00439 -0.00233
F5 -0.05053 -0.02508 0.04317
F6 -0.00090 0.00158 -0.00094
F7 0.00102 -0.00157 -0.00184
F8 0.02337 -0.00319 -0.01001
F9 -0.00030 -0.00025 0.00078
F10 0.00020 0.00048 0.00023
F11 -0.00092 0.00068 -0.00012
F12 0.00068 0.00122 0.00102
F13 0.00069 -0.00074 0.00066
F14 0.00040 -0.00108 0.00044
F15 0.00097 0.00039 0.00071
F16 0.00102 -0.00086 0.00061
Sn1 -0.00071 0.00329 -0.00370
Sn2 -0.00319 0.01163 0.00326
Sn3 -0.00078 -0.00218 -0.00287
Sn4 0.00031 -0.00197 -0.00019

F1 moved by 0.00143 0.00021 0.01493; energy -38878.841012
B1 -0.00123 0.00034 -0.00238
B2 -0.07004 0.00552 0.15881
B3 -0.00883 -0.02184 -0.00725
B4 -0.00120 0.00143 -0.01043
O1 0.00242 -0.00859 0.00376
O2 -0.00846 0.01164 0.08590
F1 0.13963 -0.00622 -0.25209
F2 0.00165 0.00338 0.00008
F3 0.00001 -0.00535 -0.00284
F4 0.00127 -0.00574 -0.00293
F5 -0.03409 -0.02422 0.00875
F6 -0.00082 0.00019 0.00158
F7 0.00107 0.00355 0.00225
F8 -0.02356 0.01734 -0.00476
F9 -0.00195 -0.00046 0.00565
F10 -0.00198 0.00515 0.00687
F11 0.00031 0.00080 0.00412
F12 -0.00106 0.00211 0.00479
F13 0.00136 -0.00116 0.00398
F14 -0.00011 0.00467 -0.00178
F15 0.00480 0.00103 0.00577
F16 0.00195 -0.00267 0.00333
Sn1 -0.00094 0.01378 -0.00465
Sn2 0.00057 -0.00321 0.01436
Sn3 -0.00037 0.00994 -0.00877
Sn4 -0.00040 -0.00142 -0.01214

F1 moved by -0.00143 -0.00021 -0.01493; energy -38878.841046
B1 -0.00057 -0.00251 0.00108
B2 0.05917 -0.00479 -0.14804
B3 0.00706 0.02264 0.00818
B4 0.00070 -0.00093 0.01333
O1 -0.00332 0.00729 -0.00729
O2 0.00550 -0.00933 -0.08741
F1 -0.12886 0.00477 0.24079
F2 -0.00340 -0.00146 0.00273
F3 0.00123 0.00478 0.00421
F4 0.00062 0.00722 0.00424
F5 0.03397 0.02382 -0.00906
F6 -0.00084 0.00209 -0.00236
F7 0.00268 -0.00343 -0.00036
F8 0.02546 -0.02062 0.00521
F9 0.00225 0.00039 -0.00639
F10 0.00271 -0.00428 -0.00801
F11 -0.00251 -0.00173 -0.00629
F12 0.00230 -0.00246 -0.00658
F13 -0.00044 0.00096 -0.00449
F14 0.00008 -0.00388 0.00243
F15 -0.00406 -0.00010 -0.00568
F16 -0.00051 0.00169 -0.00300
Sn1 0.00002 -0.01380 0.00343
Sn2 -0.00167 0.00666 -0.02041
Sn3 0.00106 -0.01248 0.01326
Sn4 0.00140 -0.00051 0.01645

F2 moved by 0.01500 0.00000 -0.00001; energy -38878.841298
B1 0.08645 -0.01244 -0.05556
B2 0.00427 -0.00197 -0.00049
B3 -0.00058 -0.00049 0.00393
B4 0.00186 0.00129 0.00644
O1 -0.01053 -0.01469 -0.01217
O2 -0.00200 0.00127 -0.00347
F1 -0.00032 0.00041 0.00347
F2 -0.19689 0.04182 0.12441
F3 0.00209 -0.00316 0.00575
F4 0.00178 0.00183 0.00459
F5 -0.00055 0.00010 0.00028
F6 0.00427 0.01266 -0.03720
F7 0.11571 -0.02365 -0.01634
F8 -0.00063 0.00393 -0.00097
F9 0.00103 -0.00006 -0.00363
F10 0.00098 0.00062 -0.00221
F11 -0.00154 -0.00205 -0.00414
F12 0.00138 -0.00145 -0.00268
F13 0.00017 -0.00135 -0.00073
F14 -0.00066 0.00164 -0.00170
F15 -0.00061 0.00106 -0.00187
F16 0.00061 -0.00009 -0.00142
Sn1 -0.00176 0.00184 -0.00639
Sn2 -0.00551 -0.00542 -0.01219
Sn3 -0.00009 0.00014 0.00695
Sn4 0.00109 -0.00179 0.00732

F2 moved by -0.01500 0.00000 0.00001; energy -38878.841354
B1 -0.08317 0.00770 0.04628
B2 -0.00357 0.00178 -0.00033
B3 -0.00110 0.00149 -0.00326
B4 -0.00253 -0.00074 -0.00380
O1 0.00941 0.01380 0.00922
O2 -0.00044 0.00063 -0.00094
F1 -0.00097 -0.00086 -0.00153
F2 0.18909 -0.03654 -0.11278
F3 -0.00087 0.00262 -0.00463
F4 0.00016 -0.00063 -0.00345
F5 0.00056 -0.00055 -0.00005
F6 -0.00645 -0.01039 0.03635
F7 -0.10981 0.02264 0.01689
F8 0.00221 -0.00700 0.00203
F9 -0.00076 -0.00002 0.00304
F10 -0.00026 0.00018 0.00110
F11 -0.00066 0.00118 0.00204
F12 -0.00015 0.00118 0.00100
F13 0.00079 0.00115 0.00028
F14 0.00065 -0.00092 0.00247
F15 0.00137 -0.00017 0.00206
F16 0.00087 -0.00093 0.00179
Sn1 0.00078 -0.00165 0.00550
Sn2 0.00417 0.00896 0.00665
Sn3 0.00078 -0.00277 -0.00271
Sn4 -0.00011 -0.00017 -0.00323

F2 moved by 0.00504 0.01413 -0.00001; energy -38878.842026
B1 0.00104 0.06846 0.01344
B2 0.00239 -0.00233 -0.00465
B3 -0.00069 -0.00107 0.00225
B4 -0.00823 0.00219 -0.00438
O1 -0.01119 0.02647 0.03857
O2 -0.00129 0.00124 -0.00170
F1 -0.00009 0.00070 0.00405
F2 -0.02840 -0.09618 0.00344
F3 -0.00169 0.01471 -0.00084
F4 0.00028 0.00456 0.00357
F5 0.00038 -0.00079 0.00201
F6 0.01656 0.00270 -0.04623
F7 0.02492 -0.01685 0.00177
F8 -0.00041 0.00336 0.00014
F9 0.00055 -0.00013 0.00239
F10 0.00078 0.00082 -0.00143
F11 -0.00140 -0.00183 -0.00335
F12 0.00119 -0.00139 -0.00195
F13 0.00184 0.00215 -0.00029
F14 -0.00047 0.00154 -0.00122
F15 -0.00032 0.00108 -0.00114
F16 0.00169 -0.00196 0.00024
Sn1 0.00000 -0.01482 -0.00353
Sn2 0.00158 0.00794 -0.01131
Sn3 -0.00012 0.00091 0.00402
Sn4 0.00109 -0.00149 0.00612

F2 moved by -0.00504 -0.01413 0.00001; energy -38878.842002
B1 -0.00294 -0.07002 -0.01414
B2 -0.00171 0.00209 0.00377
B3 -0.00099 0.00205 -0.00158
B4 0.00770 -0.00170 0.00702
O1 0.01065 -0.02794 -0.04268
O2 -0.00114 0.00067 -0.00269
F1 -0.00115 -0.00115 -0.00212
F2 0.02777 0.09875 -0.00120
F3 0.00319 -0.01574 0.00220
F4 0.00161 -0.00324 -0.00240
F5 -0.00035 0.00034 -0.00172
F6 -0.01831 -0.00079 0.04505
F7 -0.02225 0.01721 0.00025
F8 0.00199 -0.00636 0.00091
F9 -0.00028 0.00005 -0.00303
F10 -0.00006 -0.00003 0.00032
F11 -0.00079 0.00096 0.00125
F12 0.00004 0.00112 0.00027
F13 -0.00090 -0.00234 -0.00017
F14 0.00045 -0.00080 0.00198
F15 0.00108 -0.00018 0.00134
F16 -0.00023 0.00095 0.00017
Sn1 -0.00098 0.01501 0.00271
Sn2 -0.00308 -0.00494 0.00631
Sn3 0.00080 -0.00353 0.00021
Sn4 -0.00011 -0.00045 -0.00205

F2 moved by 0.00143 0.00021 0.01493; energy -38878.841214
B1 -0.03590 0.01359 0.11574
B2 -0.00614 -0.00207 -0.00620
B3 -0.00151 0.00085 -0.00732
B4 -0.00816 -0.00106 -0.01357
O1 -0.01092 0.05114 0.03682
O2 0.00105 0.00114 0.00263
F1 0.00140 0.00118 -0.00031
F2 0.09417 -0.03490 -0.21702
F3 0.00067 -0.01542 -0.00681
F4 0.00284 -0.00311 -0.00822
F5 0.00256 0.00089 0.00814
F6 -0.03831 -0.02351 0.06205
F7 -0.01336 0.00690 -0.01423
F8 0.00245 -0.00681 0.00289
F9 -0.00153 -0.00039 0.00787
F10 -0.00096 0.00024 0.00305
F11 -0.00025 0.00239 0.00467
F12 -0.00067 0.00232 0.00319
F13 0.00192 0.00244 0.00127
F14 0.00083 -0.00141 0.00403
F15 0.00247 -0.00051 0.00414
F16 0.00194 -0.00219 0.00297
Sn1 0.00065 -0.00433 0.02117
Sn2 0.00475 0.01471 0.01063
Sn3 0.00041 -0.00236 -0.00872
Sn4 -0.00041 0.00028 -0.00888

F2 moved by -0.00143 -0.00021 -0.01493; energy -38878.841124
B1 0.04329 -0.01938 -0.12692
B2 0.00675 0.00177 0.00539
B3 -0.00017 0.00012 0.00800
B4 0.00762 0.00154 0.01625
O1 0.01059 -0.05371 -0.04074
O2 -0.00346 0.00079 -0.00702
F1 -0.00266 -0.00163 0.00221
F2 -0.10616 0.04057 0.23089
F3 0.00060 0.01467 0.00784
F4 -0.00089 0.00435 0.00928
F5 -0.00245 -0.00128 -0.00758
F6 0.03809 0.02670 -0.06469
F7 0.01629 -0.00639 0.01667
F8 -0.00087 0.00378 -0.00183
F9 0.00180 0.00033 -0.00849
F10 0.00168 0.00056 -0.00417
F11 -0.00194 -0.00327 -0.00679
F12 0.00190 -0.00259 -0.00487
F13 -0.00099 -0.00264 -0.00171
F14 -0.00085 0.00215 -0.00328
F15 -0.00171 0.00142 -0.00396
F16 -0.00048 0.00117 -0.00256
Sn1 -0.00166 0.00469 -0.02208
Sn2 -0.00596 -0.01125 -0.01580
Sn3 0.00026 -0.00025 0.01294
Sn4 0.00139 -0.00224 0.01298

F3 moved by 0.01500 0.00000 -0.00001; energy -38878.842286
B1 0.00071 -0.00195 -0.00037
B2 -0.00184 0.00189 0.00167
B3 -0.00049 0.00104 0.00039
B4 -0.00099 -0.00035 0.00266
O1 -0.00107 -0.00067 -0.00128
O2 -0.00093 0.00023 -0.00218
F1 -0.00005 -0.00035 0.00025
F2 0.00071 -0.00211 0.00123
F3 -0.06498 -0.00074 -0.01117
F4 0.03996 0.00598 0.00933
F5 0.00279 0.00015 0.00005
F6 -0.00151 0.00042 -0.00057
F7 0.00659 0.00369 0.00228
F8 0.00368 -0.00257 0.00136
F9 0.00065 0.00019 -0.00125
F10 0.00044 0.00048 -0.00084
F11 -0.00138 -0.00153 -0.00226
F12 0.00111 -0.00111 -0.00174
F13 0.00003 0.00074 -0.00126
F14 0.00022 -0.00031 0.00065
F15 0.00023 0.00053 -0.00021
F16 0.00057 -0.00023 -0.00025
Sn1 0.00916 0.00732 0.00949
Sn2 0.00587 -0.01027 -0.01383
Sn3 -0.00018 -0.00004 0.00390
Sn4 0.00069 -0.00045 0.00394

F3 moved by -0.01500 0.00000 0.00001; energy -38878.842249
B1 -0.00243 -0.00008 -0.00066
B2 0.00239 -0.00216 -0.00245
B3 -0.00120 -0.00006 0.00025
B4 0.00045 0.00090 0.00005
O1 0.00026 -0.00089 -0.00213
O2 -0.00147 0.00170 -0.00220
F1 -0.00113 0.00000 0.00157
F2 -0.00225 0.00411 0.00135
F3 0.06994 -0.00079 0.01247
F4 -0.03830 -0.00532 -0.00910
F5 -0.00272 -0.00052 0.00024
F6 -0.00015 0.00191 -0.00029
F7 -0.00289 -0.00326 -0.00056
F8 -0.00201 -0.00053 -0.00023
F9 -0.00039 -0.00027 0.00063
F10 0.00027 0.00032 -0.00025
F11 -0.00080 0.00069 0.00019
F12 0.00011 0.00088 0.00010
F13 0.00094 -0.00101 0.00084
F14 -0.00022 0.00101 0.00011
F15 0.00056 0.00036 0.00044
F16 0.00090 -0.00079 0.00064
Sn1 -0.01009 -0.00702 -0.01047
Sn2 -0.01091 0.01495 0.00911
Sn3 0.00088 -0.00261 0.00025
Sn4 0.00027 -0.00154 0.00008

F3 moved by 0.00504 0.01413 -0.00001; energy -38878.842153
B1 -0.00062 -0.00396 0.01716
B2 -0.00614 -0.00457 0.00354
B3 -0.00121 0.00251 -0.00386
B4 0.00224 0.00433 0.00162
O1 -0.00245 -0.00691 -0.00917
O2 -0.00030 0.00146 -0.00135
F1 0.00390 0.01145 -0.00456
F2 -0.00319 0.01633 -0.01298
F3 -0.02181 -0.07983 -0.03632
F4 0.01904 -0.00298 0.00375
F5 0.00329 0.00498 0.00161
F6 0.00025 0.00582 -0.00376
F7 0.00490 0.00773 -0.00817
F8 0.00118 -0.00273 -0.00026
F9 -0.00069 -0.00079 0.00068
F10 -0.00071 -0.00020 0.00172
F11 -0.00040 0.00171 0.00136
F12 -0.00030 0.00262 0.00215
F13 0.00094 -0.00351 0.00216
F14 0.00043 -0.00284 0.00310
F15 0.00204 -0.00055 0.00273
F16 0.00064 -0.00076 0.00001
Sn1 0.00119 0.04017 0.03920
Sn2 -0.00267 0.01678 0.00649
Sn3 0.00067 -0.00330 -0.00321
Sn4 -0.00023 -0.00298 -0.00366

F3 moved by -0.00504 -0.01413 0.00001; energy -38878.842149
B1 -0.00118 0.00189 -0.01831
B2 0.00687 0.00426 -0.00440
B3 -0.00047 -0.00156 0.00461
B4 -0.00278 -0.00383 0.00116
O1 0.00160 0.00544 0.00576
O2 -0.00213 0.00047 -0.00307
F1 -0.00530 -0.01245 0.00665
F2 0.00129 -0.01396 0.01545
F3 0.02354 0.08029 0.04031
F4 -0.01749 0.00433 -0.00275
F5 -0.00326 -0.00536 -0.00130
F6 -0.00192 -0.00355 0.00295
F7 -0.00098 -0.00729 0.00995
F8 0.00034 -0.00024 0.00131
F9 0.00098 0.00072 -0.00136
F10 0.00144 0.00100 -0.00287
F11 -0.00180 -0.00261 -0.00351
F12 0.00154 -0.00293 -0.00388
F13 -0.00001 0.00330 -0.00264
F14 -0.00043 0.00360 -0.00241
F15 -0.00130 0.00146 -0.00258
F16 0.00082 -0.00024 0.00036
Sn1 -0.00212 -0.04126 -0.04269
Sn2 0.00155 -0.01323 -0.01216
Sn3 -0.00001 0.00071 0.00753
Sn4 0.00121 0.00104 0.00786

F3 moved by 0.00143 0.00021 0.01493; energy -38878.841980
B1 0.00116 0.00251 0.00968
B2 -0.00277 0.00105 -0.00245
B3 -0.00144 0.00571 -0.01072
B4 -0.00189 0.00096 -0.00720
O1 0.00248 -0.00282 0.00933
O2 0.00021 -0.00051 0.00186
F1 -0.00090 -0.00208 -0.00268
F2 0.00442 -0.00251 -0.00656
F3 -0.01734 -0.03608 -0.10404
F4 0.01309 -0.00023 -0.00293
F5 0.00146 0.00255 0.00227
F6 0.00035 0.00434 -0.00165
F7 -0.00449 -0.00033 -0.00551
F8 0.00322 -0.00341 0.00128
F9 -0.00176 -0.00036 0.00522
F10 -0.00209 -0.00065 0.00485
F11 -0.00008 0.00243 0.00348
F12 -0.00067 0.00353 0.00409
F13 0.00149 -0.00212 0.00343
F14 -0.00169 -0.00366 0.01490
F15 0.00363 -0.00140 0.00541
F16 0.00200 -0.00225 0.00230
Sn1 0.00012 0.03801 0.06451
Sn2 0.00145 0.00216 0.02869
Sn3 0.00054 -0.00282 -0.00819
Sn4 -0.00051 -0.00207 -0.00938

F3 moved by -0.00143 -0.00021 -0.01493; energy -38878.841940
B1 -0.00299 -0.00466 -0.01111
B2 0.00344 -0.00127 0.00174
B3 -0.00023 -0.00463 0.01144
B4 0.00145 -0.00036 0.01008
O1 -0.00345 0.00141 -0.01341
O2 -0.00266 0.00240 -0.00633
F1 -0.00033 0.00161 0.00452
F2 -0.00611 0.00451 0.00942
F3 0.01915 0.03902 0.10927
F4 -0.01142 0.00139 0.00417
F5 -0.00143 -0.00296 -0.00202
F6 -0.00203 -0.00209 0.00088
F7 0.00828 0.00061 0.00752
F8 -0.00162 0.00042 -0.00024
F9 0.00205 0.00028 -0.00596
F10 0.00281 0.00143 -0.00597
F11 -0.00213 -0.00334 -0.00564
F12 0.00192 -0.00384 -0.00583
F13 -0.00057 0.00188 -0.00390
F14 0.00157 0.00435 -0.01368
F15 -0.00287 0.00230 -0.00526
F16 -0.00057 0.00127 -0.00196
Sn1 -0.00138 -0.04137 -0.06953
Sn2 -0.00249 0.00129 -0.03437
Sn3 0.00012 0.00021 0.01256
Sn4 0.00149 0.00012 0.01361

F4 moved by 0.01500 0.00000 -0.00001; energy -38878.842202
B1 -0.00741 -0.00532 -0.00489
B2 0.00247 -0.00103 -0.00025
B3 -0.00057 0.00047 0.00171
B4 0.00298 0.00217 0.00397
O1 0.00324 0.00595 -0.00689
O2 -0.00186 0.00111 -0.00321
F1 -0.00042 -0.00153 0.00133
F2 -0.00007 -0.00001 0.00324
F3 0.03988 0.00545 0.00957
F4 -0.07805 0.00033 0.00062
F5 -0.00095 -0.00057 -0.00024
F6 0.00250 0.00270 0.00118
F7 0.00623 -0.00636 0.00322
F8 -0.00080 -0.00029 -0.00209
F9 0.00009 -0.00027 -0.00153
F10 0.00069 0.00051 -0.00121
F11 -0.00146 -0.00106 -0.00176
F12 0.00096 -0.00104 -0.00188
F13 0.00089 -0.00200 0.00133
F14 -0.00039 0.00089 -0.00042
F15 -0.00022 0.00074 -0.00092
F16 0.00032 -0.00059 -0.00004
Sn1 0.02110 -0.00923 -0.01308
Sn2 0.00972 0.01053 0.00475
Sn3 0.00013 -0.00112 0.00380
Sn4 0.00100 -0.00042 0.00367

F4 moved by -0.01500 0.00000 0.00001; energy -38878.842199
B1 0.00557 0.00313 0.00350
B2 -0.00167 0.00078 -0.00055
B3 -0.00109 0.00051 -0.00090
B4 -0.00346 -0.00164 -0.00106
O1 -0.00406 -0.00725 0.00322
O2 -0.00061 0.00080 -0.00125
F1 -0.00087 0.00095 0.00069
F2 -0.00168 0.00198 -0.00039
F3 -0.03839 -0.00542 -0.00741
F4 0.07481 0.00141 0.00105
F5 0.00091 0.00008 0.00048
F6 -0.00419 -0.00047 -0.00198
F7 -0.00236 0.00664 -0.00122
F8 0.00239 -0.00263 0.00302
F9 0.00022 0.00021 0.00076
F10 0.00006 0.00029 0.00003
F11 -0.00076 0.00012 -0.00045
F12 0.00031 0.00069 0.00010
F13 0.00001 0.00182 -0.00184
F14 0.00034 -0.00011 0.00111
F15 0.00094 0.00019 0.00103
F16 0.00111 -0.00038 0.00037
Sn1 -0.01718 0.00819 0.01078
Sn2 -0.01089 -0.00693 -0.01042
Sn3 0.00053 -0.00145 0.00064
Sn4 0.00000 -0.00152 0.00065

F4 moved by 0.00504 0.01413 -0.00001; energy -38878.842241
B1 0.00289 -0.00738 0.00623
B2 -0.00093 -0.00602 0.00465
B3 -0.00098 0.00248 -0.00327
B4 0.00290 0.00450 0.00081
O1 0.00606 -0.00250 -0.00821
O2 -0.00118 0.00188 -0.00253
F1 -0.00200 0.00488 -0.00500
F2 0.00056 0.00413 -0.00169
F3 0.01930 -0.00407 0.00234
F4 -0.02543 -0.06768 -0.03461
F5 0.00260 0.00433 0.00072
F6 -0.00084 0.00674 -0.00121
F7 -0.00608 0.01002 -0.00316
F8 0.00031 -0.00147 -0.00579
F9 -0.00127 -0.00102 0.00156
F10 -0.00044 -0.00018 0.00136
F11 -0.00034 0.00220 0.00206
F12 -0.00064 0.00266 0.00204
F13 -0.00018 -0.00386 0.00305
F14 0.00081 -0.00219 0.00314
F15 0.00179 -0.00052 0.00230
F16 0.00093 -0.00118 0.00077
Sn1 0.00008 0.02200 0.00741
Sn2 0.00103 0.03925 0.03463
Sn3 0.00129 -0.00432 -0.00312
Sn4 -0.00024 -0.00271 -0.00451

F4 moved by -0.00504 -0.01413 0.00001; energy -38878.842224
B1 -0.00469 0.00534 -0.00737
B2 0.00162 0.00574 -0.00546
B3 -0.00069 -0.00148 0.00398
B4 -0.00336 -0.00392 0.00196
O1 -0.00675 0.00106 0.00453
O2 -0.00126 0.00004 -0.00190
F1 0.00078 -0.00537 0.00691
F2 -0.00229 -0.00217 0.00445
F3 -0.01765 0.00338 -0.00098
F4 0.02700 0.06685 0.03336
F5 -0.00259 -0.00476 -0.00046
F6 -0.00085 -0.00451 0.00035
F7 0.00961 -0.00952 0.00504
F8 0.00128 -0.00148 0.00682
F9 0.00154 0.00094 -0.00224
F10 0.00117 0.00097 -0.00249
F11 -0.00186 -0.00307 -0.00419
F12 0.00187 -0.00294 -0.00374
F13 0.00107 0.00364 -0.00347
F14 -0.00083 0.00292 -0.00239
F15 -0.00103 0.00143 -0.00213
F16 0.00052 0.00017 -0.00041
Sn1 -0.00111 -0.02186 -0.00842
Sn2 -0.00211 -0.03384 -0.03782
Sn3 -0.00061 0.00169 0.00738
Sn4 0.00121 0.00074 0.00865

F4 moved by 0.00143 0.00021 0.01493; energy -38878.842126
B1 -0.00176 0.00239 0.01066
B2 -0.00500 0.00063 -0.00235
B3 -0.00134 0.00079 -0.00685
B4 0.00295 0.00566 -0.00830
O1 -0.00601 -0.00671 0.00079
O2 0.00077 0.00103 0.00158
F1 0.00172 0.00195 -0.00294
F2 0.00325 0.00268 -0.00770
F3 0.01374 0.00036 -0.00307
F4 -0.00686 -0.03764 -0.08663
F5 0.00299 0.00253 0.00198
F6 -0.00046 0.00352 -0.00115
F7 0.00134 -0.00263 -0.00506
F8 0.00141 -0.00567 0.01119
F9 -0.00260 -0.00115 0.00544
F10 -0.00095 0.00016 0.00310
F11 -0.00003 0.00273 0.00369
F12 -0.00098 0.00312 0.00355
F13 -0.00353 -0.00229 0.00968
F14 0.00080 -0.00178 0.00377
F15 0.00243 -0.00055 0.00404
F16 0.00149 -0.00300 0.00239
Sn1 -0.00308 0.00821 0.02579
Sn2 -0.00117 0.03100 0.05259
Sn3 0.00124 -0.00298 -0.00771
Sn4 -0.00036 -0.00238 -0.00852

F4 moved by -0.00143 -0.00021 -0.01493; energy -38878.842119
B1 -0.00006 -0.00451 -0.01185
B2 0.00563 -0.00086 0.00156
B3 -0.00035 0.00017 0.00755
B4 -0.00353 -0.00521 0.01103
O1 0.00524 0.00521 -0.00425
O2 -0.00318 0.00089 -0.00598
F1 -0.00297 -0.00244 0.00485
F2 -0.00493 -0.00068 0.01038
F3 -0.01219 -0.00083 0.00421
F4 0.00825 0.03621 0.08528
F5 -0.00296 -0.00297 -0.00170
F6 -0.00121 -0.00126 0.00034
F7 0.00243 0.00284 0.00702
F8 0.00012 0.00249 -0.00966
F9 0.00289 0.00109 -0.00611
F10 0.00167 0.00064 -0.00422
F11 -0.00216 -0.00360 -0.00581
F12 0.00221 -0.00338 -0.00523
F13 0.00460 0.00210 -0.01049
F14 -0.00082 0.00253 -0.00304
F15 -0.00167 0.00146 -0.00385
F16 -0.00003 0.00201 -0.00202
Sn1 0.00204 -0.00791 -0.02672
Sn2 0.00019 -0.02477 -0.05588
Sn3 -0.00055 0.00036 0.01194
Sn4 0.00133 0.00042 0.01262

F5 moved by 0.01500 0.00000 -0.00001; energy -38878.841492
B1 -0.00060 -0.00141 -0.00365
B2 0.11293 0.08042 0.00165
B3 -0.00333 -0.01219 -0.00038
B4 -0.00016 0.00006 -0.00057
O1 -0.00019 0.00058 -0.00024
O2 0.02649 0.04735 0.03246
F1 0.03947 0.03901 -0.03810
F2 -0.00140 0.00157 0.00394
F3 0.00338 0.00219 0.00174
F4 0.00004 0.00369 0.00360
F5 -0.17143 -0.15170 -0.00063
F6 -0.00077 0.00060 0.00071
F7 0.00292 -0.00070 0.00296
F8 -0.01245 -0.01387 0.00127
F9 -0.00046 -0.00013 0.00102
F10 0.00008 0.00214 0.00102
F11 -0.00089 0.00045 0.00039
F12 0.00099 -0.00078 -0.00423
F13 0.00045 -0.00005 0.00031
F14 0.00087 0.00622 -0.00252
F15 0.00332 0.00161 0.00182
F16 0.00080 -0.00069 0.00058
Sn1 -0.00063 -0.00335 0.00086
Sn2 -0.00237 -0.00304 -0.00855
Sn3 0.00283 0.00166 0.00340
Sn4 0.00012 0.00035 0.00112

F5 moved by -0.01500 0.00000 0.00001; energy -38878.841510
B1 -0.00120 -0.00073 0.00245
B2 -0.10954 -0.07329 -0.00272
B3 0.00163 0.01327 0.00120
B4 -0.00035 0.00047 0.00338
O1 -0.00067 -0.00207 -0.00327
O2 -0.02883 -0.04454 -0.03632
F1 -0.04020 -0.03839 0.03901
F2 -0.00029 0.00040 -0.00118
F3 -0.00213 -0.00280 -0.00056
F4 0.00189 -0.00249 -0.00247
F5 0.16777 0.14277 0.00117
F6 -0.00091 0.00168 -0.00152
F7 0.00081 0.00097 -0.00103
F8 0.01407 0.00994 -0.00009
F9 0.00074 0.00006 -0.00170
F10 0.00064 -0.00133 -0.00215
F11 -0.00131 -0.00134 -0.00253
F12 0.00025 0.00050 0.00249
F13 0.00048 -0.00017 -0.00078
F14 -0.00089 -0.00551 0.00325
F15 -0.00258 -0.00072 -0.00169
F16 0.00065 -0.00030 -0.00022
Sn1 -0.00037 0.00366 -0.00184
Sn2 0.00141 0.00664 0.00289
Sn3 -0.00195 -0.00437 0.00116
Sn4 0.00087 -0.00231 0.00307

F5 moved by 0.00504 0.01413 -0.00001; energy -38878.839780
B1 -0.00098 -0.00111 -0.00273
B2 0.11325 0.20848 -0.00492
B3 -0.00171 -0.02157 -0.00487
B4 -0.00059 -0.00011 0.00153
O1 -0.00043 0.00091 -0.00140
O2 0.04630 0.04703 0.04637
F1 0.04736 0.02534 -0.03857
F2 -0.00072 0.00053 0.00325
F3 0.00184 0.00554 0.00344
F4 0.00036 0.00630 0.00414
F5 -0.20520 -0.35670 0.00453
F6 -0.00075 0.00073 0.00023
F7 0.00287 -0.00097 0.00254
F8 -0.00576 0.08063 -0.01326
F9 0.00053 0.00033 -0.00092
F10 -0.00080 0.00377 0.00235
F11 -0.00122 -0.00390 -0.00262
F12 -0.00063 -0.00325 -0.00396
F13 0.00053 0.00019 -0.00026
F14 0.00124 0.01273 -0.00421
F15 0.00468 0.00323 0.00471
F16 0.00072 -0.00072 0.00016
Sn1 -0.00065 -0.00551 0.00319
Sn2 -0.00532 -0.01532 -0.00771
Sn3 0.00463 0.01118 0.00865
Sn4 0.00043 0.00224 0.00035

F5 moved by -0.00504 -0.01413 0.00001; energy -38878.839958
B1 -0.00079 -0.00104 0.00156
B2 -0.09584 -0.18134 0.00256
B3 0.00006 0.02268 0.00559
B4 0.00007 0.00064 0.00133
O1 -0.00044 -0.00241 -0.00213
O2 -0.04762 -0.04447 -0.04980
F1 -0.04772 -0.02564 0.03971
F2 -0.00096 0.00148 -0.00048
F3 -0.00064 -0.00625 -0.00235
F4 0.00159 -0.00509 -0.00303
F5 0.18667 0.32623 -0.00292
F6 -0.00093 0.00155 -0.00105
F7 0.00082 0.00125 -0.00065
F8 0.00702 -0.08126 0.01389
F9 -0.00023 -0.00040 0.00020
F10 0.00151 -0.00296 -0.00346
F11 -0.00099 0.00298 0.00045
F12 0.00184 0.00296 0.00215
F13 0.00040 -0.00041 -0.00022
F14 -0.00132 -0.01235 0.00512
F15 -0.00387 -0.00232 -0.00452
F16 0.00073 -0.00027 0.00019
Sn1 -0.00035 0.00586 -0.00412
Sn2 0.00428 0.01869 0.00225
Sn3 -0.00384 -0.01395 -0.00415
Sn4 0.00055 -0.00415 0.00387

F5 moved by 0.00143 0.00021 0.01493; energy -38878.842022
B1 0.00102 -0.00203 -0.00873
B2 0.01502 0.00823 0.07363
B3 -0.00035 -0.01143 -0.00131
B4 -0.00073 0.00065 -0.00686
O1 0.00095 -0.00051 0.00349
O2 0.03653 0.04885 0.01729
F1 -0.03580 -0.02701 0.01019
F2 -0.00076 0.00292 0.00931
F3 0.00080 0.00156 0.00287
F4 0.00050 0.00175 0.00279
F5 -0.01940 -0.01397 -0.09892
F6 -0.00089 -0.00013 0.00279
F7 0.00227 0.00017 0.00272
F8 -0.00120 -0.01486 -0.01206
F9 -0.00154 -0.00040 0.00415
F10 0.00006 0.00092 0.00089
F11 -0.00058 0.00248 0.00282
F12 0.00174 0.00231 0.00863
F13 0.00072 -0.00036 0.00231
F14 -0.00040 0.00318 -0.00306
F15 0.00347 0.00187 0.00307
F16 0.00137 -0.00179 0.00249
Sn1 -0.00041 0.00160 -0.00803
Sn2 0.00011 -0.00281 -0.00117
Sn3 -0.00247 0.00179 -0.00307
Sn4 -0.00004 -0.00299 -0.00628

F5 moved by -0.00143 -0.00021 -0.01493; energy -38878.842022
B1 -0.00288 -0.00008 0.00756
B2 -0.01499 -0.00950 -0.07449
B3 -0.00128 0.01254 0.00208
B4 0.00022 -0.00011 0.00962
O1 -0.00180 -0.00103 -0.00698
O2 -0.03817 -0.04614 -0.02167
F1 0.03482 0.02667 -0.00794
F2 -0.00100 -0.00101 -0.00683
F3 0.00045 -0.00221 -0.00169
F4 0.00141 -0.00048 -0.00159
F5 0.01890 0.01433 0.09837
F6 -0.00077 0.00241 -0.00359
F7 0.00148 0.00008 -0.00075
F8 0.00281 0.01117 0.01334
F9 0.00181 0.00032 -0.00481
F10 0.00068 -0.00015 -0.00206
F11 -0.00162 -0.00332 -0.00492
F12 -0.00049 -0.00257 -0.01001
F13 0.00021 0.00012 -0.00276
F14 0.00037 -0.00245 0.00377
F15 -0.00273 -0.00097 -0.00293
F16 0.00009 0.00079 -0.00211
Sn1 -0.00057 -0.00126 0.00694
Sn2 -0.00120 0.00638 -0.00452
Sn3 0.00321 -0.00453 0.00752
Sn4 0.00102 0.00098 0.01043

F6 moved by 0.01500 0.00000 -0.00001; energy -38878.842118
B1 0.06217 0.00294 -0.00076
B2 0.00046 0.00020 -0.00092
B3 -0.00136 0.00069 -0.00051
B4 -0.00047 -0.00228 0.00042
O1 -0.01056 0.02015 -0.00670
O2 -0.00107 0.00097 -0.00184
F1 -0.00077 -0.00013 0.00096
F2 0.00473 0.01760 -0.03772
F3 -0.00004 0.00113 0.00186
F4 0.00431 -0.00054 0.00067
F5 0.00007 -0.00015 0.00005
F6 -0.08672 -0.00203 -0.00137
F7 0.02429 -0.03631 0.04497
F8 0.00076 -0.00175 0.00071
F9 0.00024 -0.00036 -0.00028
F10 0.00019 0.00032 -0.00022
F11 0.00002 0.00025 -0.00246
F12 0.00034 0.00031 -0.00044
F13 0.00148 0.00074 -0.00054
F14 0.00019 -0.00003 0.00099
F15 0.00111 0.00009 0.00126
F16 0.00656 0.00296 0.00282
Sn1 0.00013 -0.00272 0.00064
Sn2 -0.00564 0.00092 -0.00547
Sn3 0.00058 -0.00126 0.00172
Sn4 -0.00099 -0.00174 0.00215

F6 moved by -0.01500 0.00000 0.00001; energy -38878.842146
B1 -0.06399 -0.00354 -0.00177
B2 0.00025 -0.00044 0.00015
B3 -0.00030 0.00029 0.00129
B4 -0.00023 0.00283 0.00213
O1 0.01002 -0.02097 0.00313
O2 -0.00137 0.00094 -0.00262
F1 -0.00050 -0.00036 0.00093
F2 -0.00599 -0.01560 0.04056
F3 0.00131 -0.00166 -0.00062
F4 -0.00238 0.00185 0.00052
F5 -0.00006 -0.00029 0.00019
F6 0.08442 0.00298 0.00129
F7 -0.02047 0.03597 -0.04228
F8 0.00081 -0.00120 0.00031
F9 0.00005 0.00029 -0.00036
F10 0.00055 0.00048 -0.00094
F11 -0.00224 -0.00118 0.00029
F12 0.00091 -0.00063 -0.00130
F13 -0.00049 -0.00092 0.00013
F14 -0.00022 0.00079 -0.00028
F15 -0.00038 0.00083 -0.00114
F16 -0.00517 -0.00423 -0.00258
Sn1 -0.00108 0.00288 -0.00160
Sn2 0.00448 0.00241 -0.00012
Sn3 0.00010 -0.00134 0.00263
Sn4 0.00198 -0.00022 0.00204

F6 moved by 0.00504 0.01413 -0.00001; energy -38878.840763
B1 0.02415 0.18199 -0.09837
B2 0.00115 0.00037 0.00205
B3 -0.00008 0.00022 0.00297
B4 -0.01070 -0.00715 -0.01605
O1 0.01281 0.09115 -0.01795
O2 -0.00189 0.00063 -0.00404
F1 -0.00055 -0.00070 0.00007
F2 0.01192 0.00466 -0.03659
F3 -0.00030 0.00517 0.00411
F4 0.00360 0.00540 0.00272
F5 -0.00048 -0.00043 -0.00104
F6 -0.03206 -0.27135 0.16886
F7 -0.01884 0.00516 -0.01905
F8 0.00061 -0.00047 -0.00017
F9 0.00002 0.00133 0.00346
F10 0.00099 0.00083 -0.00175
F11 -0.00208 -0.00348 -0.00526
F12 0.00116 -0.00207 -0.00234
F13 0.00634 0.01157 0.00138
F14 -0.00040 0.00107 -0.00099
F15 -0.00092 0.00124 -0.00213
F16 0.00544 0.00085 0.00484
Sn1 -0.00096 -0.02128 -0.00116
Sn2 -0.00099 -0.00594 0.00288
Sn3 0.00054 0.00059 0.00473
Sn4 0.00155 0.00063 0.00878

F6 moved by -0.00504 -0.01413 0.00001; energy -38878.840666
B1 -0.02508 -0.19800 0.11135
B2 -0.00043 -0.00061 -0.00290
B3 -0.00161 0.00076 -0.00225
B4 0.01014 0.00732 0.01897
O1 -0.01398 -0.09561 0.01514
O2 -0.00054 0.00129 -0.00038
F1 -0.00074 0.00020 0.00187
F2 -0.01340 -0.00225 0.03930
F3 0.00155 -0.00565 -0.00281
F4 -0.00164 -0.00399 -0.00142
F5 0.00050 -0.00002 0.00131
F6 0.02995 0.28926 -0.18408
F7 0.02241 -0.00432 0.02066
F8 0.00096 -0.00249 0.00121
F9 0.00028 -0.00136 -0.00418
F10 -0.00026 -0.00004 0.00061
F11 -0.00013 0.00256 0.00318
F12 0.00008 0.00177 0.00062
F13 -0.00533 -0.01142 -0.00201
F14 0.00038 -0.00032 0.00173
F15 0.00168 -0.00034 0.00230
F16 -0.00412 -0.00181 -0.00454
Sn1 -0.00011 0.02153 -0.00008
Sn2 -0.00012 0.00921 -0.00853
Sn3 0.00013 -0.00321 -0.00045
Sn4 -0.00059 -0.00245 -0.00463

F6 moved by 0.00143 0.00021 0.01493; energy -38878.840905
B1 0.00425 -0.11966 0.16499
B2 -0.00163 -0.00045 -0.00824
B3 -0.00230 0.00119 -0.00674
B4 0.00498 -0.00480 0.01399
O1 -0.00532 -0.00215 -0.02267
O2 0.00065 0.00105 0.00305
F1 -0.00096 0.00045 0.00289
F2 -0.03741 -0.03319 0.06556
F3 0.00043 -0.00362 -0.00048
F4 0.00288 -0.00082 -0.00028
F5 0.00112 0.00007 0.00317
F6 -0.01013 0.19024 -0.25292
F7 0.03851 -0.04018 0.03483
F8 0.00150 -0.00388 0.00278
F9 0.00022 0.00014 -0.00188
F10 -0.00092 -0.00012 0.00251
F11 -0.00072 0.00308 0.01176
F12 -0.00063 0.00236 0.00217
F13 -0.00205 -0.00415 -0.00310
F14 0.00084 -0.00139 0.00403
F15 0.00296 -0.00101 0.00489
F16 0.00230 0.00580 -0.00021
Sn1 0.00162 0.00177 0.00923
Sn2 0.00033 0.01209 -0.01479
Sn3 -0.00004 -0.00411 -0.00737
Sn4 -0.00050 0.00130 -0.00719

F6 moved by -0.00143 -0.00021 -0.01493; energy -38878.840960
B1 -0.00643 0.10542 -0.15917
B2 0.00232 0.00019 0.00754
B3 0.00065 -0.00022 0.00753
B4 -0.00559 0.00535 -0.01155
O1 0.00464 0.00161 0.01897
O2 -0.00311 0.00086 -0.00754
F1 -0.00028 -0.00092 -0.00107
F2 0.03442 0.03402 -0.06098
F3 0.00086 0.00296 0.00159
F4 -0.00094 0.00204 0.00140
F5 -0.00111 -0.00050 -0.00294
F6 0.00910 -0.17466 0.24359
F7 -0.03396 0.03941 -0.03248
F8 0.00007 0.00091 -0.00177
F9 0.00002 -0.00023 0.00126
F10 0.00166 0.00093 -0.00367
F11 -0.00143 -0.00403 -0.01433
F12 0.00189 -0.00267 -0.00390
F13 0.00303 0.00401 0.00273
F14 -0.00087 0.00215 -0.00334
F15 -0.00225 0.00195 -0.00480
F16 -0.00094 -0.00693 0.00062
Sn1 -0.00255 -0.00140 -0.01009
Sn2 -0.00143 -0.00856 0.00918
Sn3 0.00073 0.00155 0.01177
Sn4 0.00151 -0.00326 0.01142

F7 moved by 0.01500 0.00000 -0.00001; energy -38878.840181
B1 0.17122 -0.01406 0.06291
B2 -0.00132 0.00105 -0.00103
B3 -0.00105 0.00193 -0.00371
B4 -0.00642 0.00203 -0.01278
O1 0.04443 0.03325 0.03846
O2 -0.00058 0.00061 -0.00063
F1 -0.00028 0.00053 0.00008
F2 0.11097 -0.01367 -0.02352
F3 0.00537 0.00113 -0.00628
F4 0.00521 -0.00928 -0.00022
F5 0.00106 0.00049 0.00041
F6 0.02163 -0.02852 0.03402
F7 -0.34330 0.02923 -0.10047
F8 0.00102 -0.00519 0.00143
F9 -0.00073 -0.00030 0.00406
F10 -0.00033 0.00016 0.00130
F11 -0.00052 0.00127 0.00198
F12 -0.00020 0.00134 0.00107
F13 0.00303 0.00321 0.00242
F14 0.00104 -0.00165 0.00334
F15 0.00156 -0.00030 0.00228
F16 0.00445 -0.00297 -0.00054
Sn1 -0.00082 -0.00462 0.00864
Sn2 -0.01576 0.00800 -0.00701
Sn3 0.00083 -0.00263 -0.00287
Sn4 -0.00051 -0.00108 -0.00335

F7 moved by -0.01500 0.00000 0.00001; energy -38878.839990
B1 -0.19776 0.01518 -0.07606
B2 0.00198 -0.00129 0.00025
B3 -0.00063 -0.00094 0.00443
B4 0.00594 -0.00156 0.01557
O1 -0.04588 -0.03542 -0.04287
O2 -0.00185 0.00131 -0.00381
F1 -0.00098 -0.00104 0.00178
F2 -0.11454 0.01679 0.02741
F3 -0.00410 -0.00173 0.00748
F4 -0.00337 0.01043 0.00140
F5 -0.00105 -0.00093 -0.00015
F6 -0.02312 0.03120 -0.03530
F7 0.37393 -0.03298 0.11484
F8 0.00057 0.00217 -0.00039
F9 0.00101 0.00023 -0.00476
F10 0.00106 0.00063 -0.00243
F11 -0.00168 -0.00215 -0.00411
F12 0.00144 -0.00162 -0.00277
F13 -0.00212 -0.00346 -0.00290
F14 -0.00106 0.00239 -0.00260
F15 -0.00081 0.00120 -0.00211
F16 -0.00300 0.00197 0.00088
Sn1 -0.00020 0.00488 -0.00967
Sn2 0.01489 -0.00439 0.00122
Sn3 -0.00015 0.00000 0.00717
Sn4 0.00149 -0.00088 0.00749

F7 moved by 0.00504 0.01413 -0.00001; energy -38878.842001
B1 0.05256 0.05323 0.01423
B2 0.00190 -0.00005 -0.00246
B3 -0.00073 -0.00006 0.00036
B4 -0.00312 0.00218 -0.01112
O1 0.04696 0.02005 0.03839
O2 -0.00121 0.00088 -0.00152
F1 -0.00112 0.00194 0.00405
F2 0.01581 -0.01341 0.00123
F3 0.00540 0.00646 -0.00244
F4 -0.00361 0.00917 -0.00180
F5 -0.00043 -0.00081 0.00035
F6 -0.02738 0.00783 -0.02339
F7 -0.08933 -0.07838 -0.01656
F8 0.00045 -0.00130 0.00063
F9 -0.00032 -0.00007 0.00211
F10 0.00044 0.00062 -0.00053
F11 -0.00119 -0.00080 -0.00148
F12 0.00069 -0.00049 -0.00093
F13 0.00242 0.00371 0.00203
F14 -0.00006 0.00062 0.00010
F15 0.00017 0.00068 -0.00021
F16 0.00293 -0.00398 0.00135
Sn1 0.00016 -0.01470 -0.00058
Sn2 -0.00267 0.00858 -0.00724
Sn3 0.00035 -0.00053 0.00187
Sn4 0.00093 -0.00138 0.00353

F7 moved by -0.00504 -0.01413 0.00001; energy -38878.841980
B1 -0.05427 -0.05442 -0.01539
B2 -0.00116 -0.00018 0.00161
B3 -0.00094 0.00103 0.00036
B4 0.00259 -0.00167 0.01391
O1 -0.04890 -0.02154 -0.04286
O2 -0.00123 0.00104 -0.00289
F1 -0.00017 -0.00237 -0.00204
F2 -0.01644 0.01533 0.00134
F3 -0.00434 -0.00718 0.00388
F4 0.00575 -0.00811 0.00308
F5 0.00044 0.00036 -0.00009
F6 0.02570 -0.00588 0.02258
F7 0.09299 0.07828 0.01930
F8 0.00111 -0.00166 0.00041
F9 0.00060 0.00000 -0.00281
F10 0.00028 0.00018 -0.00061
F11 -0.00101 -0.00009 -0.00065
F12 0.00055 0.00020 -0.00079
F13 -0.00149 -0.00394 -0.00251
F14 0.00003 0.00014 0.00064
F15 0.00058 0.00023 0.00037
F16 -0.00151 0.00300 -0.00098
Sn1 -0.00111 0.01495 -0.00040
Sn2 0.00156 -0.00505 0.00147
Sn3 0.00032 -0.00208 0.00243
Sn4 0.00004 -0.00056 0.00062

F7 moved by 0.00143 0.00021 0.01493; energy -38878.841577
B1 0.05257 -0.00890 0.09235
B2 -0.00229 0.00072 -0.00427
B3 -0.00129 0.00241 -0.00742
B4 0.00016 -0.00292 -0.01361
O1 0.04587 0.03091 0.02020
O2 0.00020 0.00049 0.00173
F1 0.00017 0.00259 0.00214
F2 -0.00641 0.00605 -0.01517
F3 0.00258 -0.01024 -0.00667
F4 0.00347 -0.00527 -0.00576
F5 0.00210 0.00082 0.00169
F6 0.04368 -0.03743 0.03221
F7 -0.13532 0.02049 -0.14830
F8 0.00116 -0.00686 0.00223
F9 -0.00212 0.00014 0.00544
F10 -0.00101 0.00009 0.00303
F11 -0.00005 0.00230 0.00403
F12 -0.00082 0.00226 0.00295
F13 0.00193 0.00419 0.00240
F14 0.00155 -0.00280 0.00551
F15 0.00261 -0.00081 0.00421
F16 -0.00079 -0.00171 0.00725
Sn1 -0.00032 -0.00253 0.01773
Sn2 -0.00781 0.00818 0.01209
Sn3 0.00093 -0.00303 -0.00752
Sn4 -0.00073 0.00081 -0.00851

F7 moved by -0.00143 -0.00021 -0.01493; energy -38878.841531
B1 -0.06101 0.00761 -0.09511
B2 0.00295 -0.00094 0.00347
B3 -0.00038 -0.00138 0.00805
B4 -0.00072 0.00341 0.01618
O1 -0.04745 -0.03280 -0.02347
O2 -0.00263 0.00141 -0.00613
F1 -0.00141 -0.00297 -0.00018
F2 0.00584 -0.00418 0.01735
F3 -0.00125 0.00947 0.00769
F4 -0.00158 0.00650 0.00682
F5 -0.00205 -0.00124 -0.00143
F6 -0.04645 0.04072 -0.03340
F7 0.14614 -0.02116 0.15195
F8 0.00041 0.00378 -0.00118
F9 0.00239 -0.00022 -0.00604
F10 0.00172 0.00070 -0.00412
F11 -0.00214 -0.00316 -0.00611
F12 0.00204 -0.00252 -0.00462
F13 -0.00099 -0.00440 -0.00285
F14 -0.00154 0.00349 -0.00469
F15 -0.00184 0.00170 -0.00400
F16 0.00237 0.00066 -0.00697
Sn1 -0.00071 0.00284 -0.01855
Sn2 0.00681 -0.00498 -0.01694
Sn3 -0.00023 0.00038 0.01171
Sn4 0.00171 -0.00276 0.01254

F8 moved by 0.01500 0.00000 -0.00001; energy -38878.841081
B1 -0.00013 -0.00126 -0.00202
B2 0.14924 -0.10364 0.02535
B3 -0.00662 -0.00854 -0.00179
B4 -0.00022 0.00036 -0.00023
O1 -0.00037 -0.00036 -0.00065
O2 0.02884 -0.02666 0.03556
F1 0.05312 -0.04382 -0.02865
F2 -0.00228 0.00022 0.00320
F3 0.00343 -0.00082 0.00270
F4 -0.00064 0.00069 0.00143
F5 -0.01337 -0.00191 -0.00065
F6 -0.00086 0.00096 0.00032
F7 0.00211 -0.00031 0.00135
F8 -0.22771 0.16164 -0.02837
F9 -0.00026 -0.00017 0.00071
F10 0.00031 0.00147 0.00045
F11 -0.00075 -0.00054 0.00005
F12 0.00017 0.00013 -0.00023
F13 0.00046 -0.00018 0.00030
F14 0.00608 0.00378 0.00228
F15 0.00366 0.00140 -0.00164
F16 0.00083 -0.00068 0.00057
Sn1 -0.00186 -0.00269 -0.00139
Sn2 0.00536 0.01707 -0.00943
Sn3 0.00091 0.00552 -0.00025
Sn4 0.00057 -0.00167 0.00101

F8 moved by -0.01500 0.00000 0.00001; energy -38878.841096
B1 -0.00169 -0.00088 0.00081
B2 -0.14190 0.09232 -0.02370
B3 0.00507 0.00954 0.00252
B4 -0.00029 0.00017 0.00302
O1 -0.00048 -0.00113 -0.00284
O2 -0.03106 0.02789 -0.03917
F1 -0.05326 0.04183 0.02958
F2 0.00055 0.00174 -0.00042
F3 -0.00226 0.00031 -0.00163
F4 0.00255 0.00057 -0.00016
F5 0.01315 0.00218 0.00077
F6 -0.00081 0.00131 -0.00111
F7 0.00166 0.00055 0.00063
F8 0.22167 -0.15238 0.02703
F9 0.00054 0.00009 -0.00139
F10 0.00041 -0.00068 -0.00158
F11 -0.00145 -0.00036 -0.00218
F12 0.00107 -0.00042 -0.00149
F13 0.00047 -0.00005 -0.00076
F14 -0.00607 -0.00290 -0.00138
F15 -0.00292 -0.00050 0.00185
F16 0.00062 -0.00032 -0.00021
Sn1 0.00092 0.00298 0.00044
Sn2 -0.00668 -0.01352 0.00363
Sn3 -0.00022 -0.00810 0.00460
Sn4 0.00041 -0.00028 0.00313

F8 moved by 0.00504 0.01413 -0.00001; energy -38878.841536
B1 0.00068 -0.00054 0.00338
B2 -0.02108 0.11186 -0.01629
B3 -0.00043 0.01331 -0.00068
B4 -0.00011 0.00031 0.00476
O1 -0.00121 -0.00199 -0.00401
O2 -0.01746 -0.00485 -0.01518
F1 -0.02487 0.00207 0.01307
F2 0.00388 0.00378 -0.00364
F3 0.00064 -0.00142 -0.00041
F4 0.00152 0.00023 -0.00312
F5 -0.01530 0.08268 -0.01227
F6 -0.00111 0.00220 -0.00245
F7 -0.00157 0.00141 -0.00369
F8 0.06996 -0.19827 0.02987
F9 0.00073 0.00003 -0.00205
F10 0.00054 -0.00104 -0.00153
F11 -0.00133 -0.00082 -0.00233
F12 0.00051 -0.00059 -0.00288
F13 0.00045 -0.00025 -0.00121
F14 0.00648 0.00180 0.00755
F15 -0.00065 -0.00170 -0.00159
F16 0.00053 0.00005 -0.00079
Sn1 -0.00100 0.00386 -0.00040
Sn2 -0.00325 -0.00444 0.00236
Sn3 0.00270 -0.00715 0.00762
Sn4 0.00073 -0.00054 0.00589

F8 moved by -0.00504 -0.01413 0.00001; energy -38878.841552
B1 -0.00247 -0.00157 -0.00443
B2 0.02803 -0.11742 0.01676
B3 -0.00119 -0.01199 0.00147
B4 -0.00040 0.00023 -0.00188
O1 0.00033 0.00045 0.00044
O2 0.01448 0.00740 0.01017
F1 0.02301 -0.00183 -0.01082
F2 -0.00546 -0.00174 0.00623
F3 0.00065 0.00076 0.00154
F4 0.00039 0.00096 0.00427
F5 0.01608 -0.08586 0.01307
F6 -0.00057 0.00011 0.00159
F7 0.00522 -0.00113 0.00551
F8 -0.07461 0.20144 -0.03033
F9 -0.00044 -0.00010 0.00133
F10 0.00020 0.00180 0.00037
F11 -0.00088 -0.00005 0.00017
F12 0.00074 0.00032 0.00115
F13 0.00049 0.00001 0.00072
F14 -0.00625 -0.00104 -0.00657
F15 0.00139 0.00257 0.00168
F16 0.00092 -0.00104 0.00113
Sn1 0.00001 -0.00347 -0.00063
Sn2 0.00213 0.00829 -0.00803
Sn3 -0.00206 0.00433 -0.00330
Sn4 0.00026 -0.00145 -0.00163

F8 moved by 0.00143 0.00021 0.01493; energy -38878.841999
B1 -0.00072 -0.00124 -0.00511
B2 0.02777 -0.02528 0.07580
B3 -0.00317 -0.01008 -0.00393
B4 -0.00056 0.00072 -0.00533
O1 0.00050 -0.00125 0.00214
O2 0.04350 -0.03260 0.02706
F1 -0.02651 0.01784 -0.00369
F2 -0.00240 0.00109 0.00397
F3 0.00166 -0.00146 0.00146
F4 -0.00167 -0.00499 0.01110
F5 -0.00078 -0.01345 -0.01281
F6 -0.00065 0.00034 0.00190
F7 0.00275 -0.00010 0.00257
F8 -0.04639 0.05123 -0.10054
F9 -0.00101 -0.00016 0.00305
F10 -0.00077 0.00133 0.00199
F11 -0.00070 -0.00049 0.00132
F12 0.00015 0.00065 0.00142
F13 0.00062 -0.00035 0.00210
F14 0.00383 0.00514 0.00009
F15 0.00068 0.00150 0.00678
F16 0.00126 -0.00176 0.00196
Sn1 0.00016 0.00056 -0.00675
Sn2 0.00115 0.00706 0.00134
Sn3 0.00158 0.00589 -0.00178
Sn4 -0.00030 -0.00016 -0.00610

F8 moved by -0.00143 -0.00021 -0.01493; energy -38878.841980
B1 -0.00111 -0.00090 0.00391
B2 -0.02726 0.02497 -0.07730
B3 0.00156 0.01110 0.00474
B4 0.00004 -0.00019 0.00814
O1 -0.00134 -0.00025 -0.00565
O2 -0.04483 0.03376 -0.03105
F1 0.02508 -0.01815 0.00601
F2 0.00070 0.00088 -0.00121
F3 -0.00044 0.00090 -0.00030
F4 0.00369 0.00650 -0.01043
F5 0.00073 0.01362 0.01282
F6 -0.00103 0.00194 -0.00270
F7 0.00099 0.00036 -0.00060
F8 0.04720 -0.05434 0.10197
F9 0.00130 0.00009 -0.00374
F10 0.00150 -0.00054 -0.00314
F11 -0.00151 -0.00041 -0.00346
F12 0.00109 -0.00094 -0.00315
F13 0.00031 0.00012 -0.00257
F14 -0.00376 -0.00435 0.00065
F15 -0.00003 -0.00058 -0.00649
F16 0.00019 0.00077 -0.00160
Sn1 -0.00116 -0.00021 0.00574
Sn2 -0.00234 -0.00387 -0.00700
Sn3 -0.00086 -0.00851 0.00615
Sn4 0.00127 -0.00179 0.01027

F9 moved by 0.01500 0.00000 -0.00001; energy -38878.841236
B1 -0.00061 0.00164 0.00171
B2 0.00061 -0.00084 0.00382
B3 -0.00096 -0.00107 -0.00104
B4 0.11992 -0.00179 -0.07675
O1 -0.01268 -0.00139 -0.00621
O2 -0.00223 0.00524 -0.00380
F1 0.00018 -0.00005 -0.00125
F2 0.00005 0.00108 -0.00042
F3 0.00116 -0.00137 -0.00137
F4 0.00090 -0.00083 -0.00214
F5 -0.00060 0.00040 -0.00152
F6 -0.00075 0.00095 -0.00029
F7 0.00098 -0.00006 -0.00121
F8 0.00038 -0.00071 -0.00062
F9 -0.20377 0.00197 0.14855
F10 0.00106 0.00089 0.00094
F11 0.00023 0.00501 -0.00151
F12 0.00107 -0.00186 0.00192
F13 0.03612 0.03651 -0.03982
F14 -0.00017 0.00054 -0.00007
F15 0.00096 -0.00026 0.00120
F16 0.05510 -0.04236 -0.02980
Sn1 0.00116 -0.00122 0.00472
Sn2 -0.00076 0.00230 0.00241
Sn3 0.00233 -0.01005 0.00783
Sn4 0.00030 0.00732 -0.00529

F9 moved by -0.01500 0.00000 0.00001; energy -38878.841193
B1 -0.00110 -0.00356 -0.00288
B2 0.00010 0.00058 -0.00459
B3 -0.00076 0.00203 0.00179
B4 -0.12674 0.00273 0.09009
O1 0.01194 -0.00019 0.00186
O2 -0.00021 -0.00329 -0.00065
F1 -0.00144 -0.00043 0.00313
F2 -0.00174 0.00084 0.00312
F3 0.00012 0.00077 0.00253
F4 0.00103 0.00212 0.00332
F5 0.00061 -0.00084 0.00176
F6 -0.00093 0.00129 -0.00048
F7 0.00273 0.00030 0.00315
F8 0.00119 -0.00225 0.00164
F9 0.21175 -0.00275 -0.16127
F10 -0.00029 -0.00013 -0.00214
F11 -0.00249 -0.00585 -0.00064
F12 0.00016 0.00158 -0.00363
F13 -0.03565 -0.03770 0.04044
F14 0.00015 0.00021 0.00079
F15 -0.00021 0.00118 -0.00103
F16 -0.05483 0.04269 0.03136
Sn1 -0.00215 0.00142 -0.00571
Sn2 -0.00038 0.00114 -0.00804
Sn3 -0.00153 0.00731 -0.00340
Sn4 0.00069 -0.00922 0.00948

F9 moved by 0.00504 0.01413 -0.00001; energy -38878.842004
B1 0.00006 -0.00043 -0.00181
B2 0.00037 -0.00084 0.00157
B3 -0.00201 -0.00097 -0.00364
B4 0.04005 0.06216 -0.02535
O1 -0.00645 -0.01513 0.00450
O2 -0.00148 0.00478 -0.00236
F1 -0.00015 -0.00003 -0.00024
F2 -0.00055 0.00091 0.00040
F3 0.00104 -0.00150 -0.00040
F4 0.00072 -0.00076 -0.00137
F5 -0.00029 0.00039 -0.00078
F6 -0.00111 0.00251 -0.00015
F7 0.00131 0.00011 0.00041
F8 0.00052 -0.00111 0.00002
F9 -0.06733 -0.08483 0.05522
F10 0.00104 0.00123 0.00147
F11 0.00496 0.01256 -0.00341
F12 -0.00138 0.00550 0.00185
F13 0.04869 0.02709 -0.04465
F14 -0.00004 -0.00006 0.00083
F15 0.00121 0.00220 0.00245
F16 -0.01937 -0.00080 0.00949
Sn1 0.00070 0.00101 0.00462
Sn2 -0.00076 0.00267 -0.00044
Sn3 0.00079 -0.00457 0.00623
Sn4 -0.00052 -0.01209 -0.00447

F9 moved by -0.00504 -0.01413 0.00001; energy -38878.842001
B1 -0.00179 -0.00141 0.00067
B2 0.00034 0.00058 -0.00229
B3 0.00033 0.00193 0.00438
B4 -0.04030 -0.06104 0.02813
O1 0.00560 0.01350 -0.00882
O2 -0.00097 -0.00282 -0.00212
F1 -0.00110 -0.00045 0.00209
F2 -0.00113 0.00100 0.00227
F3 0.00025 0.00089 0.00154
F4 0.00121 0.00204 0.00253
F5 0.00030 -0.00083 0.00100
F6 -0.00056 -0.00028 -0.00058
F7 0.00240 0.00012 0.00150
F8 0.00104 -0.00184 0.00099
F9 0.06808 0.08501 -0.05599
F10 -0.00033 -0.00043 -0.00262
F11 -0.00691 -0.01293 0.00110
F12 0.00258 -0.00581 -0.00363
F13 -0.04920 -0.02781 0.04550
F14 0.00001 0.00081 -0.00012
F15 -0.00044 -0.00132 -0.00233
F16 0.02127 -0.00081 -0.00932
Sn1 -0.00169 -0.00083 -0.00555
Sn2 -0.00037 0.00076 -0.00513
Sn3 -0.00011 0.00186 -0.00178
Sn4 0.00150 0.01009 0.00855

F9 moved by 0.00143 0.00021 0.01493; energy -38878.840962
B1 -0.00822 -0.02341 -0.00857
B2 -0.00039 0.00105 -0.01233
B3 -0.00059 0.00174 -0.00163
B4 -0.07031 0.00224 0.16314
O1 -0.00669 0.00870 0.08661
O2 0.00149 -0.00688 0.00319
F1 -0.00280 -0.00062 0.00695
F2 -0.00407 0.00509 0.00963
F3 -0.00023 0.00097 0.00605
F4 -0.00019 0.00287 0.00613
F5 0.00130 -0.00122 0.00432
F6 -0.00079 0.00519 -0.00206
F7 0.00617 0.00116 0.00604
F8 0.00179 -0.00355 0.00372
F9 0.14062 0.00228 -0.25792
F10 0.00214 0.00240 -0.00094
F11 -0.00403 -0.00561 -0.00481
F12 0.00213 -0.00715 -0.00359
F13 -0.03280 -0.02581 0.00953
F14 0.00011 -0.00072 0.00267
F15 -0.00068 0.00405 0.00042
F16 -0.02511 0.01874 -0.00436
Sn1 -0.00134 0.01142 -0.01170
Sn2 0.00057 0.00151 -0.01749
Sn3 -0.00023 0.01223 -0.00274
Sn4 0.00217 -0.00668 0.01972

F9 moved by -0.00143 -0.00021 -0.01493; energy -38878.841035
B1 0.00632 0.02111 0.00760
B2 0.00110 -0.00133 0.01162
B3 -0.00109 -0.00080 0.00223
B4 0.05803 -0.00116 -0.14814
O1 0.00536 -0.00986 -0.08721
O2 -0.00397 0.00901 -0.00764
F1 0.00156 0.00015 -0.00510
F2 0.00238 -0.00303 -0.00690
F3 0.00153 -0.00163 -0.00489
F4 0.00210 -0.00165 -0.00502
F5 -0.00130 0.00080 -0.00410
F6 -0.00088 -0.00287 0.00117
F7 -0.00244 -0.00088 -0.00416
F8 -0.00023 0.00061 -0.00271
F9 -0.12810 -0.00288 0.24343
F10 -0.00145 -0.00164 -0.00014
F11 0.00184 0.00475 0.00286
F12 -0.00097 0.00709 0.00200
F13 0.03356 0.02561 -0.01057
F14 -0.00013 0.00147 -0.00192
F15 0.00145 -0.00329 -0.00029
F16 0.02688 -0.02002 0.00415
Sn1 0.00036 -0.01105 0.01088
Sn2 -0.00170 0.00195 0.01195
Sn3 0.00098 -0.01516 0.00683
Sn4 -0.00121 0.00471 -0.01594

F10 moved by 0.01500 0.00000 -0.00001; energy -38878.841169
B1 -0.00076 -0.00148 0.00204
B2 0.00203 0.00066 0.00307
B3 0.11263 -0.02137 -0.08637
B4 0.00258 -0.00026 0.00184
O1 -0.00106 -0.00067 -0.00290
O2 -0.01185 -0.01068 -0.01073
F1 0.00002 -0.00029 -0.00142
F2 -0.00024 0.00121 0.00000
F3 0.00072 -0.00147 -0.00185
F4 0.00127 -0.00032 -0.00073
F5 -0.00026 -0.00133 -0.00014
F6 -0.00102 0.00186 -0.00168
F7 0.00118 0.00046 -0.00033
F8 0.00074 -0.00130 -0.00062
F9 0.00080 0.00047 0.00140
F10 -0.21530 0.05018 0.15092
F11 0.00328 -0.00194 0.00449
F12 0.00170 0.00000 0.00122
F13 0.00017 -0.00035 -0.00036
F14 0.00320 0.01178 -0.03549
F15 0.11370 -0.02471 -0.01681
F16 -0.00045 0.00241 -0.00078
Sn1 -0.00076 0.00112 0.00319
Sn2 0.00025 0.00082 0.00145
Sn3 -0.00161 0.00100 -0.00244
Sn4 -0.01096 -0.00581 -0.00700

F10 moved by -0.01500 0.00000 0.00001; energy -38878.841190
B1 -0.00105 -0.00064 -0.00328
B2 -0.00149 -0.00089 -0.00404
B3 -0.10912 0.01924 0.07765
B4 -0.00310 0.00085 0.00095
O1 0.00021 -0.00084 -0.00058
O2 0.00915 0.01323 0.00687
F1 -0.00130 -0.00019 0.00342
F2 -0.00147 0.00075 0.00277
F3 0.00055 0.00088 0.00307
F4 0.00064 0.00162 0.00194
F5 0.00030 0.00092 0.00041
F6 -0.00065 0.00041 0.00090
F7 0.00257 -0.00021 0.00230
F8 0.00085 -0.00170 0.00166
F9 -0.00055 -0.00051 -0.00206
F10 0.20957 -0.04558 -0.14174
F11 -0.00561 0.00103 -0.00671
F12 -0.00044 -0.00037 -0.00298
F13 0.00075 0.00011 -0.00013
F14 -0.00376 -0.01108 0.03626
F15 -0.11073 0.02432 0.01557
F16 0.00193 -0.00350 0.00117
Sn1 -0.00022 -0.00083 -0.00426
Sn2 -0.00138 0.00262 -0.00721
Sn3 0.00230 -0.00373 0.00688
Sn4 0.01205 0.00408 0.01113

F10 moved by 0.00504 0.01413 -0.00001; energy -38878.842091
B1 -0.00083 -0.00215 0.00052
B2 -0.00799 0.00172 -0.00784
B3 0.00574 0.07017 0.01088
B4 0.00115 -0.00085 -0.00245
O1 -0.00041 -0.00065 -0.00115
O2 -0.01198 0.03007 0.04076
F1 -0.00053 -0.00032 0.00462
F2 -0.00044 0.00141 0.00074
F3 0.00074 -0.00132 -0.00120
F4 0.00117 -0.00029 -0.00007
F5 0.00155 0.00220 0.00035
F6 -0.00097 0.00184 -0.00133
F7 0.00142 0.00053 0.00027
F8 0.00178 -0.00320 0.00096
F9 0.00086 0.00080 0.00211
F10 -0.02544 -0.08790 -0.00385
F11 -0.00275 0.01143 -0.00065
F12 -0.00008 0.00345 0.00100
F13 0.00107 -0.00106 0.00119
F14 0.01660 0.00131 -0.04568
F15 0.02096 -0.01637 0.00087
F16 -0.00031 0.00263 0.00011
Sn1 -0.00079 0.00199 0.00047
Sn2 0.00028 0.00095 0.00048
Sn3 0.00042 -0.01626 0.00073
Sn4 -0.00122 -0.00014 -0.00186

F10 moved by -0.00504 -0.01413 0.00001; energy -38878.842074
B1 -0.00098 0.00001 -0.00175
B2 0.00868 -0.00202 0.00690
B3 -0.00797 -0.06855 -0.00908
B4 -0.00168 0.00138 0.00518
O1 -0.00043 -0.00085 -0.00231
O2 0.00987 -0.02817 -0.04586
F1 -0.00075 -0.00016 -0.00269
F2 -0.00127 0.00056 0.00203
F3 0.00054 0.00073 0.00242
F4 0.00075 0.00159 0.00129
F5 -0.00153 -0.00261 -0.00008
F6 -0.00070 0.00043 0.00054
F7 0.00233 -0.00029 0.00170
F8 -0.00021 0.00022 0.00010
F9 -0.00055 -0.00085 -0.00276
F10 0.02746 0.08881 0.00221
F11 0.00070 -0.01262 -0.00142
F12 0.00130 -0.00371 -0.00273
F13 -0.00013 0.00083 -0.00163
F14 -0.01671 -0.00093 0.04604
F15 -0.02128 0.01742 -0.00066
F16 0.00177 -0.00364 0.00027
Sn1 -0.00020 -0.00170 -0.00154
Sn2 -0.00142 0.00250 -0.00624
Sn3 0.00025 0.01356 0.00374
Sn4 0.00215 -0.00198 0.00631

F10 moved by 0.00143 0.00021 0.01493; energy -38878.840928
B1 -0.00131 -0.00130 -0.00754
B2 -0.00707 -0.00129 -0.01404
B3 -0.06299 0.02824 0.15999
B4 -0.00556 -0.00308 -0.00530
O1 0.00172 -0.00032 0.00313
O2 -0.01213 0.05173 0.03509
F1 -0.00216 -0.00054 0.00841
F2 -0.00244 0.00068 0.00502
F3 0.00035 0.00212 0.00575
F4 0.00038 0.00281 0.00416
F5 0.00159 0.00223 0.00141
F6 -0.00049 -0.00016 0.00255
F7 0.00366 -0.00045 0.00426
F8 0.00181 -0.00286 0.00293
F9 0.00175 0.00165 -0.00072
F10 0.12012 -0.04971 -0.25541
F11 -0.00380 -0.01404 -0.00961
F12 0.00292 -0.00270 -0.00758
F13 0.00314 0.00160 0.00786
F14 -0.03715 -0.02495 0.06227
F15 -0.01269 0.00651 -0.01650
F16 0.00206 -0.00315 0.00203
Sn1 -0.00054 -0.00040 -0.01037
Sn2 -0.00166 0.00320 -0.01321
Sn3 0.00210 -0.00654 0.02280
Sn4 0.00842 0.01072 0.01260

F10 moved by -0.00143 -0.00021 -0.01493; energy -38878.840884
B1 -0.00050 -0.00084 0.00631
B2 0.00776 0.00099 0.01312
B3 0.07259 -0.03189 -0.17122
B4 0.00497 0.00355 0.00809
O1 -0.00255 -0.00117 -0.00660
O2 0.01021 -0.05090 -0.03996
F1 0.00088 0.00008 -0.00645
F2 0.00073 0.00129 -0.00225
F3 0.00092 -0.00271 -0.00455
F4 0.00154 -0.00151 -0.00295
F5 -0.00157 -0.00265 -0.00113
F6 -0.00118 0.00244 -0.00334
F7 0.00009 0.00070 -0.00229
F8 -0.00023 -0.00012 -0.00185
F9 -0.00146 -0.00169 0.00004
F10 -0.13196 0.05500 0.26757
F11 0.00153 0.01301 0.00731
F12 -0.00165 0.00239 0.00577
F13 -0.00211 -0.00178 -0.00805
F14 0.03859 0.02663 -0.06334
F15 0.01264 -0.00532 0.01711
F16 -0.00059 0.00213 -0.00165
Sn1 -0.00045 0.00070 0.00929
Sn2 0.00055 0.00023 0.00746
Sn3 -0.00144 0.00398 -0.01841
Sn4 -0.00730 -0.01254 -0.00806

F11 moved by 0.01500 0.00000 -0.00001; energy -38878.842177
B1 -0.00088 -0.00084 -0.00223
B2 -0.00072 -0.00009 -0.00252
B3 0.00315 0.00300 0.00372
B4 -0.00432 0.00062 0.00420
O1 0.00032 -0.00078 -0.00110
O2 -0.00082 -0.00106 0.00115
F1 -0.00105 -0.00029 0.00244
F2 -0.00130 0.00081 0.00229
F3 0.00034 0.00057 0.00167
F4 0.00060 0.00160 0.00171
F5 0.00024 -0.00044 0.00066
F6 0.00031 -0.00032 -0.00012
F7 0.00246 -0.00018 0.00199
F8 0.00114 -0.00185 0.00091
F9 0.00154 0.00580 -0.00353
F10 0.00486 -0.00298 -0.00370
F11 -0.07913 -0.01812 -0.00955
F12 0.04293 -0.00218 -0.00256
F13 0.00397 0.00045 -0.00060
F14 -0.00037 0.00111 -0.00068
F15 0.00150 0.00621 -0.00376
F16 0.00421 -0.00368 0.00189
Sn1 0.00004 -0.00045 -0.00308
Sn2 -0.00031 0.00124 -0.00513
Sn3 0.00344 -0.00405 -0.00037
Sn4 0.01785 0.01588 0.01627

F11 moved by -0.01500 0.00000 0.00001; energy -38878.842232
B1 -0.00094 -0.00129 0.00095
B2 0.00143 -0.00014 0.00163
B3 -0.00480 -0.00194 -0.00286
B4 0.00370 -0.00011 -0.00139
O1 -0.00114 -0.00072 -0.00235
O2 -0.00155 0.00295 -0.00553
F1 -0.00024 -0.00019 -0.00047
F2 -0.00043 0.00115 0.00051
F3 0.00092 -0.00112 -0.00042
F4 0.00131 -0.00026 -0.00046
F5 -0.00018 -0.00005 -0.00035
F6 -0.00195 0.00256 -0.00065
F7 0.00131 0.00042 0.00001
F8 0.00045 -0.00113 0.00015
F9 -0.00118 -0.00583 0.00279
F10 -0.00402 0.00386 0.00241
F11 0.07261 0.01605 0.00734
F12 -0.04176 0.00123 -0.00016
F13 -0.00302 -0.00061 0.00017
F14 0.00038 -0.00029 0.00137
F15 -0.00084 -0.00516 0.00369
F16 -0.00266 0.00257 -0.00143
Sn1 -0.00102 0.00072 0.00194
Sn2 -0.00080 0.00217 -0.00069
Sn3 -0.00312 0.00142 0.00466
Sn4 -0.01244 -0.01626 -0.01089

F11 moved by 0.00504 0.01413 -0.00001; energy -38878.842075
B1 -0.00107 0.00127 -0.00570
B2 0.00265 0.00411 -0.00125
B3 0.00209 -0.00168 0.01917
B4 -0.00697 -0.00440 0.00586
O1 0.00046 -0.00010 -0.00079
O2 -0.00332 -0.00595 -0.00846
F1 -0.00174 -0.00103 0.00275
F2 -0.00251 0.00008 0.00450
F3 -0.00050 0.00251 0.00374
F4 0.00028 0.00378 0.00397
F5 0.00092 -0.00401 0.00301
F6 0.00024 -0.00259 0.00300
F7 0.00367 -0.00090 0.00374
F8 0.00082 -0.00196 0.00063
F9 0.00562 0.01256 -0.00685
F10 0.00037 0.01187 -0.01450
F11 -0.04316 -0.08262 -0.03381
F12 0.01535 -0.00658 -0.00228
F13 0.00482 0.00498 0.00080
F14 0.00132 0.00583 -0.00326
F15 0.00396 0.01168 -0.01223
F16 -0.00050 -0.00207 -0.00087
Sn1 0.00015 -0.00232 -0.00707
Sn2 0.00038 -0.00027 -0.00962
Sn3 0.00153 0.03247 0.03484
Sn4 0.01513 0.02534 0.02066

F11 moved by -0.00504 -0.01413 0.00001; energy -38878.842096
B1 -0.00074 -0.00343 0.00454
B2 -0.00199 -0.00440 0.00040
B3 -0.00368 0.00275 -0.01846
B4 0.00649 0.00487 -0.00312
O1 -0.00131 -0.00139 -0.00270
O2 0.00090 0.00792 0.00416
F1 0.00047 0.00055 -0.00083
F2 0.00082 0.00189 -0.00176
F3 0.00179 -0.00312 -0.00255
F4 0.00163 -0.00251 -0.00278
F5 -0.00091 0.00359 -0.00276
F6 -0.00188 0.00488 -0.00386
F7 0.00006 0.00116 -0.00180
F8 0.00076 -0.00102 0.00042
F9 -0.00553 -0.01317 0.00637
F10 0.00020 -0.01086 0.01322
F11 0.04001 0.08251 0.03396
F12 -0.01454 0.00631 0.00041
F13 -0.00388 -0.00518 -0.00122
F14 -0.00134 -0.00508 0.00400
F15 -0.00301 -0.01046 0.01203
F16 0.00190 0.00108 0.00125
Sn1 -0.00114 0.00263 0.00605
Sn2 -0.00152 0.00372 0.00396
Sn3 -0.00114 -0.03659 -0.03303
Sn4 -0.01240 -0.02669 -0.01593

F11 moved by 0.00143 0.00021 0.01493; energy -38878.841990
B1 -0.00112 0.00371 -0.01215
B2 -0.00070 0.00065 -0.00917
B3 -0.00085 0.00446 0.01159
B4 -0.00456 0.00164 -0.00003
O1 0.00123 -0.00220 0.00264
O2 0.00228 -0.00116 0.00821
F1 -0.00268 -0.00056 0.00648
F2 -0.00399 -0.00038 0.00754
F3 -0.00062 0.00282 0.00535
F4 0.00027 0.00430 0.00549
F5 0.00148 -0.00244 0.00397
F6 -0.00214 -0.00303 0.01308
F7 0.00498 -0.00144 0.00590
F8 0.00191 -0.00323 0.00285
F9 -0.00007 -0.00154 -0.00451
F10 0.00634 -0.00132 -0.00996
F11 -0.01654 -0.03451 -0.10103
F12 0.00504 -0.00300 -0.00683
F13 0.00294 0.00243 0.00178
F14 0.00205 0.00396 -0.00090
F15 -0.00656 -0.00248 -0.00483
F16 0.00516 -0.00366 0.00170
Sn1 -0.00015 -0.00123 -0.01113
Sn2 0.00034 0.00090 -0.01459
Sn3 0.00274 0.03306 0.06264
Sn4 0.00321 0.00423 0.03588

F11 moved by -0.00143 -0.00021 -0.01493; energy -38878.842005
B1 -0.00069 -0.00578 0.01098
B2 0.00147 -0.00083 0.00845
B3 -0.00086 -0.00349 -0.01111
B4 0.00401 -0.00108 0.00292
O1 -0.00209 0.00068 -0.00617
O2 -0.00486 0.00316 -0.01319
F1 0.00143 0.00008 -0.00464
F2 0.00229 0.00234 -0.00480
F3 0.00190 -0.00345 -0.00420
F4 0.00166 -0.00304 -0.00433
F5 -0.00148 0.00199 -0.00372
F6 0.00035 0.00528 -0.01354
F7 -0.00125 0.00169 -0.00396
F8 -0.00037 0.00028 -0.00184
F9 0.00039 0.00149 0.00378
F10 -0.00560 0.00214 0.00893
F11 0.01527 0.03678 0.10288
F12 -0.00401 0.00263 0.00519
F13 -0.00200 -0.00264 -0.00226
F14 -0.00209 -0.00324 0.00166
F15 0.00737 0.00346 0.00503
F16 -0.00360 0.00260 -0.00130
Sn1 -0.00085 0.00154 0.01019
Sn2 -0.00148 0.00255 0.00898
Sn3 -0.00281 -0.03910 -0.06220
Sn4 -0.00210 -0.00604 -0.03175

F12 moved by 0.01500 0.00000 -0.00001; energy -38878.842072
B1 -0.00069 -0.00126 0.00185
B2 0.00332 0.00136 0.00289
B3 -0.00757 -0.00326 -0.00544
B4 0.00248 -0.00071 0.00167
O1 -0.00118 -0.00058 -0.00303
O2 0.00217 0.00828 -0.00728
F1 -0.00039 -0.00037 -0.00080
F2 -0.00007 0.00133 -0.00002
F3 0.00115 -0.00149 -0.00078
F4 0.00129 -0.00084 -0.00106
F5 0.00036 -0.00164 0.00121
F6 -0.00113 0.00182 -0.00166
F7 0.00104 0.00049 -0.00042
F8 0.00033 -0.00144 0.00007
F9 0.00059 -0.00236 0.00126
F10 0.00142 -0.00072 0.00168
F11 0.04116 0.00064 -0.00008
F12 -0.09509 0.01562 0.02082
F13 -0.00012 -0.00044 -0.00068
F14 0.00331 0.00140 0.00205
F15 0.00529 -0.00603 0.00289
F16 -0.00088 0.00107 -0.00266
Sn1 -0.00082 0.00078 0.00234
Sn2 -0.00109 0.00250 0.00024
Sn3 0.04050 -0.01818 -0.02027
Sn4 0.00464 0.00400 0.00519

F12 moved by -0.01500 0.00000 0.00001; energy -38878.842081
B1 -0.00111 -0.00086 -0.00295
B2 -0.00259 -0.00161 -0.00359
B3 0.00585 0.00420 0.00598
B4 -0.00290 0.00124 0.00115
O1 0.00030 -0.00093 -0.00050
O2 -0.00456 -0.00616 0.00268
F1 -0.00084 -0.00010 0.00262
F2 -0.00160 0.00065 0.00272
F3 0.00015 0.00083 0.00189
F4 0.00064 0.00206 0.00218
F5 -0.00038 0.00124 -0.00099
F6 -0.00055 0.00048 0.00084
F7 0.00268 -0.00023 0.00232
F8 0.00123 -0.00151 0.00093
F9 -0.00033 0.00217 -0.00183
F10 -0.00071 0.00152 -0.00275
F11 -0.04353 -0.00087 -0.00106
F12 0.09084 -0.01497 -0.02145
F13 0.00105 0.00016 0.00019
F14 -0.00335 -0.00070 -0.00131
F15 -0.00442 0.00697 -0.00266
F16 0.00236 -0.00203 0.00294
Sn1 -0.00019 -0.00043 -0.00321
Sn2 -0.00005 0.00096 -0.00576
Sn3 -0.03402 0.01380 0.02271
Sn4 -0.00396 -0.00589 -0.00111

F12 moved by 0.00504 0.01413 -0.00001; energy -38878.842273
B1 -0.00098 0.00045 -0.00373
B2 0.00346 0.00362 -0.00088
B3 0.00358 -0.00601 0.00618
B4 -0.00165 -0.00554 0.00641
O1 -0.00044 0.00015 -0.00227
O2 0.00540 -0.00038 -0.00889
F1 -0.00196 -0.00115 0.00268
F2 -0.00184 0.00029 0.00337
F3 -0.00013 0.00243 0.00368
F4 0.00025 0.00325 0.00316
F5 -0.00049 -0.00359 0.00292
F6 -0.00049 -0.00071 0.00155
F7 0.00299 -0.00060 0.00266
F8 0.00089 -0.00202 0.00111
F9 -0.00130 0.00543 -0.00648
F10 0.00089 0.00353 -0.00230
F11 0.01168 -0.00610 -0.00330
F12 -0.01600 -0.06542 -0.03300
F13 0.00074 0.00430 0.00046
F14 -0.00013 0.00565 -0.00012
F15 -0.00719 0.00927 -0.00394
F16 0.00076 -0.00074 -0.00577
Sn1 0.00038 -0.00290 -0.00536
Sn2 -0.00020 0.00021 -0.00897
Sn3 0.00317 0.01768 0.00860
Sn4 -0.00138 0.03890 0.04220

F12 moved by -0.00504 -0.01413 0.00001; energy -38878.842278
B1 -0.00083 -0.00258 0.00253
B2 -0.00271 -0.00384 0.00006
B3 -0.00524 0.00707 -0.00541
B4 0.00113 0.00604 -0.00362
O1 -0.00041 -0.00165 -0.00123
O2 -0.00768 0.00237 0.00426
F1 0.00069 0.00067 -0.00078
F2 0.00013 0.00168 -0.00061
F3 0.00141 -0.00302 -0.00249
F4 0.00166 -0.00196 -0.00196
F5 0.00047 0.00315 -0.00262
F6 -0.00118 0.00298 -0.00234
F7 0.00076 0.00084 -0.00070
F8 0.00068 -0.00095 -0.00007
F9 0.00164 -0.00551 0.00582
F10 -0.00018 -0.00274 0.00116
F11 -0.01357 0.00514 0.00122
F12 0.01775 0.06348 0.02929
F13 0.00019 -0.00451 -0.00092
F14 0.00008 -0.00494 0.00080
F15 0.00775 -0.00814 0.00405
F16 0.00072 -0.00025 0.00614
Sn1 -0.00136 0.00319 0.00432
Sn2 -0.00092 0.00322 0.00327
Sn3 -0.00274 -0.02043 -0.00426
Sn4 0.00181 -0.03935 -0.03592

F12 moved by 0.00143 0.00021 0.01493; energy -38878.842104
B1 -0.00119 -0.00117 -0.00778
B2 0.00346 0.00494 -0.01018
B3 0.00024 0.00330 0.01121
B4 -0.00523 0.00057 -0.00122
O1 0.00145 -0.00061 0.00205
O2 -0.00701 -0.00540 0.00085
F1 -0.00344 -0.00126 0.00680
F2 -0.00263 0.00049 0.00550
F3 -0.00024 0.00316 0.00553
F4 0.00000 0.00396 0.00494
F5 -0.00325 -0.00241 0.00976
F6 -0.00043 -0.00054 0.00253
F7 0.00373 -0.00061 0.00450
F8 0.00138 -0.00384 0.00275
F9 0.00293 0.00174 -0.00337
F10 0.00256 0.00157 -0.00730
F11 0.00177 -0.00141 -0.00697
F12 0.01318 -0.04155 -0.09000
F13 0.00074 0.00258 0.00184
F14 0.00012 0.00267 -0.00002
F15 -0.00088 -0.00166 -0.00760
F16 0.00115 -0.00416 0.00999
Sn1 0.00040 -0.00168 -0.01045
Sn2 -0.00033 0.00025 -0.01371
Sn3 -0.00547 0.00817 0.02878
Sn4 -0.00300 0.03287 0.06154

F12 moved by -0.00143 -0.00021 -0.01493; energy -38878.842140
B1 -0.00063 -0.00098 0.00656
B2 -0.00283 -0.00528 0.00930
B3 -0.00191 -0.00231 -0.01050
B4 0.00464 -0.00001 0.00403
O1 -0.00228 -0.00090 -0.00552
O2 0.00468 0.00733 -0.00524
F1 0.00218 0.00079 -0.00488
F2 0.00092 0.00148 -0.00273
F3 0.00152 -0.00374 -0.00432
F4 0.00192 -0.00266 -0.00372
F5 0.00338 0.00202 -0.00985
F6 -0.00124 0.00282 -0.00333
F7 0.00002 0.00086 -0.00253
F8 0.00020 0.00088 -0.00170
F9 -0.00262 -0.00184 0.00270
F10 -0.00182 -0.00076 0.00613
F11 -0.00384 0.00061 0.00476
F12 -0.01151 0.03855 0.08576
F13 0.00018 -0.00279 -0.00228
F14 -0.00014 -0.00195 0.00075
F15 0.00165 0.00253 0.00774
F16 0.00026 0.00297 -0.00917
Sn1 -0.00138 0.00197 0.00937
Sn2 -0.00078 0.00318 0.00797
Sn3 0.00606 -0.01080 -0.02436
Sn4 0.00339 -0.03197 -0.05496

F13 moved by 0.01500 0.00000 -0.00001; energy -38878.841502
B1 -0.00361 -0.01267 -0.00066
B2 0.00047 -0.00043 -0.00155
B3 -0.00011 0.00006 -0.00236
B4 0.11386 0.08932 0.00134
O1 0.02479 0.04448 0.03112
O2 -0.00109 0.00224 -0.00113
F1 -0.00109 -0.00031 0.00191
F2 -0.00116 0.00256 0.00284
F3 0.00019 0.00036 0.00166
F4 0.00140 -0.00018 -0.00353
F5 -0.00001 -0.00014 0.00039
F6 0.00015 0.00696 -0.00313
F7 0.00443 0.00127 0.00217
F8 0.00078 -0.00150 0.00067
F9 0.03624 0.03966 -0.03814
F10 0.00008 0.00114 0.00208
F11 0.00238 0.00291 0.00102
F12 0.00004 0.00034 -0.00054
F13 -0.17042 -0.15420 0.00022
F14 -0.00005 -0.00008 0.00122
F15 0.00073 0.00003 0.00149
F16 -0.01086 -0.02021 0.00263
Sn1 0.00241 0.00244 0.00240
Sn2 0.00000 0.00322 -0.00302
Sn3 -0.00027 -0.00415 0.00369
Sn4 0.00074 -0.00313 -0.00281

F13 moved by -0.01500 0.00000 0.00001; energy -38878.841502
B1 0.00177 0.01064 -0.00043
B2 0.00024 0.00017 0.00074
B3 -0.00157 0.00092 0.00307
B4 -0.11251 -0.08203 0.00123
O1 -0.02560 -0.04514 -0.03410
O2 -0.00134 -0.00031 -0.00330
F1 -0.00017 -0.00017 0.00000
F2 -0.00054 -0.00058 -0.00009
F3 0.00109 -0.00096 -0.00048
F4 0.00053 0.00147 0.00471
F5 0.00002 -0.00030 -0.00013
F6 -0.00181 -0.00472 0.00232
F7 -0.00071 -0.00104 -0.00024
F8 0.00079 -0.00146 0.00036
F9 -0.03554 -0.03865 0.03651
F10 0.00066 -0.00034 -0.00321
F11 -0.00462 -0.00383 -0.00318
F12 0.00121 -0.00067 -0.00120
F13 0.16856 0.14617 -0.00034
F14 0.00003 0.00083 -0.00049
F15 0.00002 0.00089 -0.00133
F16 0.01244 0.01837 -0.00215
Sn1 -0.00321 -0.00224 -0.00316
Sn2 -0.00113 0.00021 -0.00266
Sn3 0.00094 0.00154 0.00063
Sn4 0.00046 0.00121 0.00688

F13 moved by 0.00504 0.01413 -0.00001; energy -38878.839643
B1 -0.00164 -0.02316 -0.00524
B2 0.00003 -0.00053 0.00013
B3 -0.00005 0.00022 -0.00176
B4 0.11610 0.22616 -0.00409
O1 0.04604 0.04660 0.04644
O2 -0.00135 0.00261 -0.00206
F1 -0.00016 0.00015 0.00019
F2 -0.00215 0.00418 0.00436
F3 0.00132 -0.00379 -0.00098
F4 -0.00071 -0.00275 -0.00270
F5 0.00006 0.00009 -0.00003
F6 0.00024 0.01412 -0.00532
F7 0.00591 0.00322 0.00513
F8 0.00072 -0.00160 0.00034
F9 0.04765 0.02825 -0.04123
F10 0.00006 -0.00021 0.00197
F11 0.00054 0.00553 0.00187
F12 0.00015 0.00452 0.00174
F13 -0.20725 -0.37590 0.00571
F14 -0.00009 0.00003 0.00094
F15 0.00065 -0.00028 0.00061
F16 -0.01003 0.07934 -0.01272
Sn1 0.00386 0.01240 0.00622
Sn2 -0.00075 0.00492 -0.00426
Sn3 -0.00008 -0.00658 0.00613
Sn4 0.00094 -0.01753 -0.00142

F13 moved by -0.00504 -0.01413 0.00001; energy -38878.839821
B1 -0.00015 0.02113 0.00404
B2 0.00067 0.00028 -0.00090
B3 -0.00158 0.00075 0.00248
B4 -0.10025 -0.19668 0.00539
O1 -0.04576 -0.04735 -0.04890
O2 -0.00109 -0.00067 -0.00240
F1 -0.00110 -0.00062 0.00169
F2 0.00042 -0.00220 -0.00158
F3 -0.00003 0.00316 0.00214
F4 0.00260 0.00403 0.00380
F5 -0.00004 -0.00052 0.00027
F6 -0.00198 -0.01223 0.00470
F7 -0.00211 -0.00297 -0.00313
F8 0.00085 -0.00137 0.00068
F9 -0.04638 -0.02802 0.03965
F10 0.00068 0.00104 -0.00307
F11 -0.00281 -0.00653 -0.00411
F12 0.00111 -0.00483 -0.00349
F13 0.19012 0.34396 -0.00480
F14 0.00005 0.00072 -0.00021
F15 0.00007 0.00121 -0.00050
F16 0.01105 -0.07804 0.01270
Sn1 -0.00475 -0.01223 -0.00707
Sn2 -0.00038 -0.00144 -0.00139
Sn3 0.00076 0.00400 -0.00175
Sn4 0.00004 0.01544 0.00574

F13 moved by 0.00143 0.00021 0.01493; energy -38878.842015
B1 -0.00047 -0.01291 -0.00198
B2 -0.00001 0.00023 -0.00866
B3 0.00127 -0.00052 -0.00790
B4 0.01414 0.01028 0.07580
O1 0.03643 0.04791 0.01730
O2 0.00013 0.00116 0.00304
F1 -0.00239 -0.00059 0.00544
F2 -0.00139 0.00127 0.00307
F3 -0.00044 0.00264 0.00441
F4 0.00256 0.00343 0.01025
F5 0.00055 -0.00043 0.00264
F6 -0.00107 0.00377 -0.00364
F7 0.00480 0.00173 0.00349
F8 0.00131 -0.00270 0.00284
F9 -0.03569 -0.02936 0.01020
F10 0.00019 0.00197 0.00753
F11 -0.00115 0.00114 0.00120
F12 0.00013 0.00085 0.00131
F13 -0.01779 -0.01318 -0.09962
F14 0.00001 -0.00103 0.00378
F15 0.00059 0.00060 0.00143
F16 -0.00045 -0.01347 -0.01244
Sn1 -0.00312 0.00288 -0.00547
Sn2 -0.00027 -0.00032 -0.01118
Sn3 0.00037 0.00020 -0.00565
Sn4 0.00177 -0.00558 0.00279

F13 moved by -0.00143 -0.00021 -0.01493; energy -38878.842025
B1 -0.00129 0.01090 0.00084
B2 0.00072 -0.00047 0.00780
B3 -0.00300 0.00151 0.00863
B4 -0.01536 -0.01091 -0.07308
O1 -0.03651 -0.04862 -0.02075
O2 -0.00255 0.00073 -0.00746
F1 0.00111 0.00010 -0.00351
F2 -0.00029 0.00067 -0.00036
F3 0.00171 -0.00319 -0.00319
F4 -0.00063 -0.00210 -0.00871
F5 -0.00053 -0.00002 -0.00237
F6 -0.00061 -0.00150 0.00282
F7 -0.00107 -0.00148 -0.00155
F8 0.00026 -0.00028 -0.00179
F9 0.03631 0.02948 -0.01055
F10 0.00048 -0.00122 -0.00891
F11 -0.00106 -0.00207 -0.00334
F12 0.00111 -0.00114 -0.00300
F13 0.01823 0.01381 0.09840
F14 -0.00003 0.00178 -0.00304
F15 0.00018 0.00031 -0.00124
F16 0.00198 0.01175 0.01305
Sn1 0.00220 -0.00271 0.00462
Sn2 -0.00086 0.00369 0.00547
Sn3 0.00032 -0.00278 0.00987
Sn4 -0.00082 0.00376 0.00134

F14 moved by 0.01500 0.00000 -0.00001; energy -38878.842129
B1 -0.00149 -0.00097 -0.00205
B2 0.00050 -0.00286 -0.00074
B3 0.06144 0.00976 -0.00489
B4 -0.00035 0.00080 0.00052
O1 -0.00018 -0.00068 -0.00110
O2 -0.01111 0.02179 -0.00707
F1 -0.00049 -0.00072 0.00088
F2 -0.00150 0.00073 0.00227
F3 0.00085 0.00006 -0.00109
F4 0.00060 0.00163 0.00142
F5 0.00091 0.00085 -0.00032
F6 -0.00063 0.00066 0.00043
F7 0.00291 -0.00029 0.00241
F8 0.00682 0.00296 0.00361
F9 -0.00002 -0.00001 -0.00022
F10 0.00406 0.01685 -0.03915
F11 -0.00147 0.00115 0.00106
F12 0.00395 -0.00143 -0.00102
F13 0.00043 -0.00018 -0.00022
F14 -0.08607 -0.01046 0.00543
F15 0.02198 -0.03509 0.04320
F16 0.00086 -0.00123 0.00057
Sn1 -0.00022 0.00012 -0.00110
Sn2 0.00028 0.00132 -0.00315
Sn3 0.00128 -0.00472 0.00295
Sn4 -0.00335 -0.00007 -0.00265

F14 moved by -0.01500 0.00000 0.00001; energy -38878.842134
B1 -0.00031 -0.00116 0.00091
B2 0.00002 0.00262 -0.00032
B3 -0.06290 -0.00742 0.00440
B4 -0.00015 -0.00026 0.00233
O1 -0.00069 -0.00083 -0.00243
O2 0.00899 -0.01919 0.00257
F1 -0.00077 0.00025 0.00107
F2 -0.00019 0.00124 0.00045
F3 0.00042 -0.00070 0.00226
F4 0.00133 -0.00037 -0.00025
F5 -0.00084 -0.00125 0.00063
F6 -0.00105 0.00163 -0.00126
F7 0.00081 0.00055 -0.00050
F8 -0.00533 -0.00622 -0.00273
F9 0.00030 -0.00007 -0.00048
F10 -0.00289 -0.01603 0.03811
F11 -0.00072 -0.00196 -0.00313
F12 -0.00270 0.00117 -0.00068
F13 0.00051 -0.00005 -0.00026
F14 0.08517 0.01004 -0.00404
F15 -0.02114 0.03543 -0.04234
F16 0.00059 0.00024 -0.00022
Sn1 -0.00077 0.00020 0.00014
Sn2 -0.00140 0.00212 -0.00252
Sn3 -0.00057 0.00196 0.00138
Sn4 0.00430 -0.00198 0.00689

F14 moved by 0.00504 0.01413 -0.00001; energy -38878.840804
B1 -0.00006 -0.00120 0.00225
B2 -0.00989 -0.00745 -0.01818
B3 0.02869 0.17288 -0.09116
B4 0.00064 0.00081 0.00417
O1 -0.00116 -0.00116 -0.00376
O2 0.01221 0.09309 -0.01716
F1 -0.00097 0.00119 0.00496
F2 0.00013 0.00164 -0.00013
F3 0.00009 -0.00320 -0.00363
F4 0.00131 -0.00175 -0.00117
F5 0.00587 0.01087 0.00188
F6 -0.00116 0.00181 -0.00176
F7 0.00032 0.00090 -0.00134
F8 0.00590 0.00037 0.00572
F9 0.00023 -0.00053 -0.00132
F10 0.01242 0.00344 -0.03898
F11 -0.00055 0.00537 0.00297
F12 0.00275 0.00442 0.00116
F13 0.00002 -0.00033 -0.00150
F14 -0.03831 -0.26281 0.16234
F15 -0.02036 0.00762 -0.02112
F16 0.00043 0.00059 -0.00059
Sn1 -0.00046 0.00215 0.00207
Sn2 0.00241 0.00272 0.00553
Sn3 -0.00016 -0.02314 0.00092
Sn4 -0.00033 -0.00831 0.00781

F14 moved by -0.00504 -0.01413 0.00001; energy -38878.840721
B1 -0.00175 -0.00093 -0.00345
B2 0.01053 0.00684 0.01750
B3 -0.03007 -0.18562 0.10580
B4 -0.00113 -0.00027 -0.00141
O1 0.00032 -0.00034 0.00028
O2 -0.01498 -0.09411 0.01338
F1 -0.00027 -0.00163 -0.00309
F2 -0.00184 0.00033 0.00288
F3 0.00119 0.00255 0.00488
F4 0.00061 0.00302 0.00236
F5 -0.00579 -0.01097 -0.00178
F6 -0.00052 0.00047 0.00096
F7 0.00342 -0.00065 0.00330
F8 -0.00448 -0.00331 -0.00477
F9 0.00003 0.00044 0.00068
F10 -0.01145 -0.00218 0.03781
F11 -0.00163 -0.00613 -0.00498
F12 -0.00148 -0.00458 -0.00276
F13 0.00091 0.00010 0.00105
F14 0.03836 0.27903 -0.17577
F15 0.02100 -0.00617 0.02099
F16 0.00102 -0.00158 0.00097
Sn1 -0.00054 -0.00186 -0.00310
Sn2 -0.00354 0.00088 -0.01124
Sn3 0.00076 0.02047 0.00314
Sn4 0.00130 0.00619 -0.00362

F14 moved by 0.00143 0.00021 0.01493; energy -38878.840958
B1 -0.00235 -0.00069 -0.00830
B2 0.00591 -0.00533 0.01327
B3 -0.00137 -0.10662 0.15879
B4 -0.00240 -0.00018 -0.00715
O1 0.00157 -0.00050 0.00397
O2 -0.00615 -0.00077 -0.02339
F1 -0.00033 -0.00042 -0.00109
F2 -0.00296 0.00003 0.00528
F3 0.00095 0.00250 0.01435
F4 0.00018 0.00387 0.00407
F5 -0.00268 -0.00383 -0.00292
F6 -0.00020 -0.00054 0.00328
F7 0.00488 -0.00123 0.00587
F8 0.00317 0.00569 0.00035
F9 -0.00028 0.00062 0.00194
F10 -0.03548 -0.03436 0.06300
F11 -0.00216 -0.00372 -0.00200
F12 0.00264 -0.00131 -0.00141
F13 0.00131 0.00019 0.00305
F14 -0.00316 0.17867 -0.24711
F15 0.03637 -0.03994 0.03529
F16 0.00169 -0.00296 0.00260
Sn1 -0.00055 -0.00287 -0.01010
Sn2 -0.00319 0.00510 -0.01349
Sn3 0.00288 0.00030 0.01192
Sn4 0.00171 0.00829 -0.01007

F14 moved by -0.00143 -0.00021 -0.01493; energy -38878.840987
B1 0.00058 -0.00145 0.00720
B2 -0.00532 0.00509 -0.01446
B3 -0.00108 0.09600 -0.15112
B4 0.00188 0.00070 0.01008
O1 -0.00246 -0.00101 -0.00755
O2 0.00391 0.00366 0.01877
F1 -0.00097 -0.00006 0.00308
F2 0.00128 0.00196 -0.00257
F3 0.00038 -0.00313 -0.01367
F4 0.00175 -0.00264 -0.00291
F5 0.00274 0.00347 0.00328
F6 -0.00149 0.00284 -0.00413
F7 -0.00119 0.00151 -0.00400
F8 -0.00172 -0.00882 0.00073
F9 0.00059 -0.00068 -0.00271
F10 0.03492 0.03399 -0.06233
F11 -0.00006 0.00277 -0.00023
F12 -0.00137 0.00096 -0.00037
F13 -0.00038 -0.00041 -0.00356
F14 0.00419 -0.16511 0.23951
F15 -0.03483 0.03985 -0.03474
F16 -0.00024 0.00197 -0.00227
Sn1 -0.00043 0.00322 0.00919
Sn2 0.00213 -0.00169 0.00792
Sn3 -0.00214 -0.00283 -0.00748
Sn4 -0.00067 -0.01017 0.01433

F15 moved by 0.01500 0.00000 -0.00001; energy -38878.840385
B1 -0.00108 0.00015 -0.00487
B2 -0.00515 0.00140 -0.01491
B3 0.13661 -0.00873 0.04272
B4 -0.00270 0.00215 0.00090
O1 0.00027 -0.00114 -0.00014
O2 0.04329 0.03442 0.03883
F1 -0.00168 -0.00051 0.00549
F2 -0.00184 0.00060 0.00357
F3 0.00048 0.00153 0.00384
F4 0.00039 0.00234 0.00268
F5 0.00294 0.00325 0.00290
F6 -0.00010 -0.00050 0.00216
F7 0.00305 -0.00052 0.00310
F8 0.00408 -0.00374 0.00057
F9 0.00072 0.00062 -0.00149
F10 0.11159 -0.01665 -0.02323
F11 0.00007 0.00285 -0.00822
F12 0.00544 -0.00986 -0.00243
F13 0.00082 0.00007 -0.00006
F14 0.02159 -0.02903 0.03421
F15 -0.31505 0.02356 -0.07967
F16 0.00173 -0.00596 0.00147
Sn1 0.00014 -0.00138 -0.00575
Sn2 -0.00174 0.00203 -0.00943
Sn3 -0.00041 -0.00543 0.01131
Sn4 -0.00345 0.00847 -0.00355

F15 moved by -0.01500 0.00000 0.00001; energy -38878.840254
B1 -0.00073 -0.00229 0.00371
B2 0.00588 -0.00169 0.01412
B3 -0.16003 0.01274 -0.05191
B4 0.00218 -0.00162 0.00192
O1 -0.00113 -0.00036 -0.00338
O2 -0.04637 -0.03319 -0.04419
F1 0.00042 0.00003 -0.00362
F2 0.00014 0.00137 -0.00083
F3 0.00080 -0.00214 -0.00266
F4 0.00154 -0.00106 -0.00150
F5 -0.00296 -0.00372 -0.00266
F6 -0.00158 0.00279 -0.00298
F7 0.00068 0.00077 -0.00116
F8 -0.00251 0.00077 0.00043
F9 -0.00045 -0.00071 0.00078
F10 -0.11282 0.01864 0.02319
F11 -0.00227 -0.00372 0.00609
F12 -0.00426 0.00947 0.00075
F13 0.00011 -0.00030 -0.00040
F14 -0.02152 0.03022 -0.03398
F15 0.33976 -0.02641 0.09015
F16 -0.00027 0.00496 -0.00111
Sn1 -0.00113 0.00168 0.00477
Sn2 0.00062 0.00140 0.00377
Sn3 0.00105 0.00276 -0.00707
Sn4 0.00483 -0.01039 0.00777

F15 moved by 0.00504 0.01413 -0.00001; energy -38878.841979
B1 -0.00083 -0.00173 -0.00016
B2 -0.00215 0.00201 -0.01199
B3 0.04702 0.05318 0.01147
B4 0.00143 0.00019 -0.00065
O1 -0.00044 -0.00079 -0.00118
O2 0.04411 0.02026 0.03691
F1 -0.00103 -0.00025 0.00301
F2 -0.00060 0.00128 0.00114
F3 0.00067 -0.00072 -0.00006
F4 0.00103 0.00014 0.00033
F5 0.00209 0.00333 0.00227
F6 -0.00094 0.00151 -0.00092
F7 0.00156 0.00039 0.00056
F8 0.00277 -0.00470 0.00147
F9 -0.00035 0.00222 0.00284
F10 0.01555 -0.01423 -0.00051
F11 0.00453 0.00970 -0.00674
F12 -0.00378 0.00740 -0.00289
F13 0.00017 -0.00066 0.00001
F14 -0.02603 0.00902 -0.02303
F15 -0.08605 -0.08231 -0.00640
F16 0.00030 -0.00003 0.00026
Sn1 -0.00055 0.00105 -0.00038
Sn2 -0.00008 0.00098 -0.00071
Sn3 0.00088 -0.01580 0.00064
Sn4 0.00071 0.00856 -0.00529

F15 moved by -0.00504 -0.01413 0.00001; energy -38878.841964
B1 -0.00098 -0.00040 -0.00103
B2 0.00283 -0.00227 0.01116
B3 -0.04875 -0.05134 -0.01083
B4 -0.00190 0.00036 0.00341
O1 -0.00041 -0.00072 -0.00230
O2 -0.04756 -0.01830 -0.04226
F1 -0.00023 -0.00022 -0.00112
F2 -0.00110 0.00069 0.00161
F3 0.00062 0.00011 0.00124
F4 0.00089 0.00114 0.00085
F5 -0.00209 -0.00378 -0.00202
F6 -0.00074 0.00078 0.00011
F7 0.00218 -0.00013 0.00139
F8 -0.00123 0.00174 -0.00044
F9 0.00061 -0.00224 -0.00342
F10 -0.01375 0.01494 -0.00077
F11 -0.00698 -0.01083 0.00498
F12 0.00520 -0.00788 0.00127
F13 0.00075 0.00042 -0.00047
F14 0.02595 -0.00856 0.02373
F15 0.08685 0.08297 0.00720
F16 0.00115 -0.00095 0.00011
Sn1 -0.00045 -0.00074 -0.00062
Sn2 -0.00106 0.00247 -0.00498
Sn3 -0.00017 0.01313 0.00370
Sn4 0.00036 -0.01040 0.00947

F15 moved by 0.00143 0.00021 0.01493; energy -38878.841602
B1 -0.00116 0.00082 -0.00927
B2 0.00082 -0.00340 -0.01709
B3 0.02514 -0.00403 0.07855
B4 -0.00457 0.00272 -0.00203
O1 0.00115 -0.00141 0.00233
O2 0.04603 0.03310 0.02213
F1 -0.00317 -0.00009 0.00739
F2 -0.00290 0.00034 0.00584
F3 0.00030 0.00280 0.00624
F4 -0.00006 0.00349 0.00480
F5 0.00206 0.00441 0.00320
F6 0.00044 -0.00179 0.00463
F7 0.00417 -0.00102 0.00509
F8 -0.00057 -0.00286 0.00732
F9 0.00131 0.00223 -0.00016
F10 -0.00484 0.00508 -0.01828
F11 -0.00465 -0.01158 -0.00627
F12 0.00374 -0.00614 -0.00897
F13 0.00190 -0.00002 0.00098
F14 0.04361 -0.03912 0.03437
F15 -0.11199 0.02425 -0.14642
F16 0.00229 -0.00921 0.00266
Sn1 0.00035 -0.00197 -0.01098
Sn2 -0.00147 0.00369 -0.01523
Sn3 0.00037 -0.00330 0.02169
Sn4 0.00172 0.00299 0.02744

F15 moved by -0.00143 -0.00021 -0.01493; energy -38878.841591
B1 -0.00064 -0.00291 0.00798
B2 -0.00017 0.00311 0.01603
B3 -0.03244 0.00576 -0.07953
B4 0.00399 -0.00212 0.00486
O1 -0.00199 -0.00011 -0.00580
O2 -0.04921 -0.03157 -0.02632
F1 0.00188 -0.00040 -0.00540
F2 0.00117 0.00162 -0.00304
F3 0.00097 -0.00336 -0.00498
F4 0.00197 -0.00218 -0.00357
F5 -0.00203 -0.00483 -0.00292
F6 -0.00208 0.00402 -0.00536
F7 -0.00041 0.00126 -0.00310
F8 0.00225 -0.00015 -0.00635
F9 -0.00100 -0.00221 -0.00049
F10 0.00671 -0.00441 0.01662
F11 0.00239 0.01051 0.00402
F12 -0.00252 0.00580 0.00710
F13 -0.00095 -0.00021 -0.00146
F14 -0.04470 0.04087 -0.03403
F15 0.11848 -0.02356 0.14747
F16 -0.00082 0.00803 -0.00226
Sn1 -0.00132 0.00223 0.00984
Sn2 0.00035 -0.00025 0.00942
Sn3 0.00026 0.00071 -0.01720
Sn4 -0.00017 -0.00565 -0.02156

F16 moved by 0.01500 0.00000 -0.00001; energy -38878.841063
B1 -0.00748 -0.01097 -0.00279
B2 0.00036 -0.00008 -0.00249
B3 -0.00081 0.00053 -0.00154
B4 0.14628 -0.09669 0.02476
O1 0.03291 -0.02775 0.03660
O2 -0.00095 0.00151 -0.00075
F1 -0.00113 -0.00037 0.00223
F2 -0.00099 0.00205 0.00259
F3 0.00047 -0.00034 0.00191
F4 0.00056 0.00100 0.00138
F5 0.00008 -0.00025 0.00076
F6 0.00503 0.00418 0.00070
F7 0.00559 0.00115 -0.00096
F8 0.00089 -0.00173 0.00105
F9 0.05570 -0.04201 -0.03166
F10 -0.00083 -0.00028 0.00089
F11 0.00227 -0.00287 0.00295
F12 -0.00101 0.00045 -0.00023
F13 -0.01134 -0.00679 -0.00030
F14 0.00012 0.00001 0.00133
F15 0.00139 -0.00036 0.00158
F16 -0.23020 0.15742 -0.02419
Sn1 -0.00008 0.00717 -0.00359
Sn2 0.00006 0.00115 -0.00456
Sn3 -0.00098 -0.00478 0.00112
Sn4 0.00408 0.01866 -0.00681

F16 moved by -0.01500 0.00000 0.00001; energy -38878.841084
B1 0.00579 0.00885 0.00159
B2 0.00034 -0.00017 0.00167
B3 -0.00089 0.00044 0.00224
B4 -0.13912 0.08581 -0.01954
O1 -0.03344 0.02554 -0.03922
O2 -0.00148 0.00042 -0.00368
F1 -0.00014 -0.00010 -0.00033
F2 -0.00073 -0.00009 0.00016
F3 0.00081 -0.00027 -0.00071
F4 0.00135 0.00028 -0.00020
F5 -0.00007 -0.00019 -0.00050
F6 -0.00669 -0.00178 -0.00135
F7 -0.00186 -0.00090 0.00296
F8 0.00068 -0.00124 -0.00001
F9 -0.05423 0.04046 0.02994
F10 0.00155 0.00107 -0.00202
F11 -0.00461 0.00212 -0.00526
F12 0.00223 -0.00076 -0.00141
F13 0.01197 0.00724 -0.00030
F14 -0.00014 0.00073 -0.00059
F15 -0.00060 0.00125 -0.00137
F16 0.22308 -0.14570 0.02222
Sn1 -0.00089 -0.00682 0.00262
Sn2 -0.00119 0.00229 -0.00114
Sn3 0.00169 0.00216 0.00324
Sn4 -0.00340 -0.02067 0.01094

F16 moved by 0.00504 0.01413 -0.00001; energy -38878.841628
B1 -0.00065 0.01123 -0.00128
B2 0.00044 -0.00003 0.00308
B3 0.00277 0.00022 0.00384
B4 -0.01585 0.10007 -0.01231
O1 -0.01576 -0.00744 -0.01370
O2 -0.00224 -0.00021 -0.00453
F1 -0.00001 -0.00020 -0.00078
F2 -0.00049 -0.00027 0.00016
F3 0.00085 -0.00066 -0.00066
F4 0.00073 0.00012 -0.00150
F5 -0.00015 -0.00040 -0.00087
F6 0.00463 0.00226 0.00575
F7 0.00080 -0.00221 -0.00059
F8 0.00065 -0.00096 -0.00051
F9 -0.02172 0.00075 0.01145
F10 0.00278 0.00233 -0.00291
F11 -0.00291 -0.00185 -0.00239
F12 0.00154 -0.00075 -0.00418
F13 -0.02120 0.08139 -0.01137
F14 -0.00067 0.00160 -0.00162
F15 -0.00449 0.00250 -0.00721
F16 0.06454 -0.18443 0.02736
Sn1 0.00176 -0.00540 0.00497
Sn2 -0.00052 0.00218 0.00115
Sn3 -0.00020 0.00230 0.00230
Sn4 0.00537 -0.00217 0.00636

F16 moved by -0.00504 -0.01413 0.00001; energy -38878.841620
B1 -0.00111 -0.01302 0.00016
B2 0.00027 -0.00021 -0.00381
B3 -0.00438 0.00077 -0.00300
B4 0.02080 -0.10394 0.01607
O1 0.01432 0.00653 0.00962
O2 -0.00022 0.00208 0.00004
F1 -0.00125 -0.00028 0.00264
F2 -0.00119 0.00221 0.00255
F3 0.00043 0.00007 0.00183
F4 0.00120 0.00117 0.00267
F5 0.00016 -0.00005 0.00111
F6 -0.00609 0.00002 -0.00633
F7 0.00294 0.00242 0.00246
F8 0.00092 -0.00200 0.00152
F9 0.02135 -0.00013 -0.01177
F10 -0.00199 -0.00149 0.00170
F11 0.00067 0.00088 0.00019
F12 -0.00030 0.00037 0.00243
F13 0.02300 -0.08425 0.01139
F14 0.00063 -0.00082 0.00230
F15 0.00513 -0.00154 0.00718
F16 -0.06841 0.18848 -0.02803
Sn1 -0.00279 0.00550 -0.00596
Sn2 -0.00061 0.00124 -0.00673
Sn3 0.00088 -0.00482 0.00198
Sn4 -0.00437 0.00079 -0.00225

F16 moved by 0.00143 0.00021 0.01493; energy -38878.842017
B1 -0.00250 -0.01194 -0.00455
B2 0.00013 0.00023 -0.00716
B3 -0.00121 0.00059 -0.00421
B4 0.02325 -0.01974 0.07524
O1 0.04446 -0.03212 0.02618
O2 -0.00021 0.00051 0.00175
F1 -0.00180 -0.00031 0.00431
F2 -0.00245 0.00167 0.00436
F3 0.00019 -0.00034 0.00286
F4 0.00071 0.00136 0.00284
F5 0.00042 -0.00038 0.00243
F6 0.00250 0.00544 -0.00095
F7 0.00142 0.00168 0.00801
F8 0.00118 -0.00265 0.00231
F9 -0.02572 0.01712 -0.00438
F10 -0.00068 0.00063 0.00146
F11 0.00079 -0.00236 0.00062
F12 -0.00224 -0.00529 0.00883
F13 0.00141 -0.01349 -0.01330
F14 0.00039 -0.00061 0.00283
F15 0.00169 0.00003 0.00246
F16 -0.04216 0.04771 -0.09818
Sn1 0.00065 0.00735 -0.00460
Sn2 -0.00071 0.00261 -0.01110
Sn3 0.00112 -0.00121 -0.00426
Sn4 -0.00060 0.00350 0.00615

F16 moved by -0.00143 -0.00021 -0.01493; energy -38878.842009
B1 0.00076 0.00985 0.00345
B2 0.00057 -0.00049 0.00636
B3 -0.00048 0.00038 0.00492
B4 -0.02400 0.02030 -0.07301
O1 -0.04424 0.02994 -0.02930
O2 -0.00221 0.00141 -0.00619
F1 0.00054 -0.00017 -0.00242
F2 0.00075 0.00029 -0.00164
F3 0.00109 -0.00027 -0.00169
F4 0.00120 -0.00009 -0.00167
F5 -0.00040 -0.00006 -0.00218
F6 -0.00409 -0.00313 0.00014
F7 0.00219 -0.00141 -0.00591
F8 0.00039 -0.00031 -0.00128
F9 0.02586 -0.01705 0.00411
F10 0.00141 0.00017 -0.00259
F11 -0.00307 0.00155 -0.00281
F12 0.00359 0.00521 -0.01103
F13 -0.00058 0.01389 0.01259
F14 -0.00041 0.00135 -0.00210
F15 -0.00093 0.00088 -0.00228
F16 0.04300 -0.04899 0.09880
Sn1 -0.00159 -0.00706 0.00366
Sn2 -0.00042 0.00083 0.00543
Sn3 -0.00046 -0.00134 0.00856
Sn4 0.00153 -0.00570 -0.00194

Sn1 moved by 0.01500 0.00000 -0.00001; energy -38878.842438
B1 0.00126 0.00373 -0.00684
B2 0.00321 0.00016 -0.00401
B3 -0.00149 0.00007 0.00028
B4 -0.00700 -0.01423 0.00527
O1 0.01219 -0.00469 0.00508
O2 -0.00115 0.00129 -0.00126
F1 0.00104 -0.00065 0.00039
F2 -0.00213 0.00202 0.00267
F3 0.01010 -0.00207 0.00030
F4 0.01746 -0.00497 -0.00327
F5 -0.00015 -0.00034 0.00023
F6 -0.00029 0.00053 0.00161
F7 0.00160 0.00087 0.00120
F8 -0.00063 -0.00150 0.00128
F9 0.00178 0.00063 -0.00139
F10 0.00010 0.00018 -0.00058
F11 -0.00057 0.00004 -0.00078
F12 0.00031 0.00088 0.00004
F13 0.00313 0.00344 -0.00326
F14 0.00026 0.00032 0.00028
F15 0.00101 0.00018 0.00086
F16 0.00110 0.00177 0.00122
Sn1 -0.04326 0.02653 0.01279
Sn2 0.00244 -0.01124 -0.01371
Sn3 0.00059 -0.00158 0.00180
Sn4 -0.00090 -0.00136 -0.00022

Sn1 moved by -0.01500 0.00000 0.00001; energy -38878.842425
B1 -0.00317 -0.00636 0.00546
B2 -0.00229 -0.00050 0.00318
B3 -0.00018 0.00091 0.00047
B4 0.00686 0.01493 -0.00222
O1 -0.01307 0.00327 -0.00856
O2 -0.00131 0.00064 -0.00317
F1 -0.00243 0.00014 0.00167
F2 0.00040 0.00007 0.00015
F3 -0.00915 0.00132 0.00066
F4 -0.02084 0.00746 0.00543
F5 0.00012 -0.00012 0.00003
F6 -0.00150 0.00187 -0.00248
F7 0.00222 -0.00070 0.00079
F8 0.00215 -0.00141 -0.00033
F9 -0.00152 -0.00073 0.00064
F10 0.00064 0.00062 -0.00057
F11 -0.00163 -0.00095 -0.00138
F12 0.00094 -0.00120 -0.00179
F13 -0.00248 -0.00369 0.00272
F14 -0.00030 0.00044 0.00045
F15 -0.00027 0.00074 -0.00072
F16 0.00029 -0.00276 -0.00090
Sn1 0.04793 -0.02774 -0.01525
Sn2 -0.00335 0.01534 0.00866
Sn3 0.00008 -0.00102 0.00256
Sn4 0.00186 -0.00058 0.00446

Sn1 moved by 0.00504 0.01413 -0.00001; energy -38878.841829
B1 0.00988 0.07164 0.00647
B2 0.01416 -0.00252 -0.01686
B3 -0.00081 -0.00399 0.00176
B4 -0.02338 -0.00585 -0.03790
O1 0.00032 0.03214 -0.00443
O2 -0.00120 0.00161 0.00290
F1 -0.00828 -0.00065 0.01455
F2 0.00041 -0.01416 -0.00246
F3 0.01059 0.03832 0.03823
F4 -0.00060 0.02346 0.00726
F5 -0.00334 -0.00476 0.00190
F6 -0.00321 -0.01950 0.00236
F7 -0.00272 -0.01282 -0.00091
F8 -0.00233 0.00311 0.00135
F9 -0.00053 0.00158 0.01008
F10 0.00119 0.00184 -0.00120
F11 -0.00148 -0.00256 -0.00218
F12 0.00108 -0.00306 -0.00229
F13 0.00363 0.01270 0.00099
F14 0.00004 0.00237 -0.00256
F15 -0.00085 0.00176 -0.00152
F16 0.00745 -0.00752 0.00687
Sn1 0.00987 -0.13812 -0.04183
Sn2 -0.01091 0.02065 0.01035
Sn3 0.00006 0.00304 0.00097
Sn4 0.00096 0.00128 0.00809

Sn1 moved by -0.00504 -0.01413 0.00001; energy -38878.841855
B1 -0.01215 -0.07364 -0.00811
B2 -0.01356 0.00234 0.01613
B3 -0.00086 0.00499 -0.00104
B4 0.02269 0.00600 0.04046
O1 -0.00146 -0.02981 -0.00046
O2 -0.00123 0.00029 -0.00736
F1 0.00706 0.00008 -0.01271
F2 -0.00203 0.01618 0.00512
F3 -0.00941 -0.03715 -0.03428
F4 0.00291 -0.02209 -0.00593
F5 0.00335 0.00432 -0.00165
F6 0.00165 0.02188 -0.00308
F7 0.00645 0.01310 0.00282
F8 0.00394 -0.00609 -0.00030
F9 0.00083 -0.00161 -0.01070
F10 -0.00046 -0.00105 0.00006
F11 -0.00073 0.00166 0.00006
F12 0.00016 0.00274 0.00056
F13 -0.00267 -0.01275 -0.00154
F14 -0.00007 -0.00162 0.00330
F15 0.00160 -0.00086 0.00168
F16 -0.00601 0.00656 -0.00644
Sn1 -0.01054 0.13302 0.03978
Sn2 0.00990 -0.01774 -0.01581
Sn3 0.00061 -0.00566 0.00333
Sn4 0.00002 -0.00310 -0.00390

Sn1 moved by 0.00143 0.00021 0.01493; energy -38878.841706
B1 -0.00960 -0.01397 -0.05138
B2 -0.00710 -0.00477 0.03245
B3 0.00072 0.00159 0.02148
B4 -0.00070 -0.02998 0.02604
O1 0.00780 -0.00056 0.02836
O2 -0.00568 0.00203 -0.01944
F1 0.00452 0.00124 -0.00321
F2 -0.00686 -0.00037 0.02366
F3 0.01177 0.04194 0.06882
F4 -0.00905 0.01312 0.02746
F5 0.00131 0.00311 -0.00749
F6 0.00030 -0.00015 0.00933
F7 0.01090 -0.00333 0.01830
F8 -0.00030 -0.00100 -0.00555
F9 0.00546 0.00353 -0.01215
F10 0.00406 0.00014 -0.01076
F11 -0.00356 -0.00646 -0.01138
F12 0.00335 -0.00620 -0.01088
F13 0.00343 0.00638 -0.00598
F14 -0.00060 0.00334 -0.00931
F15 -0.00483 0.00244 -0.00982
F16 -0.00225 0.00647 -0.00360
Sn1 0.00943 -0.05025 -0.14332
Sn2 -0.01339 0.02907 -0.00548
Sn3 0.00002 -0.00228 0.02526
Sn4 0.00084 0.00493 0.02856

Sn1 moved by -0.00143 -0.00021 -0.01493; energy -38878.841741
B1 0.00779 0.01170 0.05027
B2 0.00764 0.00443 -0.03308
B3 -0.00238 -0.00059 -0.02075
B4 0.00030 0.03128 -0.02307
O1 -0.00885 -0.00020 -0.03240
O2 0.00325 -0.00009 0.01498
F1 -0.00590 -0.00186 0.00561
F2 0.00514 0.00225 -0.02087
F3 -0.01021 -0.03845 -0.06324
F4 0.01124 -0.01167 -0.02638
F5 -0.00125 -0.00349 0.00776
F6 -0.00198 0.00251 -0.01025
F7 -0.00715 0.00359 -0.01631
F8 0.00187 -0.00201 0.00661
F9 -0.00519 -0.00367 0.01140
F10 -0.00332 0.00066 0.00963
F11 0.00137 0.00560 0.00927
F12 -0.00212 0.00590 0.00916
F13 -0.00269 -0.00670 0.00531
F14 0.00058 -0.00261 0.01005
F15 0.00557 -0.00153 0.00996
F16 0.00366 -0.00748 0.00387
Sn1 -0.01037 0.04529 0.13852
Sn2 0.01215 -0.02550 -0.00059
Sn3 0.00066 -0.00037 -0.02099
Sn4 0.00020 -0.00700 -0.02449

Sn2 moved by 0.01500 0.00000 -0.00001; energy -38878.842481
B1 0.03837 -0.00622 -0.01022
B2 0.00015 0.00640 -0.00511
B3 -0.00143 -0.00649 0.00434
B4 -0.00212 0.00050 -0.00009
O1 -0.00379 -0.00018 0.00146
O2 -0.00050 0.00155 -0.00113
F1 -0.00120 0.00282 0.00207
F2 -0.00547 0.00530 0.00695
F3 0.01119 -0.00610 0.00161
F4 0.01141 -0.00137 -0.00104
F5 -0.00185 -0.00471 0.00103
F6 -0.00590 0.00249 0.00094
F7 -0.01359 0.00337 -0.00503
F8 0.00684 -0.00665 0.00182
F9 -0.00005 -0.00018 0.00085
F10 0.00118 0.00102 -0.00177
F11 -0.00085 0.00050 -0.00017
F12 0.00008 0.00045 -0.00057
F13 0.00105 -0.00051 0.00002
F14 0.00089 0.00322 -0.00241
F15 -0.00081 0.00140 -0.00072
F16 0.00136 -0.00068 -0.00001
Sn1 0.00227 -0.01223 -0.01377
Sn2 -0.03923 0.02071 0.01906
Sn3 0.00179 -0.00261 0.00009
Sn4 0.00021 -0.00179 0.00179

Sn2 moved by -0.01500 0.00000 0.00001; energy -38878.842522
B1 -0.04012 0.00432 0.00882
B2 0.00047 -0.00621 0.00426
B3 -0.00026 0.00739 -0.00358
B4 0.00156 0.00002 0.00282
O1 0.00299 -0.00133 -0.00485
O2 -0.00192 0.00036 -0.00329
F1 -0.00007 -0.00323 -0.00019
F2 0.00420 -0.00312 -0.00459
F3 -0.00561 0.00439 -0.00084
F4 -0.00920 0.00269 0.00230
F5 0.00193 0.00413 -0.00077
F6 0.00422 -0.00020 -0.00177
F7 0.01706 -0.00308 0.00684
F8 -0.00521 0.00337 -0.00067
F9 0.00032 0.00010 -0.00148
F10 -0.00044 -0.00021 0.00062
F11 -0.00134 -0.00135 -0.00194
F12 0.00113 -0.00070 -0.00112
F13 -0.00009 0.00028 -0.00048
F14 -0.00079 -0.00248 0.00315
F15 0.00155 -0.00049 0.00090
F16 0.00011 -0.00032 0.00039
Sn1 -0.00352 0.01196 0.01211
Sn2 0.03330 -0.01605 -0.02314
Sn3 -0.00103 -0.00005 0.00418
Sn4 0.00076 -0.00019 0.00232

Sn2 moved by 0.00504 0.01413 -0.00001; energy -38878.842180
B1 0.01226 -0.01524 -0.04045
B2 -0.02114 0.05686 0.00004
B3 -0.00094 0.00428 -0.00478
B4 -0.00288 -0.00424 -0.00007
O1 0.00292 0.01271 0.00459
O2 0.00096 -0.00849 -0.00134
F1 0.00660 -0.01175 -0.00391
F2 -0.00906 0.01163 0.01591
F3 -0.00843 0.01712 0.00216
F4 0.01262 0.03240 0.02377
F5 -0.00520 -0.01702 -0.00330
F6 -0.00327 -0.00572 0.00999
F7 0.00242 0.00597 0.00451
F8 0.01707 -0.01513 0.00500
F9 0.00062 0.00067 -0.00022
F10 -0.00021 0.00011 0.00052
F11 -0.00146 -0.00195 -0.00148
F12 0.00116 -0.00170 -0.00220
F13 0.00208 0.00242 -0.00222
F14 -0.00009 0.00231 0.00273
F15 0.00028 -0.00010 0.00165
F16 0.00040 0.00011 0.00099
Sn1 -0.01204 0.01991 0.02177
Sn2 0.00438 -0.08672 -0.04177
Sn3 0.00048 -0.00069 0.00680
Sn4 0.00046 0.00224 0.00127

Sn2 moved by -0.00504 -0.01413 0.00001; energy -38878.842125
B1 -0.01354 0.01295 0.03908
B2 0.02215 -0.05745 -0.00040
B3 -0.00070 -0.00299 0.00552
B4 0.00236 0.00479 0.00290
O1 -0.00381 -0.01423 -0.00810
O2 -0.00353 0.01040 -0.00335
F1 -0.00790 0.01142 0.00576
F2 0.00771 -0.00893 -0.01356
F3 0.00965 -0.01784 -0.00119
F4 -0.01077 -0.03346 -0.02530
F5 0.00518 0.01672 0.00349
F6 0.00152 0.00802 -0.01081
F7 0.00104 -0.00566 -0.00270
F8 -0.01580 0.01125 -0.00373
F9 -0.00034 -0.00075 -0.00047
F10 0.00094 0.00065 -0.00167
F11 -0.00074 0.00109 -0.00065
F12 0.00007 0.00143 0.00047
F13 -0.00114 -0.00266 0.00174
F14 0.00009 -0.00172 -0.00188
F15 0.00047 0.00097 -0.00151
F16 0.00106 -0.00109 -0.00065
Sn1 0.01102 -0.01930 -0.02289
Sn2 -0.00577 0.09273 0.03939
Sn3 0.00025 -0.00212 -0.00244
Sn4 0.00053 -0.00422 0.00295

Sn2 moved by 0.00143 0.00021 0.01493; energy -38878.841710
B1 0.01467 -0.00766 0.02736
B2 0.02062 -0.00333 -0.01438
B3 0.00021 -0.01384 0.02499
B4 0.00064 0.00114 0.03183
O1 -0.00466 -0.00703 -0.01991
O2 -0.00383 0.00357 -0.00609
F1 -0.00759 -0.00413 0.01914
F2 -0.01046 -0.00420 0.01598
F3 -0.01016 0.01335 0.03316
F4 0.00953 0.03492 0.05242
F5 -0.00593 -0.00413 0.00249
F6 -0.00398 0.00813 -0.01199
F7 -0.00385 -0.00238 0.01479
F8 -0.00492 0.00562 0.00545
F9 0.00533 0.00058 -0.01548
F10 0.00474 0.00248 -0.01146
F11 -0.00330 -0.00679 -0.01249
F12 0.00356 -0.00769 -0.01189
F13 0.00035 -0.00155 -0.00854
F14 -0.00023 0.00968 -0.01065
F15 -0.00632 0.00516 -0.01175
F16 -0.00094 0.00427 -0.00799
Sn1 -0.01149 0.01709 -0.00276
Sn2 0.01736 -0.04723 -0.13991
Sn3 -0.00202 0.00565 0.02843
Sn4 0.00266 -0.00169 0.02925

Sn2 moved by -0.00143 -0.00021 -0.01493; energy -38878.841775
B1 -0.01677 0.00580 -0.02846
B2 -0.01995 0.00316 0.01319
B3 -0.00189 0.01453 -0.02413
B4 -0.00115 -0.00065 -0.02903
O1 0.00375 0.00558 0.01637
O2 0.00148 -0.00164 0.00182
F1 0.00628 0.00365 -0.01715
F2 0.00940 0.00664 -0.01389
F3 0.01137 -0.01411 -0.03197
F4 -0.00783 -0.03694 -0.05403
F5 0.00595 0.00363 -0.00210
F6 0.00233 -0.00586 0.01110
F7 0.00706 0.00315 -0.01415
F8 0.00651 -0.00872 -0.00427
F9 -0.00503 -0.00065 0.01476
F10 -0.00400 -0.00164 0.01028
F11 0.00110 0.00588 0.01033
F12 -0.00232 0.00735 0.01013
F13 0.00057 0.00136 0.00804
F14 0.00025 -0.00883 0.01138
F15 0.00704 -0.00419 0.01187
F16 0.00238 -0.00525 0.00835
Sn1 0.01060 -0.01691 0.00218
Sn2 -0.01808 0.05302 0.13836
Sn3 0.00264 -0.00813 -0.02404
Sn4 -0.00167 -0.00025 -0.02497

Sn3 moved by 0.01500 0.00000 -0.00001; energy -38878.842280
B1 -0.00145 -0.00177 -0.00051
B2 -0.00709 -0.01468 0.00314
B3 0.00202 0.00577 -0.00641
B4 0.00231 0.00069 -0.00224
O1 -0.00037 -0.00037 -0.00087
O2 0.01153 -0.00350 0.00465
F1 0.00101 0.00034 0.00004
F2 -0.00128 0.00065 0.00150
F3 0.00012 0.00024 0.00084
F4 0.00076 0.00171 0.00149
F5 0.00225 0.00340 -0.00303
F6 -0.00060 0.00128 -0.00080
F7 0.00235 -0.00003 0.00151
F8 0.00132 0.00084 0.00163
F9 0.00200 -0.00026 -0.00105
F10 -0.00159 0.00125 0.00141
F11 0.00216 -0.00023 0.00133
F12 0.03471 -0.00947 -0.00932
F13 -0.00015 -0.00035 -0.00015
F14 0.00085 -0.00039 0.00277
F15 -0.00032 0.00124 0.00020
F16 -0.00062 -0.00057 0.00107
Sn1 -0.00024 -0.00022 -0.00083
Sn2 0.00081 0.00134 -0.00531
Sn3 -0.06495 0.02299 0.01441
Sn4 0.01447 -0.00991 -0.00551

Sn3 moved by -0.01500 0.00000 0.00001; energy -38878.842236
B1 -0.00036 -0.00036 -0.00067
B2 0.00817 0.01460 -0.00369
B3 -0.00379 -0.00531 0.00695
B4 -0.00263 -0.00023 0.00501
O1 -0.00051 -0.00113 -0.00261
O2 -0.01398 0.00550 -0.00905
F1 -0.00229 -0.00085 0.00180
F2 -0.00041 0.00132 0.00124
F3 0.00118 -0.00087 0.00032
F4 0.00116 -0.00045 -0.00032
F5 -0.00253 -0.00388 0.00323
F6 -0.00108 0.00101 0.00000
F7 0.00138 0.00029 0.00043
F8 0.00019 -0.00381 -0.00065
F9 -0.00185 0.00016 0.00052
F10 0.00231 -0.00033 -0.00248
F11 -0.00441 -0.00069 -0.00352
F12 -0.03982 0.01088 0.00919
F13 0.00106 0.00010 -0.00032
F14 -0.00100 0.00124 -0.00211
F15 0.00115 -0.00040 0.00000
F16 0.00204 -0.00038 -0.00078
Sn1 -0.00075 0.00054 -0.00013
Sn2 -0.00200 0.00210 -0.00035
Sn3 0.07256 -0.02765 -0.01228
Sn4 -0.01380 0.00857 0.01027

Sn3 moved by 0.00504 0.01413 -0.00001; energy -38878.841814
B1 -0.00109 -0.00533 0.00107
B2 -0.02290 -0.00506 -0.04048
B3 0.00969 0.07449 0.00752
B4 0.01334 -0.00164 -0.01474
O1 -0.00040 -0.00015 0.00315
O2 -0.00059 0.03382 -0.00429
F1 -0.00148 0.00130 0.01142
F2 0.00036 0.00261 0.00027
F3 0.00168 -0.00256 -0.00082
F4 0.00105 -0.00207 -0.00066
F5 0.00366 0.01264 0.00160
F6 -0.00072 0.00307 -0.00324
F7 0.00080 0.00129 -0.00035
F8 0.00738 -0.00872 0.00725
F9 -0.00736 -0.00044 0.01311
F10 0.00197 -0.01503 -0.00492
F11 -0.00239 0.03597 0.03497
F12 -0.00165 0.02089 0.00615
F13 -0.00241 -0.00452 0.00152
F14 -0.00279 -0.02054 0.00329
F15 -0.00374 -0.01233 -0.00129
F16 -0.00297 0.00420 0.00081
Sn1 -0.00067 0.00447 -0.00158
Sn2 -0.00131 0.00281 0.00294
Sn3 0.00098 -0.13587 -0.03774
Sn4 0.01159 0.01671 0.01502

Sn3 moved by -0.00504 -0.01413 0.00001; energy -38878.841874
B1 -0.00071 0.00322 -0.00226
B2 0.02340 0.00444 0.03941
B3 -0.01178 -0.07340 -0.00722
B4 -0.01394 0.00223 0.01760
O1 -0.00045 -0.00137 -0.00668
O2 -0.00214 -0.02797 -0.00151
F1 0.00023 -0.00174 -0.00944
F2 -0.00207 -0.00064 0.00248
F3 -0.00038 0.00194 0.00202
F4 0.00087 0.00332 0.00183
F5 -0.00363 -0.01291 -0.00142
F6 -0.00096 -0.00079 0.00244
F7 0.00294 -0.00104 0.00230
F8 -0.00583 0.00578 -0.00615
F9 0.00768 0.00028 -0.01385
F10 -0.00117 0.01585 0.00373
F11 0.00051 -0.03508 -0.03434
F12 0.00337 -0.02113 -0.00777
F13 0.00334 0.00430 -0.00199
F14 0.00288 0.02137 -0.00248
F15 0.00447 0.01329 0.00135
F16 0.00446 -0.00520 -0.00043
Sn1 -0.00032 -0.00417 0.00056
Sn2 0.00015 0.00077 -0.00860
Sn3 -0.00043 0.12777 0.04099
Sn4 -0.01050 -0.01916 -0.01059

Sn3 moved by 0.00143 0.00021 0.01493; energy -38878.841769
B1 -0.00001 0.00040 0.02096
B2 -0.00125 -0.03063 0.02324
B3 -0.01055 -0.01062 -0.05099
B4 -0.00765 -0.00441 0.03495
O1 -0.00495 0.00024 -0.01934
O2 0.00729 0.00110 0.02805
F1 0.00477 0.00326 -0.01057
F2 0.00393 0.00127 -0.00992
F3 0.00242 -0.00660 -0.00985
F4 0.00251 -0.00542 -0.00924
F5 0.00131 0.00661 -0.00572
F6 -0.00127 0.00407 -0.01005
F7 -0.00311 0.00161 -0.00816
F8 -0.00150 0.00524 -0.00316
F9 0.00574 0.00210 -0.00531
F10 -0.00442 0.00028 0.02062
F11 -0.00292 0.03886 0.06394
F12 -0.01734 0.01378 0.02674
F13 0.00191 0.00345 -0.00815
F14 0.00081 -0.00142 0.01021
F15 0.00941 -0.00455 0.01874
F16 -0.00050 0.00008 -0.00604
Sn1 -0.00084 -0.00094 0.02261
Sn2 -0.00245 0.00727 0.02334
Sn3 0.00707 -0.04993 -0.13737
Sn4 0.01158 0.02488 0.00044

Sn3 moved by -0.00143 -0.00021 -0.01493; energy -38878.841723
B1 -0.00179 -0.00251 -0.02213
B2 0.00209 0.03114 -0.02385
B3 0.00885 0.01146 0.05178
B4 0.00696 0.00485 -0.03196
O1 0.00410 -0.00173 0.01581
O2 -0.00991 0.00153 -0.03298
F1 -0.00603 -0.00381 0.01241
F2 -0.00563 0.00071 0.01267
F3 -0.00113 0.00603 0.01106
F4 -0.00060 0.00669 0.01042
F5 -0.00146 -0.00716 0.00578
F6 -0.00040 -0.00181 0.00924
F7 0.00684 -0.00136 0.01010
F8 0.00303 -0.00823 0.00409
F9 -0.00556 -0.00231 0.00513
F10 0.00515 0.00045 -0.02171
F11 0.00146 -0.03586 -0.06182
F12 0.01872 -0.01388 -0.02862
F13 -0.00094 -0.00361 0.00769
F14 -0.00085 0.00225 -0.00960
F15 -0.00865 0.00544 -0.01852
F16 0.00197 -0.00113 0.00642
Sn1 -0.00015 0.00120 -0.02365
Sn2 0.00136 -0.00393 -0.02909
Sn3 -0.00691 0.04228 0.13797
Sn4 -0.01052 -0.02673 0.00334

Sn4 moved by 0.01500 0.00000 -0.00001; energy -38878.842487
B1 -0.00068 -0.00449 0.00203
B2 -0.00011 0.00032 0.00099
B3 0.02830 -0.00932 -0.00307
B4 0.00043 -0.00445 -0.00059
O1 0.00017 -0.00026 -0.00099
O2 -0.00539 0.00216 -0.00286
F1 -0.00018 -0.00021 0.00004
F2 -0.00024 0.00141 0.00039
F3 0.00085 -0.00112 -0.00039
F4 0.00145 -0.00029 -0.00028
F5 -0.00035 -0.00015 -0.00035
F6 -0.00230 0.00285 -0.00134
F7 0.00086 0.00096 -0.00016
F8 0.00088 -0.00127 -0.00027
F9 -0.00005 -0.00098 0.00138
F10 -0.01111 0.00272 0.00845
F11 0.01158 0.00803 -0.00034
F12 0.00490 -0.00338 -0.00444
F13 0.00052 0.00023 0.00105
F14 -0.00387 0.00089 0.00194
F15 -0.00395 0.00216 0.00122
F16 0.00456 0.00320 -0.00127
Sn1 -0.00183 0.00110 -0.00010
Sn2 -0.00084 0.00177 -0.00067
Sn3 0.01430 0.00510 0.01150
Sn4 -0.03789 -0.00700 -0.01188

Sn4 moved by -0.01500 0.00000 0.00001; energy -38878.842446
B1 -0.00115 0.00217 -0.00311
B2 0.00076 -0.00058 -0.00188
B3 -0.02946 0.01038 0.00344
B4 -0.00104 0.00537 0.00329
O1 -0.00101 -0.00123 -0.00250
O2 0.00296 -0.00022 -0.00145
F1 -0.00110 -0.00027 0.00192
F2 -0.00144 0.00057 0.00232
F3 0.00042 0.00056 0.00162
F4 0.00045 0.00160 0.00149
F5 0.00040 -0.00030 0.00063
F6 0.00066 -0.00047 0.00042
F7 0.00285 -0.00069 0.00210
F8 0.00071 -0.00171 0.00132
F9 0.00033 0.00102 -0.00206
F10 0.01188 -0.00193 -0.00946
F11 -0.01871 -0.01043 -0.00254
F12 -0.00370 0.00310 0.00275
F13 0.00023 -0.00062 -0.00151
F14 0.00378 -0.00012 -0.00119
F15 0.00431 -0.00117 -0.00137
F16 -0.00293 -0.00445 0.00170
Sn1 0.00092 -0.00087 -0.00095
Sn2 -0.00028 0.00164 -0.00505
Sn3 -0.01399 -0.00825 -0.00781
Sn4 0.04414 0.00689 0.01786

Sn4 moved by 0.00504 0.01413 -0.00001; energy -38878.842000
B1 -0.00021 0.00147 -0.00526
B2 -0.00148 -0.00446 -0.00065
B3 -0.00382 -0.01074 -0.03298
B4 -0.02775 0.05369 0.00460
O1 0.00273 -0.00960 -0.00002
O2 0.00264 0.01381 0.00211
F1 0.00012 0.00054 0.00014
F2 -0.00141 0.00086 0.00231
F3 0.00122 -0.00276 -0.00079
F4 0.00164 -0.00157 -0.00105
F5 0.00114 0.00254 -0.00207
F6 -0.00204 0.00343 0.00155
F7 0.00144 0.00001 0.00229
F8 0.00016 -0.00072 0.00107
F9 0.00790 -0.01423 -0.00578
F10 -0.00820 0.00392 0.01392
F11 0.01799 0.02291 0.00206
F12 0.00699 0.03526 0.02640
F13 -0.00153 -0.01563 -0.00384
F14 -0.00043 -0.00701 0.00965
F15 0.00771 0.00739 0.00353
F16 0.02042 -0.00791 0.00255
Sn1 -0.00130 0.00270 0.00529
Sn2 -0.00141 0.00523 -0.00276
Sn3 -0.00370 0.02210 0.03024
Sn4 -0.01884 -0.10125 -0.05254

Sn4 moved by -0.00504 -0.01413 0.00001; energy -38878.842003
B1 -0.00158 -0.00333 0.00410
B2 0.00216 0.00422 -0.00014
B3 0.00269 0.01152 0.03355
B4 0.02727 -0.05349 -0.00127
O1 -0.00368 0.00811 -0.00373
O2 -0.00510 -0.01192 -0.00653
F1 -0.00139 -0.00102 0.00176
F2 -0.00029 0.00107 0.00042
F3 0.00005 0.00219 0.00199
F4 0.00027 0.00288 0.00223
F5 -0.00111 -0.00300 0.00232
F6 0.00039 -0.00127 -0.00227
F7 0.00230 0.00021 -0.00036
F8 0.00142 -0.00225 -0.00005
F9 -0.00754 0.01419 0.00496
F10 0.00883 -0.00283 -0.01492
F11 -0.02239 -0.02451 -0.00491
F12 -0.00522 -0.03747 -0.03052
F13 0.00245 0.01559 0.00331
F14 0.00032 0.00779 -0.00891
F15 -0.00728 -0.00636 -0.00365
F16 -0.01916 0.00571 -0.00181
Sn1 0.00035 -0.00260 -0.00627
Sn2 0.00028 -0.00181 -0.00288
Sn3 0.00417 -0.02448 -0.02615
Sn4 0.02180 0.10284 0.05973

Sn4 moved by 0.00143 0.00021 0.01493; energy -38878.841652
B1 -0.00047 -0.01136 0.02209
B2 0.00026 0.00080 0.02952
B3 0.02964 -0.00982 0.02565
B4 0.02199 -0.00510 -0.01118
O1 -0.00331 0.00136 -0.00591
O2 -0.00733 -0.00446 -0.01985
F1 0.00482 0.00031 -0.01398
F2 0.00444 0.00348 -0.01018
F3 0.00259 -0.00721 -0.01112
F4 0.00251 -0.00701 -0.01014
F5 -0.00099 -0.00168 -0.00820
F6 -0.00093 0.00842 -0.00985
F7 -0.00364 0.00368 -0.00918
F8 -0.00029 0.00290 -0.00769
F9 -0.00712 -0.00457 0.01837
F10 -0.00961 -0.00032 0.01145
F11 0.01393 0.01512 0.03141
F12 0.00454 0.03861 0.05521
F13 -0.00438 -0.00238 0.00111
F14 -0.00510 0.00804 -0.01125
F15 -0.00590 -0.00456 0.02422
F16 -0.00746 0.00736 0.00495
Sn1 -0.00298 0.00754 0.02631
Sn2 -0.00085 0.00101 0.02456
Sn3 -0.00631 0.01592 0.00271
Sn4 -0.01806 -0.05608 -0.14904

Sn4 moved by -0.00143 -0.00021 -0.01493; energy -38878.841563
B1 -0.00134 0.00903 -0.02322
B2 0.00045 -0.00108 -0.03030
B3 -0.03176 0.01107 -0.02489
B4 -0.02256 0.00568 0.01360
O1 0.00254 -0.00288 0.00259
O2 0.00488 0.00643 0.01537
F1 -0.00606 -0.00078 0.01584
F2 -0.00614 -0.00147 0.01290
F3 -0.00129 0.00657 0.01227
F4 -0.00059 0.00823 0.01129
F5 0.00099 0.00127 0.00843
F6 -0.00073 -0.00607 0.00906
F7 0.00736 -0.00339 0.01110
F8 0.00184 -0.00586 0.00872
F9 0.00737 0.00452 -0.01898
F10 0.01075 0.00134 -0.01301
F11 -0.01642 -0.01628 -0.03352
F12 -0.00273 -0.04229 -0.05976
F13 0.00530 0.00213 -0.00144
F14 0.00510 -0.00730 0.01190
F15 0.00584 0.00652 -0.02637
F16 0.00895 -0.00855 -0.00442
Sn1 0.00192 -0.00708 -0.02723
Sn2 -0.00028 0.00245 -0.03013
Sn3 0.00696 -0.01865 0.00199
Sn4 0.01965 0.05643 0.15818
```

The force constants are Φ(iα, jβ) = −ΔF(jβ)/Δu(iα), with the forces at rest taken off. In the first cell the force on B1 changes by -0.46128 eV/Å along its shift, so its spring that way is 0.46128/0.015 = 30.752 eV/Å² from this one sense. The two senses are averaged, and symmetry supplies the other atoms.

An exact Φ is symmetric, and each row sums to zero over the atoms, since moving the whole crystal costs nothing. The raw one is asymmetric by 0.0016 eV/Å² in root mean square and 0.022 at most, and its sums miss zero by up to 0.00051. Both faults were taken out. That repair, weighted by the masses and applied to a mode's eigenvector, measures the mode's noise, which is taken as no less than the root-mean-square asymmetry divided by the mode's mean mass, weighted by the squared displacements. For the lowest mode its size is 8.54e-05 eV/Å²/amu, which is worth 521.47 × √8.54e-05 = 4.8 cm⁻¹. A mode whose frequency is under its own noise can't be told from zero.

Each site's own block of Φ gives the springs that hold it when all other atoms stand still, and the frequencies at which it would rattle alone:

| Site | Atoms | Principal springs (eV/Å²) | Lone frequencies (cm⁻¹) |
| --- | --- | --- | --- |
| B1 | 1 | 28.23 34.55 39.37 | 843 932 995 |
| B2 | 1 | 31.55 33.98 37.41 | 891 925 970 |
| B3 | 1 | 28.51 35.46 38.19 | 847 944 980 |
| B4 | 1 | 31.59 34.07 37.01 | 891 926 965 |
| O1 | 1 | 9.11 23.25 46.13 | 393 629 886 |
| O2 | 1 | 9.10 23.29 46.01 | 393 629 884 |
| F1 | 1 | 5.18 6.26 26.23 | 272 299 613 |
| F2 | 1 | 6.16 7.04 23.22 | 297 317 576 |
| F3 | 1 | 3.56 4.67 8.97 | 226 259 358 |
| F4 | 1 | 2.78 5.09 7.69 | 200 270 332 |
| F5 | 1 | 5.08 6.63 26.87 | 270 308 620 |
| F6 | 1 | 5.51 5.87 30.89 | 281 290 665 |
| F7 | 1 | 5.77 6.68 27.14 | 287 309 623 |
| F8 | 1 | 5.54 6.44 27.53 | 282 304 628 |
| F9 | 1 | 5.22 6.16 26.32 | 273 297 614 |
| F10 | 1 | 6.09 6.41 27.44 | 295 303 627 |
| F11 | 1 | 3.53 4.96 8.74 | 225 267 354 |
| F12 | 1 | 2.69 5.20 9.21 | 196 273 363 |
| F13 | 1 | 5.24 6.66 27.94 | 274 309 632 |
| F14 | 1 | 5.51 5.98 29.64 | 281 292 651 |
| F15 | 1 | 5.72 7.62 24.26 | 286 330 589 |
| F16 | 1 | 5.38 6.51 26.52 | 277 305 616 |
| Sn1 | 1 | 2.61 6.67 13.49 | 77 124 176 |
| Sn2 | 1 | 2.04 4.49 12.08 | 68 101 166 |
| Sn3 | 1 | 4.10 6.56 13.13 | 97 123 173 |
| Sn4 | 1 | 2.60 4.68 12.66 | 77 103 170 |

### The modes

Dividing Φ by the square roots of the two masses gives the dynamical matrix, whose eigenvalues are the squared frequencies. Three are the crystal's rigid translations, which leaves 75 optical modes. The matrix was first split by the point group's representations, so that each mode has a label however close two frequencies lie. By symmetry the optical modes are 75A, allowed in both Raman and infrared spectra.

For the highest mode the eigenvalue is 4.7829 eV/Å²/amu, and 521.47 × √4.7829 = 1140.4 cm⁻¹. These are transverse frequencies, without the field of a long polar wave. The number of atoms that take part is the inverse of the sum of the squares of their shares of the kinetic energy.

| Mode | cm⁻¹ | THz | Symmetry | Allowed in | Atoms taking part | Kinetic energy and motion |
| --- | --- | --- | --- | --- | --- | --- |
| 1 | 32.2 | 0.97 | A | Raman and infrared | 6.3 | Sn 79%, F 17% |
| 2 | 44.3 | 1.33 | A | Raman and infrared | 7.2 | Sn 69%, F 29% |
| 3 | 58.1 | 1.74 | A | Raman and infrared | 5.8 | Sn 64%, F 29% |
| 4 | 61.2 | 1.83 | A | Raman and infrared | 4.8 | Sn 72%, F 23% |
| 5 | 65.8 | 1.97 | A | Raman and infrared | 7.6 | Sn 47%, F 43% |
| 6 | 70.7 | 2.12 | A | Raman and infrared | 8.3 | Sn 57%, F 36% |
| 7 | 74.9 | 2.24 | A | Raman and infrared | 12.4 | F 59%, Sn 32% |
| 8 | 81.5 | 2.44 | A | Raman and infrared | 12.4 | F 83%; turns B₂OF₆ groups |
| 9 | 82.3 | 2.47 | A | Raman and infrared | 10.0 | Sn 47%, F 46% |
| 10 | 84.8 | 2.54 | A | Raman and infrared | 12.2 | F 62%, Sn 30% |
| 11 | 90.1 | 2.70 | A | Raman and infrared | 4.7 | Sn 66%, F 28% |
| 12 | 98.4 | 2.95 | A | Raman and infrared | 8.5 | F 62%, Sn 33% |
| 13 | 101.7 | 3.05 | A | Raman and infrared | 9.7 | F 55%, Sn 37% |
| 14 | 109.0 | 3.27 | A | Raman and infrared | 13.9 | F 70%, O 16%; bends B₂OF₆ groups |
| 15 | 109.4 | 3.28 | A | Raman and infrared | 9.1 | F 49%, Sn 37% |
| 16 | 114.2 | 3.42 | A | Raman and infrared | 12.3 | F 74%, Sn 20% |
| 17 | 119.5 | 3.58 | A | Raman and infrared | 8.1 | F 87% |
| 18 | 124.0 | 3.72 | A | Raman and infrared | 10.8 | F 77%, Sn 20% |
| 19 | 127.9 | 3.83 | A | Raman and infrared | 13.7 | F 78% |
| 20 | 135.7 | 4.07 | A | Raman and infrared | 8.5 | F 82% |
| 21 | 138.3 | 4.15 | A | Raman and infrared | 8.7 | F 85%; turns B₂OF₆ groups |
| 22 | 142.7 | 4.28 | A | Raman and infrared | 10.4 | F 61%, Sn 34% |
| 23 | 148.8 | 4.46 | A | Raman and infrared | 13.7 | F 77% |
| 24 | 169.9 | 5.09 | A | Raman and infrared | 4.7 | Sn 65%, F 33% |
| 25 | 172.2 | 5.16 | A | Raman and infrared | 10.5 | F 79%, Sn 15% |
| 26 | 177.6 | 5.33 | A | Raman and infrared | 14.3 | F 75%, Sn 16% |
| 27 | 187.3 | 5.61 | A | Raman and infrared | 8.2 | F 86% |
| 28 | 188.7 | 5.66 | A | Raman and infrared | 8.1 | F 72%, Sn 18%; bends B₂OF₆ groups |
| 29 | 203.2 | 6.09 | A | Raman and infrared | 4.6 | F 92% |
| 30 | 211.6 | 6.34 | A | Raman and infrared | 5.9 | F 78%, Sn 18% |
| 31 | 221.5 | 6.64 | A | Raman and infrared | 8.6 | F 74%, Sn 22% |
| 32 | 241.7 | 7.25 | A | Raman and infrared | 2.6 | F 94% |
| 33 | 249.4 | 7.48 | A | Raman and infrared | 3.1 | F 90% |
| 34 | 293.1 | 8.79 | A | Raman and infrared | 9.3 | F 96%; bends B₂OF₆ groups |
| 35 | 295.8 | 8.87 | A | Raman and infrared | 9.3 | F 97%; bends B₂OF₆ groups |
| 36 | 300.1 | 9.00 | A | Raman and infrared | 10.5 | F 96%; bends B₂OF₆ groups |
| 37 | 306.1 | 9.18 | A | Raman and infrared | 9.9 | F 96%; bends B₂OF₆ groups |
| 38 | 312.7 | 9.38 | A | Raman and infrared | 12.3 | F 96%; bends B₂OF₆ groups |
| 39 | 314.8 | 9.44 | A | Raman and infrared | 9.4 | F 96%; bends B₂OF₆ groups |
| 40 | 318.3 | 9.54 | A | Raman and infrared | 6.8 | F 97%; bends B₂OF₆ groups |
| 41 | 329.0 | 9.86 | A | Raman and infrared | 3.9 | F 95% |
| 42 | 346.4 | 10.38 | A | Raman and infrared | 3.2 | F 94%; stretches Sn–F |
| 43 | 353.5 | 10.60 | A | Raman and infrared | 4.1 | F 95%; stretches Sn–F |
| 44 | 369.4 | 11.07 | A | Raman and infrared | 2.8 | F 92%; stretches Sn–F |
| 45 | 380.4 | 11.41 | A | Raman and infrared | 7.3 | F 76%, O 23%; bends B₂OF₆ groups |
| 46 | 384.1 | 11.51 | A | Raman and infrared | 6.9 | F 75%, O 24%; bends B₂OF₆ groups |
| 47 | 411.7 | 12.34 | A | Raman and infrared | 5.9 | F 84%; stretches Sn–F |
| 48 | 448.2 | 13.44 | A | Raman and infrared | 11.6 | F 82%; bends B₂OF₆ groups |
| 49 | 453.9 | 13.61 | A | Raman and infrared | 11.5 | F 83%; bends B₂OF₆ groups |
| 50 | 480.2 | 14.39 | A | Raman and infrared | 7.9 | F 88%; bends B₂OF₆ groups |
| 51 | 483.3 | 14.49 | A | Raman and infrared | 8.3 | F 90%; bends B₂OF₆ groups |
| 52 | 487.7 | 14.62 | A | Raman and infrared | 9.6 | F 92%; bends B₂OF₆ groups |
| 53 | 490.8 | 14.71 | A | Raman and infrared | 10.4 | F 92%; bends B₂OF₆ groups |
| 54 | 542.7 | 16.27 | A | Raman and infrared | 7.2 | F 62%, O 34%; bends B₂OF₆ groups |
| 55 | 543.8 | 16.30 | A | Raman and infrared | 7.1 | F 62%, O 34%; bends B₂OF₆ groups |
| 56 | 575.7 | 17.26 | A | Raman and infrared | 15.9 | F 66%, B 18%, O 16%; bends B₂OF₆ groups |
| 57 | 580.5 | 17.40 | A | Raman and infrared | 15.5 | F 68%, O 17%, B 15%; bends B₂OF₆ groups |
| 58 | 624.3 | 18.72 | A | Raman and infrared | 6.6 | F 67%, O 27%; bends B₂OF₆ groups |
| 59 | 626.7 | 18.79 | A | Raman and infrared | 6.7 | F 66%, O 27%; bends B₂OF₆ groups |
| 60 | 734.0 | 22.01 | A | Raman and infrared | 7.5 | F 60%, O 37%; stretches B–O symmetrically |
| 61 | 737.6 | 22.11 | A | Raman and infrared | 7.7 | F 61%, O 36%; stretches B–O symmetrically |
| 62 | 800.4 | 23.99 | A | Raman and infrared | 16.1 | F 58%, B 29%; stretches B–F symmetrically |
| 63 | 819.0 | 24.55 | A | Raman and infrared | 15.5 | F 57%, B 24%, O 19%; stretches B–F symmetrically |
| 64 | 920.0 | 27.58 | A | Raman and infrared | 1.6 | B 80%, F 18%; stretches B–F out of phase |
| 65 | 930.1 | 27.88 | A | Raman and infrared | 1.7 | B 79%, F 18%; stretches B–F out of phase |
| 66 | 985.0 | 29.53 | A | Raman and infrared | 3.0 | B 80%, F 19%; stretches B–F out of phase |
| 67 | 990.5 | 29.69 | A | Raman and infrared | 3.2 | B 79%, F 18%; stretches B–F out of phase |
| 68 | 1033.2 | 30.98 | A | Raman and infrared | 5.6 | B 79%, F 17%; stretches B–F out of phase |
| 69 | 1037.0 | 31.09 | A | Raman and infrared | 3.7 | B 72%; stretches B–F out of phase |
| 70 | 1043.6 | 31.29 | A | Raman and infrared | 2.5 | B 74%; stretches B–F out of phase |
| 71 | 1046.3 | 31.37 | A | Raman and infrared | 5.6 | B 74%; stretches B–F |
| 72 | 1054.5 | 31.61 | A | Raman and infrared | 5.2 | B 69%, O 21%; stretches B–F |
| 73 | 1081.6 | 32.42 | A | Raman and infrared | 4.2 | B 58%, O 38%; stretches B–O out of phase |
| 74 | 1106.7 | 33.18 | A | Raman and infrared | 4.7 | B 80%; stretches B–F out of phase |
| 75 | 1140.4 | 34.19 | A | Raman and infrared | 5.3 | B 78%; stretches B–F out of phase |

The eigenvectors of the lowest and highest modes follow, weighted by mass and of unit length, with one partner of any degenerate set:

| Atom | 32 cm⁻¹ (A) | 44 cm⁻¹ (A) | 58 cm⁻¹ (A) | 1107 cm⁻¹ (A) | 1140 cm⁻¹ (A) |
| --- | --- | --- | --- | --- | --- |
| B1 | 0.081 0.017 -0.029 | -0.033 0.019 -0.038 | 0.076 -0.054 -0.015 | -0.052 -0.524 0.143 | 0.030 -0.439 0.372 |
| B2 | -0.034 0.011 -0.015 | -0.035 0.077 0.017 | -0.041 0.077 0.028 | 0.159 -0.257 0.270 | -0.110 0.137 -0.310 |
| B3 | -0.076 -0.017 0.020 | 0.035 -0.019 0.040 | -0.029 0.083 0.046 | -0.072 -0.482 0.245 | 0.030 0.241 -0.323 |
| B4 | 0.036 -0.013 0.010 | 0.027 -0.075 -0.010 | 0.103 -0.055 -0.007 | 0.075 -0.170 0.082 | 0.120 -0.150 0.348 |
| O1 | 0.104 0.011 -0.022 | -0.007 -0.005 0.007 | 0.105 -0.083 0.012 | 0.056 0.192 0.073 | -0.070 0.059 -0.175 |
| O2 | -0.102 -0.012 0.016 | 0.000 0.006 -0.001 | -0.047 0.113 0.024 | -0.017 0.135 -0.072 | 0.076 -0.010 0.186 |
| F1 | 0.007 0.037 0.022 | -0.065 0.110 -0.011 | -0.058 0.061 0.033 | 0.012 0.015 -0.049 | -0.023 -0.006 0.052 |
| F2 | 0.092 0.027 -0.041 | -0.058 0.064 -0.064 | 0.123 -0.021 -0.053 | 0.002 0.028 -0.005 | 0.011 0.028 -0.029 |
| F3 | 0.133 0.061 0.022 | -0.063 0.137 0.045 | 0.022 -0.013 0.002 | 0.001 -0.003 0.012 | -0.001 -0.013 -0.008 |
| F4 | 0.148 0.059 0.009 | -0.064 0.121 0.047 | 0.014 -0.096 -0.034 | -0.005 -0.004 0.009 | 0.000 -0.007 -0.004 |
| F5 | -0.033 -0.005 -0.066 | -0.086 0.119 -0.033 | -0.088 0.137 0.052 | -0.009 0.022 -0.029 | 0.002 -0.019 0.029 |
| F6 | 0.103 0.013 -0.042 | -0.060 -0.015 -0.093 | 0.174 -0.111 -0.060 | 0.004 0.166 -0.129 | -0.002 0.195 -0.181 |
| F7 | 0.097 0.033 -0.021 | -0.045 0.093 -0.022 | 0.123 -0.085 0.000 | -0.009 0.026 -0.011 | -0.031 0.037 -0.032 |
| F8 | -0.042 0.002 -0.041 | -0.001 0.142 0.077 | -0.038 0.128 0.011 | -0.084 0.099 -0.033 | 0.049 -0.059 0.032 |
| F9 | -0.007 -0.031 -0.028 | 0.047 -0.107 0.015 | 0.148 -0.019 0.006 | 0.004 0.012 -0.028 | 0.028 0.009 -0.067 |
| F10 | -0.086 -0.017 0.027 | 0.062 -0.060 0.073 | -0.044 0.086 0.058 | 0.015 0.028 -0.026 | -0.029 -0.011 0.052 |
| F11 | -0.122 -0.062 -0.017 | 0.052 -0.139 -0.047 | 0.007 0.028 0.000 | 0.003 -0.006 0.010 | 0.001 0.013 0.011 |
| F12 | -0.135 -0.057 -0.009 | 0.060 -0.126 -0.042 | 0.006 0.045 0.021 | -0.004 -0.004 0.006 | -0.002 0.005 0.006 |
| F13 | 0.051 -0.012 0.059 | 0.077 -0.117 0.049 | 0.172 -0.099 -0.042 | -0.013 0.000 -0.017 | -0.006 0.014 -0.036 |
| F14 | -0.090 -0.018 0.023 | 0.057 0.012 0.096 | -0.024 0.119 0.076 | 0.009 0.170 -0.146 | -0.003 -0.125 0.127 |
| F15 | -0.095 -0.036 0.014 | 0.046 -0.096 0.021 | -0.045 0.069 0.064 | 0.009 0.030 -0.006 | 0.003 -0.023 0.020 |
| F16 | 0.030 -0.022 0.041 | -0.013 -0.144 -0.063 | 0.112 -0.093 0.017 | -0.050 0.060 -0.014 | -0.053 0.062 -0.034 |
| Sn1 | 0.418 0.124 0.087 | -0.183 0.123 0.259 | 0.326 -0.186 0.151 | 0.001 0.017 -0.011 | 0.001 0.019 0.012 |
| Sn2 | 0.388 0.192 -0.004 | -0.114 0.459 -0.050 | -0.528 -0.163 -0.234 | 0.000 0.010 -0.011 | 0.000 -0.001 -0.007 |
| Sn3 | -0.393 -0.123 -0.090 | 0.154 -0.126 -0.268 | -0.011 0.266 -0.142 | 0.001 0.020 -0.005 | -0.001 -0.013 -0.014 |
| Sn4 | -0.438 -0.181 0.032 | 0.170 -0.455 0.034 | -0.083 0.002 0.136 | -0.002 0.008 -0.014 | -0.001 0.002 0.003 |

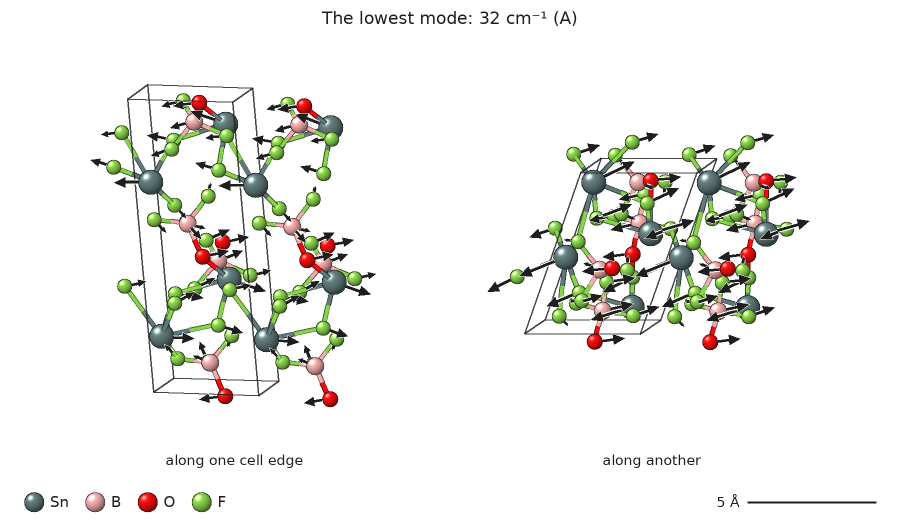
The lowest mode of polymorph S4 of Sn2B2OF8, at 32 cm⁻¹ (A). Its kinetic energy and motion: Sn 79%, F 17%. The arrows give the atoms' displacements, much enlarged and seen along two edges of the cell. Those under 15% of the largest are left out.

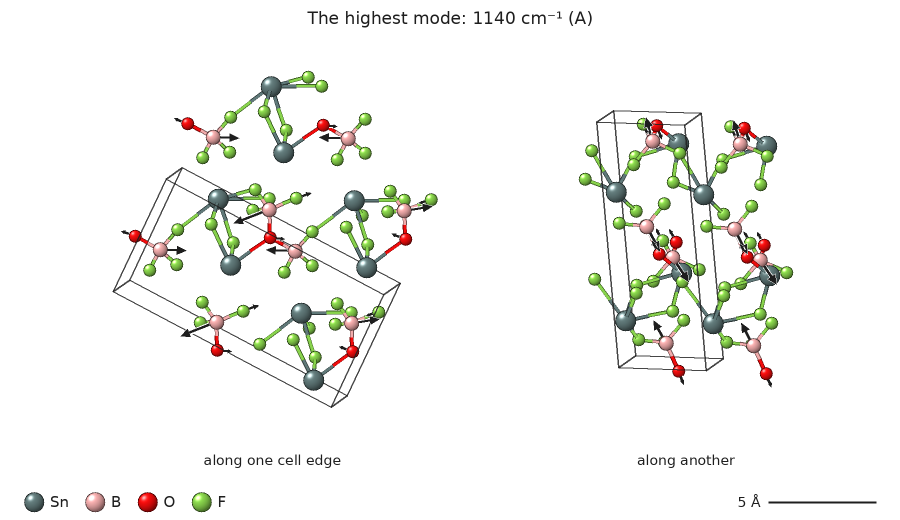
The highest mode of polymorph S4 of Sn2B2OF8, at 1140 cm⁻¹ (A). Its kinetic energy and motion: B 78%; stretches B–F out of phase. The arrows give the atoms' displacements, much enlarged and seen along two edges of the cell. Those under 15% of the largest are left out.

### Convergence and error bars

To test the settings, a mode was frozen in, by 0.03 Å for the atom that moves most, in both senses. The table has its normal coordinate Q in Å √amu, and the returned forces projected on it, in eV/(Å √amu). The frequency is 521.47 times the root of (F₋ − F₊)/2Q.

| Mode | k-mesh | Cutoff (eV) | Q | F₊ | F₋ | cm⁻¹ |
| --- | --- | --- | --- | --- | --- | --- |
| 75 cm⁻¹ (A) | 6×4×2 | 500 | 0.35261 | -0.007307 | 0.007243 | 74.90 |
| 75 cm⁻¹ (A) | 8×6×3 | 500 | 0.35261 | -0.007306 | 0.007243 | 74.90 |
| 75 cm⁻¹ (A) | 6×4×2 | 650 | 0.35261 | -0.007320 | 0.007269 | 75.00 |
| 1140 cm⁻¹ (A) | 6×4×2 | 500 | 0.17110 | -0.846554 | 0.796024 | 1142.49 |
| 1140 cm⁻¹ (A) | 8×6×3 | 500 | 0.17110 | -0.846554 | 0.796024 | 1142.49 |
| 1140 cm⁻¹ (A) | 6×4×2 | 650 | 0.17110 | -0.846650 | 0.796676 | 1142.75 |

So the mode at 75 cm⁻¹ (A) moves by 0.00 for the finer mesh, 0.10 for the higher cutoff, 0.05 for freezing the mode in place of single atoms and 0.27 for the noise in the force constants, which add in quadrature to ±0.3 cm⁻¹.

So the mode at 1140 cm⁻¹ (A) moves by 0.00 for the finer mesh, 0.26 for the higher cutoff, 2.05 for freezing the mode in place of single atoms and 0.09 for the noise in the force constants, which add in quadrature to ±2.1 cm⁻¹.

The error bars are numerical, and rounded up. They leave out the functional's own error, which is usually the larger, and all effects of temperature.

### Against the learned potential

The search for structures calculated the same modes in its learned interatomic potential, which is neither PET-MAD nor PET-OMat, and returned the frequencies in the last column.

| Place | DFT (cm⁻¹) | Potential (cm⁻¹) |
| --- | --- | --- |
| 1 | 32 | 31 |
| 2 | 44 | 41 |
| 3 | 58 | 57 |
| 4 | 61 | 61 |
| 5 | 66 | 64 |
| 6 | 71 | 66 |
| 7 | 75 | 72 |
| 8 | 81 | 72 |
| 9 | 82 | 76 |
| 10 | 85 | 79 |
| 11 | 90 | 88 |
| 12 | 98 | 97 |
| 13 | 102 | 101 |
| 14 | 109 | 102 |
| 15 | 109 | 104 |
| 16 | 114 | 107 |
| 17 | 119 | 112 |
| 18 | 124 | 118 |
| 19 | 128 | 123 |
| 20 | 136 | 128 |
| 21 | 138 | 136 |
| 22 | 143 | 138 |
| 23 | 149 | 146 |
| 24 | 170 | 174 |
| 25 | 172 | 176 |
| 26 | 178 | 183 |
| 27 | 187 | 194 |
| 28 | 189 | 198 |
| 29 | 203 | 212 |
| 30 | 212 | 216 |
| 31 | 222 | 230 |
| 32 | 242 | 247 |
| 33 | 249 | 261 |
| 34 | 293 | 289 |
| 35 | 296 | 295 |
| 36 | 300 | 300 |
| 37 | 306 | 308 |
| 38 | 313 | 309 |
| 39 | 315 | 314 |
| 40 | 318 | 318 |
| 41 | 329 | 331 |
| 42 | 346 | 347 |
| 43 | 354 | 363 |
| 44 | 369 | 381 |
| 45 | 380 | 387 |
| 46 | 384 | 392 |
| 47 | 412 | 427 |
| 48 | 448 | 456 |
| 49 | 454 | 462 |
| 50 | 480 | 485 |
| 51 | 483 | 490 |
| 52 | 488 | 493 |
| 53 | 491 | 497 |
| 54 | 543 | 552 |
| 55 | 544 | 553 |
| 56 | 576 | 587 |
| 57 | 580 | 593 |
| 58 | 624 | 635 |
| 59 | 627 | 638 |
| 60 | 734 | 747 |
| 61 | 738 | 750 |
| 62 | 800 | 814 |
| 63 | 819 | 831 |
| 64 | 920 | 949 |
| 65 | 930 | 963 |
| 66 | 985 | 1027 |
| 67 | 991 | 1030 |
| 68 | 1033 | 1054 |
| 69 | 1037 | 1070 |
| 70 | 1044 | 1072 |
| 71 | 1046 | 1079 |
| 72 | 1054 | 1082 |
| 73 | 1082 | 1101 |
| 74 | 1107 | 1137 |
| 75 | 1140 | 1177 |

Paired in order of frequency, the learned potential's 75 optical modes differ from DFT's by 14 cm⁻¹ in root mean square, and by 42 at most. Above 100 cm⁻¹ the potential is 1.8% higher at the median. Its lowest is 31 cm⁻¹ and its highest 1177. Each method is on its own relaxed cell.

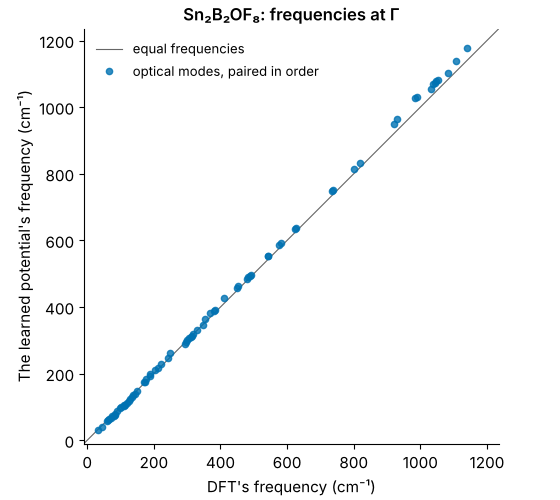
The optical frequencies at Γ of polymorph S4 of Sn2B2OF8, in the learned potential against DFT, paired in order of frequency and not by symmetry. An imaginary frequency is drawn as negative.


```
Our DFT code, r²SCAN+rVV10, a relaxation of the cell and the atoms: 26 atoms (P1 at rest), 6×4×2 k-points, 500 eV, 19 s on one NVIDIA GB200 GPU
Our DFT code, r²SCAN+rVV10, the forces and stress at rest: 26 atoms (P1 at rest), 6×4×2 k-points, 500 eV, 3 s on one NVIDIA GB200 GPU
Our DFT code, r²SCAN+rVV10, the forces of a displaced cell: 26 atoms (P1 at rest), 6×4×2 k-points, 500 eV, 3 s (median of 156 runs) on one NVIDIA GB200 GPU
Our DFT code, r²SCAN+rVV10, the forces of a frozen mode: 26 atoms (P1 at rest), 6×4×2 k-points, 500 eV, 3 s (median of 4 runs) on one NVIDIA GB200 GPU
Our DFT code, r²SCAN+rVV10, the forces of a frozen mode: 26 atoms (P1 at rest), 8×6×3 k-points, 500 eV, 4 s (median of 4 runs) on one NVIDIA GB200 GPU
Our DFT code, r²SCAN+rVV10, the forces of a frozen mode: 26 atoms (P1 at rest), 6×4×2 k-points, 650 eV, 3 s (median of 4 runs) on one NVIDIA GB200 GPU
```

### Limits

Only Γ was calculated, so these modes say nothing of distortions that enlarge the cell. They are harmonic, at 0 K.

## The vibrations under pressure: polymorph S4 of Sn2B2OF8

The state of this polymorph that was run is S8.

The modes are from r²SCAN+rVV10, in our DFT code.

Pressure shortens bonds and usually raises their frequencies, and a mode that falls instead may point to a coming distortion. The elastic constants and the atoms' shifts under strain, from strained cells, gave the cell and the atoms for a small pressure of each sign. Each of those cells then had its force constants calculated as the relaxed one had, by displacements of 0.015 Å in r²SCAN+rVV10, in our DFT code.

### The squeezed cell

Its vectors, as rows in Å, are:

```
 4.5355   0.0017   0.0102
 2.2377   6.2823  -0.0072
 1.1174   0.1429  11.4059
```

It returned this stress in GPa, positive in tension:

```
-0.2670   0.0020   0.0038
 0.0020  -0.2656  -0.0041
 0.0038  -0.0041  -0.2538
```

So its pressure is +0.2643 GPa from the relaxed cell's -0.0022, at a volume -1.20% from it. The largest force left on an atom is 5.0 meV/Å. Its displaced cells returned these forces in eV/Å, with the shifts in Å:

```
at rest
B1 0.00005 -0.00170 -0.00058
B2 0.00089 0.00067 -0.00049
B3 -0.00133 -0.00047 0.00036
B4 -0.00022 0.00106 0.00167
O1 -0.00014 0.00036 -0.00104
O2 -0.00051 0.00257 -0.00094
F1 -0.00106 0.00012 0.00162
F2 0.00032 0.00065 0.00002
F3 -0.00039 0.00015 0.00121
F4 0.00190 0.00082 0.00055
F5 -0.00022 0.00007 0.00026
F6 -0.00160 0.00060 -0.00013
F7 -0.00073 -0.00028 0.00140
F8 0.00162 -0.00237 -0.00014
F9 -0.00052 0.00071 0.00021
F10 0.00205 -0.00032 -0.00239
F11 -0.00357 -0.00181 -0.00234
F12 -0.00037 0.00045 -0.00040
F13 0.00055 0.00091 0.00001
F14 -0.00060 -0.00021 0.00085
F15 -0.00168 0.00029 0.00025
F16 0.00202 -0.00195 -0.00043
Sn1 0.00033 -0.00102 -0.00185
Sn2 -0.00135 0.00234 -0.00284
Sn3 0.00125 -0.00199 0.00149
Sn4 0.00335 0.00032 0.00366

B1 moved by 0.01500 0.00001 0.00003
B1 -0.46160 -0.01735 -0.04941
B2 -0.00142 -0.00123 -0.00123
B3 -0.00151 -0.00151 0.00140
B4 0.01944 0.00942 0.02240
O1 0.07440 0.02457 0.02933
O2 -0.00024 0.00317 -0.00095
F1 -0.00097 -0.00142 0.00142
F2 0.08334 -0.02659 -0.04537
F3 0.00118 -0.00006 0.00308
F4 -0.00456 0.00740 0.00019
F5 0.00006 -0.00012 0.00228
F6 0.06144 0.00321 0.00025
F7 0.19620 -0.01178 0.04537
F8 0.00236 -0.00078 -0.00008
F9 -0.00031 0.00162 -0.00735
F10 0.00220 -0.00029 -0.00283
F11 -0.00353 -0.00205 -0.00264
F12 -0.00015 0.00024 -0.00071
F13 -0.00235 0.00102 0.00055
F14 -0.00120 0.00088 -0.00058
F15 -0.00186 0.00044 -0.00001
F16 -0.00488 0.00082 -0.00133
Sn1 0.00259 0.00993 -0.01110
Sn2 0.03714 0.00124 0.01068
Sn3 0.00069 -0.00193 0.00253
Sn4 0.00356 0.00112 0.00411

B1 moved by -0.01500 -0.00001 -0.00003
B1 0.43955 0.01848 0.02655
B2 0.00317 0.00258 0.00027
B3 -0.00115 0.00058 -0.00071
B4 -0.01943 -0.00776 -0.01935
O1 -0.07406 -0.02438 -0.03118
O2 -0.00078 0.00197 -0.00093
F1 -0.00115 0.00166 0.00182
F2 -0.08720 0.03008 0.05280
F3 -0.00197 0.00034 -0.00071
F4 0.00834 -0.00577 0.00084
F5 -0.00050 0.00027 -0.00175
F6 -0.06449 -0.00456 0.00192
F7 -0.17193 0.00772 -0.03071
F8 0.00088 -0.00399 -0.00021
F9 -0.00077 -0.00018 0.00775
F10 0.00190 -0.00036 -0.00194
F11 -0.00360 -0.00157 -0.00205
F12 -0.00061 0.00066 -0.00006
F13 0.00329 0.00081 -0.00062
F14 -0.00001 -0.00131 0.00228
F15 -0.00149 0.00013 0.00053
F16 0.00877 -0.00467 0.00058
Sn1 -0.00203 -0.01181 0.00737
Sn2 -0.03970 0.00352 -0.01609
Sn3 0.00182 -0.00206 0.00043
Sn4 0.00316 -0.00040 0.00316

B1 moved by 0.00503 0.01413 -0.00002
B1 -0.16349 -0.53162 0.04276
B2 0.00132 0.00094 0.00064
B3 -0.00247 0.00006 0.00075
B4 0.04022 0.00324 0.07056
O1 0.05313 0.15576 0.05265
O2 -0.00053 0.00321 -0.00106
F1 -0.00258 -0.00124 0.00298
F2 0.01960 0.06396 -0.00062
F3 -0.00058 -0.00273 0.00519
F4 -0.00423 -0.00229 0.00380
F5 -0.00041 0.00010 0.00002
F6 0.02235 0.19656 -0.11670
F7 0.04586 0.05490 0.00642
F8 0.00170 -0.00133 -0.00027
F9 0.00203 0.00055 -0.02349
F10 0.00169 -0.00128 -0.00271
F11 -0.00335 0.00034 0.00211
F12 -0.00047 0.00196 -0.00060
F13 -0.01151 -0.01732 -0.00980
F14 -0.00069 -0.00003 0.00076
F15 -0.00061 -0.00073 0.00182
F16 -0.00942 0.01443 -0.01028
Sn1 0.00550 0.07397 -0.01792
Sn2 0.00620 -0.00974 -0.00464
Sn3 0.00042 -0.00606 0.00328
Sn4 0.00034 0.00438 -0.00568

B1 moved by -0.00503 -0.01413 0.00002
B1 0.17233 0.53836 -0.01495
B2 0.00039 0.00037 -0.00163
B3 -0.00018 -0.00098 -0.00009
B4 -0.04109 -0.00190 -0.06790
O1 -0.06109 -0.17662 -0.06702
O2 -0.00049 0.00194 -0.00079
F1 0.00047 0.00152 0.00023
F2 -0.01789 -0.06331 -0.00109
F3 -0.00019 0.00291 -0.00293
F4 0.00804 0.00381 -0.00283
F5 0.00000 0.00007 0.00054
F6 -0.02624 -0.18158 0.10264
F7 -0.04838 -0.05588 -0.00416
F8 0.00155 -0.00346 0.00000
F9 -0.00308 0.00094 0.02420
F10 0.00241 0.00064 -0.00205
F11 -0.00379 -0.00396 -0.00677
F12 -0.00029 -0.00105 -0.00016
F13 0.01235 0.01904 0.00965
F14 -0.00051 -0.00040 0.00096
F15 -0.00274 0.00130 -0.00129
F16 0.01369 -0.01846 0.00960
Sn1 -0.00476 -0.07661 0.01441
Sn2 -0.00899 0.01495 -0.00118
Sn3 0.00209 0.00207 -0.00039
Sn4 0.00639 -0.00373 0.01298

B1 moved by 0.00146 0.00019 0.01493
B1 -0.07775 0.02765 -0.52452
B2 0.00653 0.00364 0.01754
B3 0.00012 -0.00098 0.01597
B4 0.01336 0.03140 0.02636
O1 0.03766 0.02908 0.12319
O2 -0.00453 0.00266 -0.01219
F1 -0.00260 -0.00393 0.00008
F2 -0.04783 0.03438 0.13002
F3 0.00004 0.01881 0.01163
F4 -0.00276 0.00989 0.01208
F5 -0.00315 -0.00116 -0.00737
F6 0.00505 -0.10107 0.15805
F7 0.08704 -0.00991 0.09166
F8 0.00030 0.00237 -0.00458
F9 0.00191 -0.00130 -0.00918
F10 0.00469 -0.00007 -0.00967
F11 -0.00502 -0.00669 -0.01372
F12 0.00190 -0.00375 -0.00778
F13 -0.00011 -0.00408 -0.00160
F14 -0.00206 0.00331 -0.00685
F15 -0.00585 0.00223 -0.00794
F16 -0.00081 -0.00143 -0.00442
Sn1 -0.00599 0.01098 -0.05351
Sn2 -0.00716 -0.03632 0.02727
Sn3 0.00123 -0.00022 0.02314
Sn4 0.00577 -0.00552 0.02631

B1 moved by -0.00146 -0.00019 -0.01493
B1 0.08329 -0.04078 0.52095
B2 -0.00475 -0.00225 -0.01852
B3 -0.00278 0.00006 -0.01528
B4 -0.01429 -0.03027 -0.02311
O1 -0.03936 -0.03224 -0.12689
O2 0.00350 0.00248 0.01032
F1 0.00042 0.00414 0.00321
F2 0.03966 -0.02923 -0.11953
F3 -0.00080 -0.01836 -0.00919
F4 0.00657 -0.00826 -0.01093
F5 0.00270 0.00129 0.00788
F6 -0.00797 0.11361 -0.16542
F7 -0.08337 0.00865 -0.08771
F8 0.00294 -0.00714 0.00431
F9 -0.00292 0.00280 0.00961
F10 -0.00059 -0.00057 0.00488
F11 -0.00214 0.00305 0.00909
F12 -0.00265 0.00463 0.00698
F13 0.00103 0.00587 0.00140
F14 0.00086 -0.00373 0.00855
F15 0.00249 -0.00165 0.00844
F16 0.00484 -0.00240 0.00351
Sn1 0.00670 -0.01327 0.04967
Sn2 0.00440 0.04108 -0.03303
Sn3 0.00129 -0.00380 -0.02024
Sn4 0.00095 0.00627 -0.01898

B2 moved by 0.01500 0.00001 0.00003
B1 -0.00226 -0.00038 0.00533
B2 -0.47723 0.01620 -0.00857
B3 0.01687 0.03548 0.01193
B4 -0.00017 0.00159 0.00313
O1 0.00025 -0.00370 -0.00291
O2 0.08702 0.01653 0.06090
F1 0.12590 -0.00579 -0.07885
F2 0.00420 0.00148 -0.00680
F3 -0.00256 -0.00602 -0.00167
F4 0.00388 -0.00126 -0.00498
F5 0.11050 0.06941 0.00358
F6 -0.00152 0.00142 -0.00216
F7 -0.00242 0.00197 -0.00122
F8 0.14253 -0.07431 0.01330
F9 -0.00026 0.00063 -0.00059
F10 0.00361 -0.00983 -0.00991
F11 -0.00466 0.00102 -0.00344
F12 0.00258 0.00273 0.00252
F13 0.00064 0.00053 -0.00040
F14 -0.00055 -0.01129 0.00669
F15 -0.00723 -0.00032 0.00143
F16 0.00203 -0.00185 -0.00067
Sn1 0.00324 0.01262 -0.00962
Sn2 -0.00136 -0.02141 0.01816
Sn3 -0.00581 -0.02401 0.00108
Sn4 0.00279 -0.00147 0.00369

B2 moved by -0.01500 -0.00001 -0.00003
B1 0.00237 -0.00303 -0.00650
B2 0.47996 -0.01898 0.01461
B3 -0.01956 -0.03641 -0.01079
B4 -0.00027 0.00052 0.00022
O1 -0.00054 0.00444 0.00083
O2 -0.08610 -0.01061 -0.05800
F1 -0.12112 0.00537 0.07208
F2 -0.00355 -0.00015 0.00683
F3 0.00177 0.00631 0.00410
F4 -0.00008 0.00288 0.00608
F5 -0.11370 -0.07561 -0.00286
F6 -0.00169 -0.00022 0.00190
F7 0.00094 -0.00252 0.00400
F8 -0.14629 0.08004 -0.01598
F9 -0.00079 0.00078 0.00100
F10 0.00048 0.00917 0.00506
F11 -0.00248 -0.00465 -0.00119
F12 -0.00332 -0.00183 -0.00334
F13 0.00045 0.00129 0.00041
F14 -0.00064 0.01082 -0.00502
F15 0.00403 0.00098 -0.00095
F16 0.00201 -0.00204 -0.00020
Sn1 -0.00258 -0.01472 0.00590
Sn2 -0.00140 0.02605 -0.02378
Sn3 0.00820 0.02000 0.00190
Sn4 0.00391 0.00210 0.00368

B2 moved by 0.00503 0.01413 -0.00002
B1 -0.00252 -0.00033 0.00430
B2 -0.13108 -0.49388 0.01439
B3 0.01333 0.01005 0.03328
B4 0.00033 0.00175 0.00115
O1 -0.00004 -0.00180 -0.00142
O2 0.03435 0.09977 0.01894
F1 0.03396 0.06057 -0.01877
F2 -0.00008 -0.00063 -0.00405
F3 0.00075 -0.00711 0.00122
F4 0.00174 -0.00545 -0.00037
F5 0.10272 0.18073 0.00065
F6 -0.00125 0.00127 -0.00118
F7 -0.00017 0.00013 0.00131
F8 -0.04451 0.12076 -0.01270
F9 -0.00108 0.00022 0.00109
F10 0.00338 -0.00182 -0.00601
F11 -0.00398 0.00322 -0.00221
F12 0.00206 0.00442 0.00530
F13 0.00029 0.00049 0.00021
F14 -0.00309 -0.01018 -0.00189
F15 -0.00194 0.00176 -0.00270
F16 0.00206 -0.00183 -0.00018
Sn1 0.00158 0.00090 -0.00875
Sn2 0.00408 0.05053 -0.00038
Sn3 -0.01449 -0.00879 -0.02584
Sn4 0.00361 -0.00478 0.00458

B2 moved by -0.00503 -0.01413 0.00002
B1 0.00263 -0.00308 -0.00551
B2 0.15720 0.51990 -0.01755
B3 -0.01589 -0.01144 -0.03178
B4 -0.00078 0.00035 0.00220
O1 -0.00024 0.00257 -0.00065
O2 -0.03574 -0.09509 -0.02110
F1 -0.03757 -0.06078 0.02333
F2 0.00072 0.00192 0.00414
F3 -0.00158 0.00745 0.00127
F4 0.00208 0.00712 0.00146
F5 -0.12028 -0.20879 0.00141
F6 -0.00196 -0.00008 0.00093
F7 -0.00128 -0.00070 0.00152
F8 0.04224 -0.12100 0.01113
F9 0.00005 0.00120 -0.00069
F10 0.00071 0.00132 0.00126
F11 -0.00316 -0.00690 -0.00246
F12 -0.00284 -0.00357 -0.00614
F13 0.00080 0.00133 -0.00021
F14 0.00184 0.00988 0.00340
F15 -0.00134 -0.00105 0.00323
F16 0.00198 -0.00206 -0.00069
Sn1 -0.00093 -0.00311 0.00511
Sn2 -0.00691 -0.04582 -0.00539
Sn3 0.01717 0.00498 0.02904
Sn4 0.00309 0.00546 0.00273

B2 moved by 0.00146 0.00019 0.01493
B1 -0.00098 -0.00008 0.01812
B2 -0.06973 0.01371 -0.52668
B3 0.02280 0.06906 0.02482
B4 0.00151 0.00000 0.02612
O1 -0.00472 0.00349 -0.01553
O2 0.07256 0.02572 0.18464
F1 -0.06471 0.00561 0.14877
F2 0.00060 -0.00382 -0.00658
F3 0.00152 0.00295 -0.00145
F4 0.00218 0.00575 -0.00208
F5 0.01452 0.00599 0.07424
F6 -0.00207 0.00346 -0.00825
F7 -0.00143 -0.00200 -0.00255
F8 0.03930 -0.03437 0.07572
F9 0.00367 0.00119 -0.01219
F10 0.00569 -0.01027 -0.01708
F11 -0.00553 -0.00160 -0.01103
F12 0.00304 -0.00092 -0.01004
F13 -0.00054 0.00172 -0.00806
F14 -0.00102 -0.02021 0.01557
F15 -0.01657 -0.00683 -0.01475
F16 0.00001 0.00241 -0.00707
Sn1 -0.00297 -0.01574 0.03081
Sn2 -0.00592 0.00315 -0.01410
Sn3 0.00430 -0.04770 0.02478
Sn4 0.00448 -0.00068 0.03383

B2 moved by -0.00146 -0.00019 -0.01493
B1 0.00110 -0.00336 -0.01928
B2 0.04413 -0.01594 0.51358
B3 -0.02482 -0.06955 -0.02341
B4 -0.00195 0.00210 -0.02272
O1 0.00442 -0.00275 0.01343
O2 -0.06093 -0.01747 -0.16511
F1 0.07366 -0.00623 -0.15698
F2 0.00012 0.00521 0.00658
F3 -0.00231 -0.00268 0.00379
F4 0.00162 -0.00424 0.00313
F5 -0.01333 -0.00347 -0.07369
F6 -0.00114 -0.00224 0.00796
F7 -0.00008 0.00147 0.00529
F8 -0.03495 0.02895 -0.07504
F9 -0.00471 0.00022 0.01257
F10 -0.00163 0.00956 0.01218
F11 -0.00162 -0.00200 0.00644
F12 -0.00376 0.00185 0.00922
F13 0.00162 0.00011 0.00805
F14 -0.00022 0.01953 -0.01376
F15 0.01333 0.00749 0.01524
F16 0.00402 -0.00629 0.00618
Sn1 0.00370 0.01367 -0.03446
Sn2 0.00317 0.00155 0.00887
Sn3 -0.00162 0.04316 -0.02171
Sn4 0.00219 0.00133 -0.02636

B3 moved by 0.01500 0.00001 0.00003
B1 -0.00013 -0.00285 0.00095
B2 0.01932 0.00959 0.02148
B3 -0.44213 -0.01123 -0.00418
B4 -0.00152 -0.00199 0.00058
O1 0.00003 0.00115 -0.00107
O2 0.07158 0.02276 0.02635
F1 -0.00040 0.00098 -0.00661
F2 0.00057 0.00072 -0.00067
F3 -0.00005 -0.00040 0.00054
F4 0.00216 0.00052 0.00003
F5 -0.00296 -0.00003 0.00084
F6 -0.00212 0.00158 -0.00156
F7 -0.00094 -0.00009 0.00097
F8 -0.00458 0.00029 -0.00181
F9 -0.00063 -0.00052 0.00055
F10 0.10829 -0.03140 -0.07460
F11 0.00023 -0.00029 -0.00260
F12 -0.00703 0.00769 0.00101
F13 0.00124 0.00140 0.00214
F14 0.06156 0.00754 -0.00395
F15 0.16126 -0.00471 0.02121
F16 0.00208 0.00181 -0.00084
Sn1 -0.00033 -0.00070 -0.00021
Sn2 -0.00187 0.00261 -0.00173
Sn3 0.00419 0.00848 -0.00874
Sn4 0.03221 -0.01292 0.03189

B3 moved by -0.01500 -0.00001 -0.00003
B1 0.00023 -0.00055 -0.00211
B2 -0.01709 -0.00868 -0.02274
B3 0.41981 0.01386 -0.01610
B4 0.00106 0.00410 0.00277
O1 -0.00031 -0.00043 -0.00100
O2 -0.07194 -0.01789 -0.02785
F1 -0.00176 -0.00071 0.00983
F2 0.00007 0.00059 0.00071
F3 -0.00075 0.00070 0.00185
F4 0.00165 0.00110 0.00108
F5 0.00236 0.00020 -0.00038
F6 -0.00109 -0.00039 0.00129
F7 -0.00053 -0.00046 0.00183
F8 0.00766 -0.00498 0.00161
F9 -0.00042 0.00193 -0.00014
F10 -0.10858 0.03330 0.07820
F11 -0.00738 -0.00336 -0.00214
F12 0.00626 -0.00678 -0.00186
F13 -0.00015 0.00042 -0.00212
F14 -0.06283 -0.01032 0.00791
F15 -0.14142 0.00200 -0.01068
F16 0.00196 -0.00571 -0.00003
Sn1 0.00100 -0.00133 -0.00350
Sn2 -0.00076 0.00214 -0.00395
Sn3 -0.00178 -0.01232 0.01167
Sn4 -0.02529 0.01353 -0.02420

B3 moved by 0.00503 0.01413 -0.00002
B1 -0.00100 -0.00122 -0.00052
B2 0.04049 0.00211 0.06884
B3 -0.15407 -0.52208 0.03660
B4 0.00019 0.00134 0.00266
O1 -0.00014 0.00104 -0.00101
O2 0.05099 0.15619 0.05289
F1 0.00190 -0.00021 -0.02230
F2 -0.00047 -0.00055 0.00016
F3 0.00024 0.00183 0.00588
F4 0.00197 0.00265 0.00060
F5 -0.01316 -0.01790 -0.00951
F6 -0.00158 0.00059 0.00004
F7 0.00051 -0.00124 0.00291
F8 -0.00884 0.01416 -0.01004
F9 -0.00199 -0.00059 0.00160
F10 0.02033 0.06496 0.00029
F11 -0.00015 -0.00451 0.00102
F12 -0.00614 -0.00274 0.00286
F13 0.00040 0.00098 -0.00023
F14 0.02821 0.18571 -0.10803
F15 0.03744 0.05507 0.00062
F16 0.00208 -0.00100 -0.00049
Sn1 -0.00030 -0.00528 -0.00019
Sn2 -0.00788 0.00843 -0.01504
Sn3 0.00716 0.07386 -0.01346
Sn4 0.00383 -0.01163 0.00384

B3 moved by -0.00503 -0.01413 0.00002
B1 0.00110 -0.00219 -0.00068
B2 -0.03912 -0.00153 -0.07052
B3 0.15859 0.53107 -0.00655
B4 -0.00069 0.00074 0.00066
O1 -0.00013 -0.00032 -0.00104
O2 -0.05917 -0.17228 -0.06716
F1 -0.00404 0.00053 0.02583
F2 0.00111 0.00186 -0.00010
F3 -0.00104 -0.00153 -0.00345
F4 0.00183 -0.00101 0.00053
F5 0.01247 0.01798 0.00989
F6 -0.00162 0.00059 -0.00028
F7 -0.00197 0.00069 -0.00010
F8 0.01230 -0.01905 0.00996
F9 0.00096 0.00204 -0.00122
F10 -0.01485 -0.06643 -0.00735
F11 -0.00706 0.00077 -0.00584
F12 0.00541 0.00354 -0.00378
F13 0.00072 0.00085 0.00027
F14 -0.02959 -0.17245 0.09611
F15 -0.04166 -0.05478 -0.00055
F16 0.00197 -0.00294 -0.00037
Sn1 0.00096 0.00325 -0.00359
Sn2 0.00523 -0.00373 0.00936
Sn3 -0.00456 -0.07846 0.01661
Sn4 0.00286 0.01276 0.00333

B3 moved by 0.00146 0.00019 0.01493
B1 0.00103 -0.00170 0.01508
B2 0.01413 0.03143 0.02505
B3 -0.03228 0.00607 -0.54699
B4 0.00567 0.00422 0.01995
O1 -0.00418 0.00033 -0.01242
O2 0.03653 0.03301 0.12430
F1 0.00147 -0.00183 -0.00750
F2 0.00380 0.00136 -0.00802
F3 -0.00032 -0.00446 -0.00991
F4 0.00316 -0.00349 -0.00678
F5 -0.00149 -0.00526 -0.00151
F6 -0.00252 0.00371 -0.00733
F7 -0.00471 0.00119 -0.00602
F8 -0.00109 -0.00222 -0.00449
F9 -0.00199 -0.00323 -0.00149
F10 -0.07264 0.04023 0.16858
F11 -0.00011 0.01703 0.00843
F12 -0.00648 0.00906 0.01107
F13 -0.00204 -0.00035 -0.00774
F14 0.00136 -0.09398 0.15288
F15 0.06286 -0.00507 0.07738
F16 0.00022 0.00265 -0.00492
Sn1 0.00018 0.00058 0.01947
Sn2 0.00236 -0.00440 0.02142
Sn3 -0.00546 0.01024 -0.05073
Sn4 0.00256 -0.03514 0.03221

B3 moved by -0.00146 -0.00019 -0.01493
B1 -0.00094 -0.00170 -0.01625
B2 -0.01281 -0.03109 -0.02615
B3 0.03724 -0.01694 0.54367
B4 -0.00610 -0.00205 -0.01662
O1 0.00390 0.00037 0.01036
O2 -0.03897 -0.03206 -0.12799
F1 -0.00355 0.00216 0.01074
F2 -0.00315 -0.00005 0.00805
F3 -0.00045 0.00473 0.01237
F4 0.00065 0.00510 0.00786
F5 0.00087 0.00539 0.00183
F6 -0.00068 -0.00251 0.00707
F7 0.00325 -0.00174 0.00882
F8 0.00432 -0.00245 0.00417
F9 0.00089 0.00462 0.00196
F10 0.06611 -0.03612 -0.16125
F11 -0.00706 -0.02050 -0.01307
F12 0.00573 -0.00815 -0.01180
F13 0.00311 0.00214 0.00773
F14 -0.00194 0.10448 -0.15825
F15 -0.06197 0.00501 -0.07562
F16 0.00382 -0.00658 0.00407
Sn1 0.00049 -0.00264 -0.02324
Sn2 -0.00506 0.00921 -0.02707
Sn3 0.00801 -0.01449 0.05357
Sn4 0.00431 0.03582 -0.02498

B4 moved by 0.01500 0.00001 0.00003
B1 0.01948 0.03471 0.01124
B2 0.00094 0.00124 0.00131
B3 -0.00262 0.00047 0.00642
B4 -0.47497 0.00683 -0.00468
O1 0.08763 0.01531 0.06048
O2 -0.00033 -0.00145 -0.00310
F1 -0.00073 0.00007 0.00063
F2 0.00228 -0.00863 -0.00799
F3 -0.00114 0.00306 -0.00045
F4 0.00510 0.00306 0.00353
F5 -0.00014 -0.00030 -0.00024
F6 -0.00188 -0.01056 0.00545
F7 -0.00688 -0.00101 0.00260
F8 0.00165 -0.00222 -0.00045
F9 0.12485 -0.00096 -0.07968
F10 0.00494 0.00022 -0.00801
F11 -0.00741 -0.00763 -0.00615
F12 0.00219 -0.00193 -0.00562
F13 0.11370 0.07361 0.00286
F14 -0.00070 0.00076 -0.00131
F15 -0.00406 0.00291 -0.00380
F16 0.13959 -0.06680 0.00968
Sn1 -0.00606 -0.02315 -0.00124
Sn2 -0.00321 0.00023 -0.00173
Sn3 0.00383 0.01154 -0.00620
Sn4 0.00397 -0.02942 0.02644

B4 moved by -0.01500 -0.00001 -0.00003
B1 -0.01941 -0.03810 -0.01195
B2 0.00084 0.00010 -0.00226
B3 -0.00001 -0.00141 -0.00572
B4 0.47611 -0.01036 0.01465
O1 -0.08584 -0.01370 -0.05764
O2 -0.00071 0.00663 0.00121
F1 -0.00140 0.00017 0.00260
F2 -0.00164 0.00993 0.00796
F3 0.00035 -0.00276 0.00291
F4 -0.00128 -0.00142 -0.00245
F5 -0.00031 0.00046 0.00076
F6 -0.00132 0.01170 -0.00573
F7 0.00558 0.00054 0.00018
F8 0.00159 -0.00251 0.00016
F9 -0.11938 0.00205 0.07031
F10 -0.00084 -0.00086 0.00323
F11 0.00025 0.00400 0.00147
F12 -0.00295 0.00282 0.00483
F13 -0.11470 -0.07753 -0.00268
F14 -0.00051 -0.00118 0.00301
F15 0.00069 -0.00234 0.00428
F16 -0.14354 0.07378 -0.01291
Sn1 0.00660 0.02109 -0.00245
Sn2 0.00051 0.00445 -0.00390
Sn3 -0.00132 -0.01560 0.00918
Sn4 0.00267 0.03005 -0.01907

B4 moved by 0.00503 0.01413 -0.00002
B1 0.01463 0.00990 0.03207
B2 0.00141 0.00138 -0.00097
B3 -0.00463 0.00117 0.00556
B4 -0.14030 -0.49537 0.01497
O1 0.03662 0.09828 0.02027
O2 -0.00031 0.00030 -0.00140
F1 -0.00163 -0.00036 0.00244
F2 0.00199 -0.00078 -0.00391
F3 -0.00119 0.00525 0.00114
F4 0.00477 0.00508 0.00651
F5 -0.00040 -0.00034 0.00045
F6 -0.00404 -0.00952 -0.00286
F7 -0.00097 0.00088 -0.00149
F8 0.00171 -0.00229 0.00016
F9 0.03753 0.06215 -0.02333
F10 0.00245 -0.00109 -0.00736
F11 -0.00444 -0.00864 -0.00235
F12 -0.00044 -0.00582 -0.00160
F13 0.11223 0.19426 0.00084
F14 -0.00014 0.00049 -0.00037
F15 -0.00075 0.00047 0.00099
F16 -0.03891 0.10959 -0.01002
Sn1 -0.01510 -0.00897 -0.02856
Sn2 -0.00174 -0.00295 -0.00158
Sn3 0.00254 0.00029 -0.00541
Sn4 -0.00087 0.04664 0.00578

B4 moved by -0.00503 -0.01413 0.00002
B1 -0.01441 -0.01377 -0.03242
B2 0.00036 -0.00004 0.00002
B3 0.00200 -0.00211 -0.00491
B4 0.16290 0.52467 -0.01407
O1 -0.03715 -0.09804 -0.02241
O2 -0.00072 0.00490 -0.00048
F1 -0.00049 0.00061 0.00078
F2 -0.00135 0.00223 0.00398
F3 0.00040 -0.00500 0.00130
F4 -0.00100 -0.00350 -0.00546
F5 -0.00004 0.00050 0.00007
F6 0.00078 0.01084 0.00240
F7 -0.00041 -0.00130 0.00431
F8 0.00153 -0.00244 -0.00045
F9 -0.03989 -0.06129 0.02487
F10 0.00164 0.00043 0.00263
F11 -0.00275 0.00506 -0.00228
F12 -0.00031 0.00678 0.00081
F13 -0.12796 -0.22213 0.00071
F14 -0.00107 -0.00091 0.00207
F15 -0.00259 0.00009 -0.00046
F16 0.03813 -0.10980 0.00812
Sn1 0.01593 0.00712 0.02506
Sn2 -0.00096 0.00767 -0.00411
Sn3 -0.00005 -0.00446 0.00846
Sn4 0.00749 -0.04611 0.00145

B4 moved by 0.00146 0.00019 0.01493
B1 0.02306 0.06783 0.02315
B2 0.00230 -0.00030 0.02399
B3 -0.00260 0.00111 0.01936
B4 -0.06885 0.01067 -0.52269
O1 0.07318 0.02377 0.18189
O2 -0.00500 0.00569 -0.01547
F1 0.00326 0.00052 -0.01074
F2 0.00545 -0.00815 -0.01611
F3 0.00078 0.00029 -0.00768
F4 0.00469 -0.00042 -0.00896
F5 -0.00208 0.00075 -0.00775
F6 -0.00265 -0.01891 0.01361
F7 -0.01538 -0.00843 -0.01206
F8 0.00003 0.00173 -0.00680
F9 -0.06510 0.00285 0.14908
F10 0.00273 -0.00460 -0.00979
F11 -0.00119 0.00129 -0.00456
F12 0.00010 0.00526 -0.00364
F13 0.01362 0.00708 0.07448
F14 -0.00144 0.00308 -0.00791
F15 -0.00232 -0.00144 -0.00346
F16 0.03748 -0.03059 0.07309
Sn1 0.00376 -0.04611 0.02241
Sn2 -0.00301 0.00106 0.02816
Sn3 -0.00211 -0.01641 0.03478
Sn4 0.00131 0.00235 -0.00640

B4 moved by -0.00146 -0.00019 -0.01493
B1 -0.02235 -0.07080 -0.02362
B2 -0.00051 0.00163 -0.02490
B3 0.00000 -0.00208 -0.01866
B4 0.04078 -0.01282 0.51493
O1 -0.06079 -0.01975 -0.16299
O2 0.00395 -0.00052 0.01356
F1 -0.00536 -0.00028 0.01394
F2 -0.00484 0.00940 0.01603
F3 -0.00158 0.00004 0.01017
F4 -0.00086 0.00208 0.01003
F5 0.00162 -0.00059 0.00826
F6 -0.00060 0.01984 -0.01376
F7 0.01404 0.00796 0.01486
F8 0.00320 -0.00645 0.00649
F9 0.07529 -0.00193 -0.16065
F10 0.00142 0.00402 0.00500
F11 -0.00598 -0.00494 -0.00020
F12 -0.00085 -0.00448 0.00279
F13 -0.01086 -0.00275 -0.07443
F14 0.00023 -0.00348 0.00958
F15 -0.00109 0.00206 0.00389
F16 -0.03227 0.02599 -0.07308
Sn1 -0.00292 0.04354 -0.02601
Sn2 0.00027 0.00363 -0.03368
Sn3 0.00469 0.01238 -0.03174
Sn4 0.00537 -0.00172 0.01418

O1 moved by 0.01500 0.00001 0.00003
B1 0.07399 0.03322 0.03121
B2 0.00129 0.00063 -0.00513
B3 -0.00115 -0.00054 -0.00373
B4 0.08572 0.00886 0.05765
O1 -0.24670 -0.10491 -0.18986
O2 0.00022 0.00253 0.00197
F1 -0.00214 0.00025 0.00462
F2 -0.00967 -0.00692 -0.00918
F3 -0.00106 -0.00178 0.00439
F4 0.00548 0.00625 -0.00542
F5 0.00001 0.00000 0.00162
F6 -0.01187 0.01857 -0.00449
F7 0.04626 0.03499 0.04424
F8 0.00168 -0.00324 0.00080
F9 -0.01283 -0.00124 -0.00400
F10 0.00143 -0.00008 -0.00016
F11 -0.00287 -0.00110 -0.00073
F12 -0.00110 0.00070 0.00156
F13 0.02632 0.04031 0.03349
F14 -0.00036 -0.00107 0.00286
F15 -0.00100 0.00003 0.00176
F16 0.03493 -0.02961 0.04068
Sn1 0.01287 -0.00452 0.00535
Sn2 -0.00470 0.00719 -0.00698
Sn3 0.00133 -0.00198 -0.00315
Sn4 0.00395 0.00343 0.00062

O1 moved by -0.01500 -0.00001 -0.00003
B1 -0.07447 -0.03540 -0.03135
B2 0.00049 0.00072 0.00419
B3 -0.00151 -0.00039 0.00447
B4 -0.08776 -0.00800 -0.06019
O1 0.24889 0.10522 0.19329
O2 -0.00125 0.00261 -0.00388
F1 0.00003 0.00000 -0.00141
F2 0.01045 0.00787 0.00883
F3 0.00023 0.00209 -0.00195
F4 -0.00173 -0.00477 0.00672
F5 -0.00046 0.00015 -0.00111
F6 0.00843 -0.01767 0.00425
F7 -0.04669 -0.03442 -0.04024
F8 0.00156 -0.00150 -0.00109
F9 0.01182 0.00273 0.00502
F10 0.00269 -0.00057 -0.00465
F11 -0.00428 -0.00254 -0.00396
F12 0.00035 0.00018 -0.00238
F13 -0.02572 -0.03951 -0.03444
F14 -0.00085 0.00065 -0.00118
F15 -0.00237 0.00055 -0.00127
F16 -0.03141 0.02647 -0.04267
Sn1 -0.01228 0.00285 -0.00920
Sn2 0.00192 -0.00255 0.00127
Sn3 0.00118 -0.00198 0.00615
Sn4 0.00275 -0.00283 0.00675

O1 moved by 0.00503 0.01413 -0.00002
B1 0.05160 0.17807 0.04080
B2 -0.00282 -0.00016 0.00122
B3 -0.00053 -0.00008 -0.00115
B4 0.04217 0.09732 0.03855
O1 -0.18524 -0.47314 -0.19026
O2 -0.00031 0.00262 -0.00145
F1 0.00266 0.00261 -0.00523
F2 -0.01607 0.03067 0.04754
F3 -0.00061 -0.00656 0.00030
F4 0.00917 -0.00117 -0.00750
F5 0.00110 0.00124 0.00088
F6 0.01506 0.09494 -0.00678
F7 0.04771 0.02054 0.04270
F8 0.00201 -0.00402 -0.00027
F9 -0.00524 -0.01398 0.00838
F10 0.00192 -0.00017 -0.00122
F11 -0.00338 -0.00088 -0.00315
F12 -0.00046 0.00140 0.00039
F13 0.05065 0.04529 0.05145
F14 -0.00046 -0.00093 0.00178
F15 -0.00179 0.00029 0.00023
F16 -0.01190 -0.00928 -0.01344
Sn1 0.00105 0.02746 0.00127
Sn2 -0.00189 0.01716 -0.01043
Sn3 0.00164 -0.00146 0.00072
Sn4 0.00396 -0.00780 0.00467

O1 moved by -0.00503 -0.01413 0.00002
B1 -0.04421 -0.16082 -0.02971
B2 0.00459 0.00150 -0.00237
B3 -0.00213 -0.00086 0.00175
B4 -0.04297 -0.09498 -0.03643
O1 0.17763 0.45343 0.17417
O2 -0.00068 0.00251 -0.00033
F1 -0.00483 -0.00237 0.00858
F2 0.01624 -0.02908 -0.04667
F3 -0.00021 0.00685 0.00201
F4 -0.00548 0.00276 0.00875
F5 -0.00154 -0.00109 -0.00029
F6 -0.01778 -0.09043 0.00606
F7 -0.04781 -0.02072 -0.03889
F8 0.00124 -0.00074 0.00003
F9 0.00415 0.01555 -0.00682
F10 0.00218 -0.00046 -0.00352
F11 -0.00376 -0.00276 -0.00151
F12 -0.00031 -0.00052 -0.00114
F13 -0.05121 -0.04437 -0.05311
F14 -0.00074 0.00049 -0.00003
F15 -0.00156 0.00030 0.00031
F16 0.01640 0.00480 0.01313
Sn1 0.00000 -0.03276 -0.00331
Sn2 -0.00086 -0.01232 0.00461
Sn3 0.00088 -0.00244 0.00206
Sn4 0.00278 0.00852 0.00265

O1 moved by 0.00146 0.00019 0.01493
B1 0.03833 0.05891 0.12486
B2 -0.00096 0.00088 -0.01510
B3 -0.00131 -0.00045 -0.01138
B4 0.06044 0.00362 0.16421
O1 -0.20899 -0.14186 -0.48593
O2 0.00239 0.00096 0.00794
F1 -0.00275 0.00065 0.00733
F2 -0.01087 0.04789 0.03905
F3 0.00013 -0.00829 0.01340
F4 -0.00275 -0.00378 0.00289
F5 0.00126 -0.00001 0.00540
F6 -0.00736 -0.01268 -0.02062
F7 0.04521 0.03170 0.02311
F8 0.00271 -0.00519 0.00373
F9 -0.00566 0.00887 0.08575
F10 0.00088 0.00076 0.00281
F11 -0.00292 -0.00090 0.00215
F12 -0.00166 0.00041 0.00369
F13 0.03573 0.04317 0.01914
F14 0.00003 -0.00258 0.00670
F15 -0.00008 0.00030 0.00424
F16 0.04201 -0.03036 0.02766
Sn1 0.00834 -0.00531 0.02830
Sn2 0.00148 0.00846 -0.02180
Sn3 0.00217 0.00276 -0.01658
Sn4 0.00418 0.00206 -0.00098

O1 moved by -0.00146 -0.00019 -0.01493
B1 -0.03639 -0.05696 -0.12476
B2 0.00272 0.00046 0.01432
B3 -0.00134 -0.00047 0.01220
B4 -0.07398 -0.00451 -0.18106
O1 0.22129 0.14072 0.50522
O2 -0.00345 0.00421 -0.00992
F1 0.00068 -0.00039 -0.00425
F2 0.01118 -0.04529 -0.03848
F3 -0.00086 0.00842 -0.01041
F4 0.00653 0.00529 -0.00185
F5 -0.00171 0.00017 -0.00493
F6 0.00403 0.01314 0.02055
F7 -0.04595 -0.03164 -0.02050
F8 0.00053 0.00047 -0.00406
F9 0.00491 -0.00776 -0.08856
F10 0.00323 -0.00142 -0.00764
F11 -0.00422 -0.00271 -0.00685
F12 0.00091 0.00050 -0.00451
F13 -0.03571 -0.04232 -0.01939
F14 -0.00125 0.00218 -0.00506
F15 -0.00329 0.00026 -0.00377
F16 -0.03889 0.02705 -0.02880
Sn1 -0.00762 0.00263 -0.03186
Sn2 -0.00415 -0.00383 0.01632
Sn3 0.00032 -0.00688 0.01976
Sn4 0.00250 -0.00136 0.00827

O2 moved by 0.01500 0.00001 0.00003
B1 0.00032 -0.00182 -0.00465
B2 0.08673 0.00662 0.05536
B3 0.07012 0.03306 0.03157
B4 -0.00003 0.00120 -0.00286
O1 0.00059 0.00029 0.00184
O2 -0.24296 -0.09770 -0.18852
F1 -0.01354 -0.00183 -0.00341
F2 -0.00044 0.00087 0.00238
F3 -0.00010 0.00102 0.00264
F4 0.00130 0.00109 0.00261
F5 0.02785 0.03975 0.03432
F6 -0.00146 -0.00017 0.00177
F7 -0.00011 -0.00049 0.00278
F8 0.03172 -0.02992 0.04116
F9 -0.00154 0.00080 0.00308
F10 -0.00841 -0.00773 -0.01192
F11 -0.00328 -0.00416 0.00132
F12 0.00293 0.00616 -0.00658
F13 0.00067 0.00075 0.00134
F14 -0.01062 0.01801 -0.00362
F15 0.04506 0.03363 0.04409
F16 0.00227 -0.00311 0.00057
Sn1 0.00040 -0.00101 -0.00643
Sn2 -0.00066 0.00449 -0.00564
Sn3 0.01392 -0.00572 0.00895
Sn4 -0.00072 0.00591 -0.00215

O2 moved by -0.01500 -0.00001 -0.00003
B1 -0.00023 -0.00157 0.00352
B2 -0.08642 -0.00644 -0.06208
B3 -0.07339 -0.03303 -0.02997
B4 -0.00042 0.00092 0.00624
O1 -0.00087 0.00042 -0.00393
O2 0.24429 0.10264 0.19211
F1 0.01144 0.00215 0.00725
F2 0.00109 0.00044 -0.00237
F3 -0.00069 -0.00074 -0.00024
F4 0.00251 0.00053 -0.00153
F5 -0.02884 -0.04063 -0.03480
F6 -0.00175 0.00137 -0.00204
F7 -0.00136 -0.00006 0.00001
F8 -0.02891 0.02592 -0.04253
F9 0.00051 0.00062 -0.00269
F10 0.01261 0.00672 0.00675
F11 -0.00391 0.00053 -0.00594
F12 -0.00374 -0.00541 0.00598
F13 0.00042 0.00107 -0.00134
F14 0.00918 -0.01871 0.00534
F15 -0.04739 -0.03196 -0.04237
F16 0.00177 -0.00079 -0.00144
Sn1 0.00027 -0.00099 0.00274
Sn2 -0.00205 0.00018 0.00000
Sn3 -0.01149 0.00209 -0.00613
Sn4 0.00737 -0.00529 0.00941

O2 moved by 0.00503 0.01413 -0.00002
B1 0.00071 -0.00131 -0.00196
B2 0.04240 0.09587 0.03633
B3 0.04520 0.17817 0.04381
B4 -0.00397 0.00016 0.00340
O1 0.00008 0.00039 -0.00157
O2 -0.17937 -0.46690 -0.19021
F1 -0.00590 -0.01452 0.01049
F2 0.00033 0.00090 0.00100
F3 -0.00097 0.00121 0.00038
F4 0.00184 0.00180 0.00131
F5 0.05172 0.04325 0.05125
F6 -0.00154 0.00000 0.00063
F7 -0.00083 -0.00031 0.00149
F8 -0.01386 -0.00870 -0.01491
F9 0.00313 0.00311 -0.00667
F10 -0.01255 0.03091 0.04384
F11 -0.00527 -0.00871 -0.00293
F12 0.00737 -0.00123 -0.00894
F13 0.00179 0.00203 0.00058
F14 0.01618 0.09439 -0.00618
F15 0.04619 0.01921 0.04236
F16 0.00261 -0.00367 -0.00052
Sn1 0.00067 -0.00042 -0.00252
Sn2 -0.00056 -0.00668 -0.00135
Sn3 0.00151 0.02642 0.00468
Sn4 0.00310 0.01462 -0.00380

O2 moved by -0.00503 -0.01413 0.00002
B1 -0.00061 -0.00210 0.00070
B2 -0.04087 -0.09432 -0.03837
B3 -0.04111 -0.15875 -0.03068
B4 0.00352 0.00195 -0.00024
O1 -0.00033 0.00030 -0.00040
O2 0.17146 0.45204 0.17397
F1 0.00371 0.01494 -0.00611
F2 0.00030 0.00043 -0.00093
F3 0.00017 -0.00092 0.00205
F4 0.00196 -0.00020 -0.00017
F5 -0.05381 -0.04392 -0.05236
F6 -0.00166 0.00118 -0.00085
F7 -0.00063 -0.00023 0.00134
F8 0.01750 0.00338 0.01517
F9 -0.00421 -0.00170 0.00720
F10 0.01621 -0.03129 -0.04784
F11 -0.00193 0.00508 -0.00184
F12 -0.00824 0.00209 0.00832
F13 -0.00069 -0.00023 -0.00051
F14 -0.01688 -0.09149 0.00742
F15 -0.04819 -0.01830 -0.04085
F16 0.00144 -0.00025 -0.00030
Sn1 0.00000 -0.00152 -0.00138
Sn2 -0.00207 0.01144 -0.00430
Sn3 0.00138 -0.03377 -0.00005
Sn4 0.00358 -0.01385 0.01097

O2 moved by 0.00146 0.00019 0.01493
B1 0.00010 -0.00186 -0.01217
B2 0.06192 0.00163 0.16424
B3 0.03351 0.06147 0.12724
B4 -0.00238 0.00131 -0.01294
O1 0.00281 -0.00125 0.00784
O2 -0.20765 -0.13976 -0.49150
F1 -0.00723 0.00872 0.08695
F2 -0.00095 0.00169 0.00519
F3 -0.00034 0.00117 0.00546
F4 0.00091 0.00088 0.00461
F5 0.03682 0.04221 0.01969
F6 -0.00123 -0.00150 0.00532
F7 0.00084 -0.00013 0.00525
F8 0.04086 -0.03151 0.02913
F9 -0.00209 0.00122 0.00581
F10 -0.00740 0.04889 0.03509
F11 -0.00023 -0.01009 0.00900
F12 -0.00498 -0.00434 0.00239
F13 0.00162 0.00077 0.00518
F14 -0.00630 -0.01238 -0.01990
F15 0.04505 0.03083 0.02423
F16 0.00346 -0.00496 0.00348
Sn1 0.00131 0.00391 -0.01958
Sn2 -0.00025 0.00308 -0.00721
Sn3 0.00929 -0.00579 0.03178
Sn4 0.00252 0.00578 -0.01460

O2 moved by -0.00146 -0.00019 -0.01493
B1 0.00000 -0.00153 0.01112
B2 -0.07322 -0.00305 -0.18583
B3 -0.03435 -0.05678 -0.12512
B4 0.00191 0.00080 0.01647
O1 -0.00312 0.00199 -0.01001
O2 0.21918 0.14246 0.51133
F1 0.00545 -0.00880 -0.08692
F2 0.00160 -0.00040 -0.00519
F3 -0.00044 -0.00087 -0.00306
F4 0.00290 0.00076 -0.00354
F5 -0.03837 -0.04302 -0.01943
F6 -0.00198 0.00272 -0.00563
F7 -0.00231 -0.00043 -0.00249
F8 -0.03855 0.02740 -0.02972
F9 0.00110 0.00021 -0.00555
F10 0.01117 -0.04824 -0.03933
F11 -0.00679 0.00631 -0.01313
F12 0.00419 0.00511 -0.00325
F13 -0.00053 0.00106 -0.00523
F14 0.00499 0.01121 0.02180
F15 -0.04766 -0.02964 -0.02390
F16 0.00058 0.00109 -0.00440
Sn1 -0.00067 -0.00607 0.01608
Sn2 -0.00249 0.00168 0.00150
Sn3 -0.00673 0.00121 -0.02870
Sn4 0.00417 -0.00520 0.02212

F1 moved by 0.01500 0.00001 0.00003
B1 0.00012 -0.00336 -0.00207
B2 0.12109 -0.00507 -0.07633
B3 -0.00063 0.00251 0.00276
B4 0.00011 0.00034 0.00597
O1 -0.00121 0.00471 -0.00271
O2 -0.01294 0.00189 -0.00631
F1 -0.20535 0.00989 0.14865
F2 0.00089 0.00108 0.00195
F3 0.00008 0.00488 0.00078
F4 0.00222 -0.00085 0.00295
F5 0.03950 0.03563 -0.03895
F6 -0.00173 0.00072 -0.00046
F7 -0.00035 -0.00092 0.00221
F8 0.05404 -0.04617 -0.02975
F9 0.00028 0.00092 -0.00205
F10 0.00273 -0.00045 -0.00404
F11 -0.00392 -0.00284 -0.00435
F12 -0.00017 -0.00107 -0.00326
F13 0.00011 0.00154 -0.00167
F14 -0.00043 -0.00063 0.00114
F15 -0.00273 0.00024 -0.00225
F16 0.00154 -0.00113 -0.00157
Sn1 0.00201 -0.00978 0.00336
Sn2 -0.00188 0.01046 -0.00990
Sn3 0.00283 -0.00354 0.00674
Sn4 0.00378 0.00097 0.00913

F1 moved by -0.01500 -0.00001 -0.00003
B1 -0.00007 -0.00006 0.00094
B2 -0.12596 0.00721 0.08599
B3 -0.00193 -0.00323 -0.00204
B4 -0.00054 0.00176 -0.00259
O1 0.00094 -0.00397 0.00061
O2 0.01204 0.00317 0.00357
F1 0.21132 -0.01074 -0.15753
F2 -0.00020 0.00017 -0.00201
F3 -0.00094 -0.00456 0.00164
F4 0.00157 0.00248 -0.00187
F5 -0.04055 -0.03647 0.04063
F6 -0.00148 0.00049 0.00018
F7 -0.00112 0.00039 0.00061
F8 -0.05189 0.04280 0.03060
F9 -0.00133 0.00050 0.00245
F10 0.00138 -0.00025 -0.00080
F11 -0.00323 -0.00078 -0.00035
F12 -0.00056 0.00197 0.00245
F13 0.00097 0.00028 0.00166
F14 -0.00078 0.00018 0.00059
F15 -0.00065 0.00033 0.00274
F16 0.00250 -0.00276 0.00069
Sn1 -0.00123 0.00761 -0.00694
Sn2 -0.00084 -0.00564 0.00426
Sn3 -0.00033 -0.00056 -0.00374
Sn4 0.00292 -0.00034 -0.00175

F1 moved by 0.00503 0.01413 -0.00002
B1 -0.00137 -0.00314 -0.00474
B2 0.03740 0.06140 -0.02277
B3 -0.00025 0.00002 -0.00076
B4 -0.00015 0.00034 0.00356
O1 -0.00040 0.00431 -0.00117
O2 -0.00658 -0.01178 0.00549
F1 -0.06134 -0.08433 0.04872
F2 0.00113 0.00158 0.00204
F3 -0.00022 0.01425 -0.00090
F4 0.00078 0.00595 0.00352
F5 0.04885 0.02434 -0.04144
F6 -0.00154 0.00013 0.00040
F7 0.00014 0.00140 0.00417
F8 -0.02068 -0.00075 0.01028
F9 -0.00007 0.00093 -0.00095
F10 0.00224 -0.00045 -0.00328
F11 -0.00372 -0.00295 -0.00332
F12 -0.00043 -0.00095 -0.00234
F13 0.00034 0.00152 -0.00088
F14 -0.00102 0.00124 0.00081
F15 -0.00232 0.00035 -0.00044
F16 0.00173 -0.00159 -0.00088
Sn1 0.00047 -0.00424 0.00140
Sn2 0.00123 -0.00769 -0.00914
Sn3 0.00227 -0.00123 0.00653
Sn4 0.00352 0.00132 0.00606

F1 moved by -0.00503 -0.01413 0.00002
B1 0.00146 -0.00029 0.00360
B2 -0.03517 -0.05958 0.02154
B3 -0.00231 -0.00068 0.00151
B4 -0.00028 0.00176 -0.00014
O1 0.00010 -0.00354 -0.00094
O2 0.00556 0.01678 -0.00817
F1 0.05952 0.08484 -0.04520
F2 -0.00051 -0.00028 -0.00202
F3 -0.00037 -0.01343 0.00312
F4 0.00298 -0.00433 -0.00246
F5 -0.05067 -0.02456 0.04314
F6 -0.00167 0.00107 -0.00068
F7 -0.00158 -0.00198 -0.00142
F8 0.02427 -0.00459 -0.01074
F9 -0.00097 0.00049 0.00133
F10 0.00188 -0.00026 -0.00158
F11 -0.00343 -0.00068 -0.00140
F12 -0.00031 0.00184 0.00150
F13 0.00075 0.00030 0.00086
F14 -0.00018 -0.00171 0.00095
F15 -0.00108 0.00021 0.00089
F16 0.00230 -0.00229 -0.00001
Sn1 0.00019 0.00212 -0.00497
Sn2 -0.00388 0.01231 0.00338
Sn3 0.00023 -0.00288 -0.00347
Sn4 0.00319 -0.00068 0.00137

F1 moved by 0.00146 0.00019 0.01493
B1 -0.00015 -0.00038 -0.00240
B2 -0.06836 0.00618 0.15762
B3 -0.00945 -0.02281 -0.00736
B4 -0.00114 0.00216 -0.01011
O1 0.00273 -0.00744 0.00440
O2 -0.00752 0.01335 0.08747
F1 0.13765 -0.00566 -0.25102
F2 0.00286 0.00320 -0.00108
F3 -0.00107 -0.00497 -0.00223
F4 0.00220 -0.00566 -0.00302
F5 -0.03434 -0.02386 0.00895
F6 -0.00164 -0.00030 0.00183
F7 -0.00158 0.00322 0.00262
F8 -0.02251 0.01653 -0.00538
F9 -0.00261 0.00030 0.00617
F10 -0.00028 0.00441 0.00512
F11 -0.00230 -0.00056 0.00288
F12 -0.00198 0.00276 0.00528
F13 0.00138 -0.00008 0.00414
F14 -0.00067 0.00406 -0.00123
F15 0.00275 0.00085 0.00601
F16 0.00320 -0.00409 0.00270
Sn1 0.00002 0.01247 -0.00580
Sn2 -0.00023 -0.00279 0.01456
Sn3 0.00046 0.00925 -0.00945
Sn4 0.00259 -0.00014 -0.01071

F1 moved by -0.00146 -0.00019 -0.01493
B1 0.00026 -0.00307 0.00113
B2 0.05866 -0.00384 -0.14705
B3 0.00671 0.02170 0.00829
B4 0.00070 -0.00008 0.01355
O1 -0.00305 0.00836 -0.00649
O2 0.00597 -0.00781 -0.08644
F1 -0.12785 0.00492 0.24111
F2 -0.00227 -0.00194 0.00117
F3 0.00024 0.00530 0.00483
F4 0.00157 0.00749 0.00424
F5 0.03376 0.02405 -0.00899
F6 -0.00156 0.00150 -0.00208
F7 0.00014 -0.00391 0.00011
F8 0.02608 -0.02157 0.00451
F9 0.00158 0.00113 -0.00581
F10 0.00439 -0.00498 -0.00991
F11 -0.00485 -0.00311 -0.00760
F12 0.00123 -0.00192 -0.00615
F13 -0.00031 0.00192 -0.00417
F14 -0.00054 -0.00444 0.00283
F15 -0.00612 -0.00024 -0.00559
F16 0.00082 0.00022 -0.00360
Sn1 0.00071 -0.01482 0.00188
Sn2 -0.00244 0.00749 -0.02061
Sn3 0.00206 -0.01316 0.01262
Sn4 0.00413 0.00081 0.01818

F2 moved by 0.01500 0.00001 0.00003
B1 0.08775 -0.01355 -0.05639
B2 0.00475 -0.00110 -0.00062
B3 -0.00109 -0.00138 0.00380
B4 0.00162 0.00215 0.00652
O1 -0.01032 -0.01278 -0.01057
O2 -0.00127 0.00286 -0.00213
F1 -0.00053 0.00083 0.00416
F2 -0.19585 0.04202 0.12295
F3 0.00124 -0.00269 0.00625
F4 0.00281 0.00188 0.00439
F5 -0.00075 0.00038 0.00047
F6 0.00299 0.01179 -0.03655
F7 0.11359 -0.02458 -0.01629
F8 0.00022 0.00295 -0.00161
F9 0.00037 0.00068 -0.00297
F10 0.00264 -0.00010 -0.00399
F11 -0.00395 -0.00341 -0.00540
F12 0.00033 -0.00084 -0.00218
F13 0.00028 -0.00029 -0.00049
F14 -0.00118 0.00098 -0.00111
F15 -0.00261 0.00087 -0.00163
F16 0.00196 -0.00158 -0.00204
Sn1 -0.00108 0.00063 -0.00742
Sn2 -0.00665 -0.00466 -0.01217
Sn3 0.00083 -0.00053 0.00618
Sn4 0.00391 -0.00052 0.00882

F2 moved by -0.01500 -0.00001 -0.00003
B1 -0.08281 0.00754 0.04729
B2 -0.00297 0.00251 -0.00036
B3 -0.00157 0.00046 -0.00313
B4 -0.00223 -0.00001 -0.00334
O1 0.00979 0.01412 0.00906
O2 0.00025 0.00228 0.00027
F1 -0.00162 -0.00055 -0.00087
F2 0.19069 -0.03737 -0.11416
F3 -0.00209 0.00306 -0.00391
F4 0.00102 -0.00032 -0.00333
F5 0.00029 -0.00024 0.00002
F6 -0.00670 -0.01061 0.03627
F7 -0.11295 0.02272 0.01763
F8 0.00302 -0.00778 0.00135
F9 -0.00143 0.00073 0.00349
F10 0.00146 -0.00055 -0.00077
F11 -0.00318 -0.00020 0.00075
F12 -0.00109 0.00175 0.00141
F13 0.00083 0.00213 0.00051
F14 -0.00001 -0.00141 0.00284
F15 -0.00074 -0.00030 0.00215
F16 0.00210 -0.00234 0.00119
Sn1 0.00175 -0.00277 0.00384
Sn2 0.00375 0.00945 0.00662
Sn3 0.00169 -0.00347 -0.00326
Sn4 0.00279 0.00116 -0.00157

F2 moved by 0.00503 0.01413 -0.00002
B1 0.00194 0.06822 0.01383
B2 0.00297 -0.00149 -0.00488
B3 -0.00118 -0.00200 0.00218
B4 -0.00830 0.00299 -0.00419
O1 -0.01042 0.02820 0.03966
O2 -0.00057 0.00284 -0.00037
F1 -0.00045 0.00115 0.00487
F2 -0.02669 -0.09689 0.00020
F3 -0.00256 0.01530 -0.00017
F4 0.00117 0.00478 0.00354
F5 0.00018 -0.00055 0.00218
F6 0.01537 0.00183 -0.04582
F7 0.02188 -0.01710 0.00251
F8 0.00041 0.00251 -0.00051
F9 -0.00012 0.00064 0.00299
F10 0.00246 0.00012 -0.00324
F11 -0.00384 -0.00322 -0.00464
F12 0.00016 -0.00082 -0.00149
F13 0.00195 0.00321 -0.00005
F14 -0.00103 0.00092 -0.00068
F15 -0.00235 0.00091 -0.00094
F16 0.00299 -0.00342 -0.00036
Sn1 0.00089 -0.01621 -0.00477
Sn2 0.00044 0.00799 -0.01086
Sn3 0.00079 0.00027 0.00332
Sn4 0.00392 -0.00018 0.00768

F2 moved by -0.00503 -0.01413 0.00002
B1 -0.00194 -0.07104 -0.01448
B2 -0.00120 0.00283 0.00384
B3 -0.00147 0.00107 -0.00152
B4 0.00784 -0.00093 0.00738
O1 0.01046 -0.02747 -0.04236
O2 -0.00045 0.00231 -0.00148
F1 -0.00165 -0.00087 -0.00159
F2 0.02844 0.09876 -0.00066
F3 0.00199 -0.01543 0.00276
F4 0.00261 -0.00311 -0.00246
F5 -0.00061 0.00069 -0.00163
F6 -0.01867 -0.00101 0.04520
F7 -0.02443 0.01668 0.00036
F8 0.00284 -0.00727 0.00024
F9 -0.00094 0.00078 -0.00253
F10 0.00163 -0.00076 -0.00152
F11 -0.00330 -0.00038 0.00001
F12 -0.00092 0.00174 0.00072
F13 -0.00085 -0.00136 0.00007
F14 -0.00018 -0.00134 0.00240
F15 -0.00100 -0.00034 0.00148
F16 0.00105 -0.00048 -0.00047
Sn1 -0.00022 0.01406 0.00126
Sn2 -0.00351 -0.00373 0.00584
Sn3 0.00171 -0.00427 -0.00042
Sn4 0.00278 0.00085 -0.00045

F2 moved by 0.00146 0.00019 0.01493
B1 -0.03654 0.01425 0.11901
B2 -0.00553 -0.00147 -0.00645
B3 -0.00197 -0.00021 -0.00729
B4 -0.00806 -0.00021 -0.01329
O1 -0.01003 0.05197 0.03736
O2 0.00178 0.00280 0.00393
F1 0.00097 0.00165 0.00056
F2 0.09535 -0.03708 -0.22258
F3 -0.00058 -0.01499 -0.00628
F4 0.00371 -0.00285 -0.00816
F5 0.00235 0.00126 0.00866
F6 -0.03890 -0.02397 0.06295
F7 -0.01555 0.00679 -0.01355
F8 0.00325 -0.00752 0.00222
F9 -0.00223 0.00036 0.00845
F10 0.00074 -0.00049 0.00125
F11 -0.00282 0.00104 0.00346
F12 -0.00158 0.00293 0.00366
F13 0.00201 0.00340 0.00156
F14 0.00017 -0.00191 0.00443
F15 0.00037 -0.00065 0.00429
F16 0.00320 -0.00365 0.00235
Sn1 0.00169 -0.00558 0.01992
Sn2 0.00437 0.01559 0.01029
Sn3 0.00133 -0.00307 -0.00940
Sn4 0.00253 0.00158 -0.00738

F2 moved by -0.00146 -0.00019 -0.01493
B1 0.04593 -0.02149 -0.13040
B2 0.00723 0.00276 0.00548
B3 -0.00068 -0.00073 0.00796
B4 0.00759 0.00227 0.01650
O1 0.01026 -0.05232 -0.03985
O2 -0.00278 0.00236 -0.00578
F1 -0.00309 -0.00138 0.00268
F2 -0.10510 0.04223 0.23401
F3 -0.00022 0.01515 0.00854
F4 0.00012 0.00443 0.00914
F5 -0.00270 -0.00105 -0.00781
F6 0.03715 0.02608 -0.06508
F7 0.01329 -0.00708 0.01685
F8 0.00001 0.00273 -0.00248
F9 0.00117 0.00107 -0.00797
F10 0.00335 -0.00016 -0.00601
F11 -0.00432 -0.00465 -0.00811
F12 0.00082 -0.00202 -0.00442
F13 -0.00092 -0.00156 -0.00153
F14 -0.00137 0.00149 -0.00272
F15 -0.00371 0.00123 -0.00376
F16 0.00084 -0.00025 -0.00317
Sn1 -0.00105 0.00361 -0.02353
Sn2 -0.00713 -0.01086 -0.01548
Sn3 0.00117 -0.00092 0.01230
Sn4 0.00417 -0.00094 0.01463

F3 moved by 0.01500 0.00001 0.00003
B1 0.00167 -0.00241 -0.00019
B2 -0.00136 0.00268 0.00163
B3 -0.00098 0.00010 0.00031
B4 -0.00098 0.00049 0.00287
O1 -0.00076 0.00034 -0.00040
O2 -0.00020 0.00186 -0.00087
F1 -0.00051 0.00008 0.00087
F2 0.00209 -0.00234 -0.00040
F3 -0.06515 -0.00028 -0.00969
F4 0.04256 0.00564 0.00848
F5 0.00284 0.00048 0.00018
F6 -0.00227 -0.00007 -0.00037
F7 0.00380 0.00333 0.00259
F8 0.00454 -0.00353 0.00076
F9 -0.00003 0.00093 -0.00064
F10 0.00211 -0.00024 -0.00264
F11 -0.00381 -0.00289 -0.00351
F12 0.00005 -0.00049 -0.00124
F13 0.00015 0.00169 -0.00094
F14 -0.00031 -0.00095 0.00117
F15 -0.00180 0.00035 -0.00001
F16 0.00189 -0.00170 -0.00086
Sn1 0.00932 0.00583 0.00756
Sn2 0.00286 -0.00901 -0.01327
Sn3 0.00078 -0.00074 0.00314
Sn4 0.00353 0.00083 0.00544

F3 moved by -0.01500 -0.00001 -0.00003
B1 -0.00148 -0.00090 -0.00081
B2 0.00299 -0.00135 -0.00258
B3 -0.00168 -0.00103 0.00031
B4 0.00051 0.00164 0.00038
O1 0.00053 0.00032 -0.00157
O2 -0.00079 0.00329 -0.00096
F1 -0.00153 0.00029 0.00230
F2 -0.00128 0.00368 0.00026
F3 0.06781 -0.00024 0.01229
F4 -0.03897 -0.00465 -0.00837
F5 -0.00322 -0.00025 0.00038
F6 -0.00093 0.00133 0.00006
F7 -0.00529 -0.00371 -0.00003
F8 -0.00121 -0.00133 -0.00095
F9 -0.00104 0.00047 0.00113
F10 0.00197 -0.00042 -0.00210
F11 -0.00332 -0.00068 -0.00111
F12 -0.00082 0.00145 0.00052
F13 0.00097 0.00009 0.00099
F14 -0.00086 0.00048 0.00055
F15 -0.00152 0.00021 0.00057
F16 0.00217 -0.00221 0.00001
Sn1 -0.00861 -0.00788 -0.01124
Sn2 -0.00928 0.01487 0.00852
Sn3 0.00174 -0.00328 -0.00031
Sn4 0.00316 -0.00023 0.00173

F3 moved by 0.00503 0.01413 -0.00002
B1 0.00035 -0.00465 0.01718
B2 -0.00564 -0.00389 0.00350
B3 -0.00172 0.00156 -0.00393
B4 0.00226 0.00499 0.00189
O1 -0.00216 -0.00569 -0.00846
O2 0.00042 0.00311 -0.00005
F1 0.00349 0.01207 -0.00397
F2 -0.00190 0.01615 -0.01443
F3 -0.02236 -0.07986 -0.03564
F4 0.02005 -0.00265 0.00382
F5 0.00318 0.00542 0.00177
F6 -0.00050 0.00537 -0.00348
F7 0.00239 0.00734 -0.00769
F8 0.00195 -0.00360 -0.00096
F9 -0.00136 -0.00005 0.00126
F10 0.00096 -0.00095 -0.00005
F11 -0.00296 0.00045 0.00018
F12 -0.00127 0.00333 0.00269
F13 0.00094 -0.00236 0.00228
F14 -0.00014 -0.00350 0.00361
F15 0.00002 -0.00074 0.00297
F16 0.00193 -0.00215 -0.00062
Sn1 0.00183 0.03838 0.03760
Sn2 -0.00404 0.01774 0.00672
Sn3 0.00162 -0.00408 -0.00401
Sn4 0.00268 -0.00174 -0.00219

F3 moved by -0.00503 -0.01413 0.00002
B1 -0.00025 0.00131 -0.01829
B2 0.00744 0.00517 -0.00452
B3 -0.00094 -0.00252 0.00467
B4 -0.00273 -0.00292 0.00143
O1 0.00189 0.00644 0.00648
O2 -0.00144 0.00205 -0.00181
F1 -0.00576 -0.01236 0.00741
F2 0.00235 -0.01444 0.01418
F3 0.02203 0.08123 0.04084
F4 -0.01663 0.00435 -0.00292
F5 -0.00362 -0.00521 -0.00119
F6 -0.00270 -0.00417 0.00320
F7 -0.00367 -0.00770 0.01031
F8 0.00124 -0.00113 0.00070
F9 0.00032 0.00147 -0.00083
F10 0.00315 0.00032 -0.00475
F11 -0.00419 -0.00408 -0.00487
F12 0.00053 -0.00245 -0.00350
F13 0.00015 0.00420 -0.00227
F14 -0.00105 0.00309 -0.00197
F15 -0.00339 0.00133 -0.00248
F16 0.00212 -0.00175 -0.00024
Sn1 -0.00109 -0.04180 -0.04377
Sn2 0.00133 -0.01293 -0.01237
Sn3 0.00087 0.00011 0.00700
Sn4 0.00402 0.00240 0.00955

F3 moved by 0.00146 0.00019 0.01493
B1 0.00205 0.00182 0.00974
B2 -0.00227 0.00181 -0.00254
B3 -0.00193 0.00480 -0.01084
B4 -0.00188 0.00159 -0.00694
O1 0.00285 -0.00168 0.01025
O2 0.00095 0.00111 0.00319
F1 -0.00136 -0.00169 -0.00201
F2 0.00554 -0.00277 -0.00801
F3 -0.01731 -0.03588 -0.10420
F4 0.01350 0.00027 -0.00278
F5 0.00129 0.00297 0.00242
F6 -0.00040 0.00386 -0.00136
F7 -0.00700 -0.00076 -0.00501
F8 0.00412 -0.00429 0.00068
F9 -0.00243 0.00039 0.00578
F10 -0.00044 -0.00140 0.00312
F11 -0.00268 0.00114 0.00227
F12 -0.00159 0.00422 0.00461
F13 0.00151 -0.00096 0.00354
F14 -0.00224 -0.00432 0.01596
F15 0.00159 -0.00160 0.00566
F16 0.00327 -0.00365 0.00169
Sn1 0.00084 0.03647 0.06299
Sn2 0.00012 0.00291 0.02866
Sn3 0.00147 -0.00358 -0.00899
Sn4 0.00245 -0.00081 -0.00792

F3 moved by -0.00146 -0.00019 -0.01493
B1 -0.00197 -0.00524 -0.01114
B2 0.00403 -0.00043 0.00166
B3 -0.00072 -0.00564 0.01155
B4 0.00151 0.00060 0.01036
O1 -0.00324 0.00249 -0.01291
O2 -0.00199 0.00401 -0.00511
F1 -0.00074 0.00195 0.00520
F2 -0.00487 0.00411 0.00816
F3 0.01703 0.03970 0.11062
F4 -0.00995 0.00123 0.00393
F5 -0.00172 -0.00279 -0.00191
F6 -0.00282 -0.00268 0.00112
F7 0.00559 0.00025 0.00786
F8 -0.00085 -0.00047 -0.00095
F9 0.00139 0.00101 -0.00542
F10 0.00454 0.00074 -0.00789
F11 -0.00447 -0.00479 -0.00698
F12 0.00085 -0.00335 -0.00544
F13 -0.00043 0.00276 -0.00354
F14 0.00093 0.00385 -0.01376
F15 -0.00495 0.00217 -0.00516
F16 0.00074 -0.00022 -0.00258
Sn1 -0.00043 -0.04214 -0.07067
Sn2 -0.00274 0.00179 -0.03435
Sn3 0.00102 -0.00041 0.01203
Sn4 0.00425 0.00146 0.01531

F4 moved by 0.01500 0.00001 0.00003
B1 -0.00641 -0.00595 -0.00465
B2 0.00291 -0.00022 -0.00038
B3 -0.00107 -0.00048 0.00162
B4 0.00299 0.00300 0.00416
O1 0.00348 0.00693 -0.00622
O2 -0.00112 0.00272 -0.00189
F1 -0.00074 -0.00121 0.00197
F2 0.00120 -0.00042 0.00178
F3 0.04045 0.00545 0.00942
F4 -0.07580 0.00050 0.00123
F5 -0.00112 -0.00024 -0.00008
F6 0.00200 0.00227 0.00145
F7 0.00343 -0.00666 0.00360
F8 0.00001 -0.00123 -0.00268
F9 -0.00059 0.00047 -0.00093
F10 0.00236 -0.00021 -0.00299
F11 -0.00391 -0.00241 -0.00299
F12 -0.00007 -0.00041 -0.00136
F13 0.00107 -0.00102 0.00161
F14 -0.00095 0.00026 0.00012
F15 -0.00224 0.00056 -0.00071
F16 0.00163 -0.00205 -0.00064
Sn1 0.01936 -0.00936 -0.01392
Sn2 0.00824 0.01062 0.00433
Sn3 0.00105 -0.00181 0.00304
Sn4 0.00384 0.00087 0.00509

F4 moved by -0.01500 -0.00001 -0.00003
B1 0.00647 0.00248 0.00330
B2 -0.00103 0.00155 -0.00058
B3 -0.00157 -0.00045 -0.00082
B4 -0.00339 -0.00089 -0.00070
O1 -0.00372 -0.00601 0.00397
O2 0.00007 0.00242 -0.00003
F1 -0.00141 0.00135 0.00139
F2 -0.00060 0.00172 -0.00164
F3 -0.04108 -0.00448 -0.00601
F4 0.07468 0.00148 0.00028
F5 0.00062 0.00034 0.00058
F6 -0.00523 -0.00113 -0.00171
F7 -0.00475 0.00612 -0.00075
F8 0.00324 -0.00345 0.00229
F9 -0.00043 0.00095 0.00126
F10 0.00177 -0.00043 -0.00184
F11 -0.00325 -0.00127 -0.00176
F12 -0.00066 0.00125 0.00050
F13 -0.00001 0.00289 -0.00164
F14 -0.00027 -0.00064 0.00154
F15 -0.00115 0.00004 0.00115
F16 0.00239 -0.00182 -0.00027
Sn1 -0.01399 0.00605 0.00897
Sn2 -0.01098 -0.00576 -0.00998
Sn3 0.00143 -0.00213 0.00008
Sn4 0.00288 -0.00020 0.00240

F4 moved by 0.00503 0.01413 -0.00002
B1 0.00408 -0.00833 0.00614
B2 -0.00040 -0.00523 0.00454
B3 -0.00151 0.00145 -0.00330
B4 0.00298 0.00526 0.00106
O1 0.00637 -0.00124 -0.00760
O2 -0.00046 0.00353 -0.00124
F1 -0.00249 0.00537 -0.00441
F2 0.00164 0.00385 -0.00298
F3 0.01831 -0.00345 0.00302
F4 -0.02387 -0.06799 -0.03427
F5 0.00231 0.00466 0.00086
F6 -0.00153 0.00643 -0.00084
F7 -0.00881 0.01008 -0.00286
F8 0.00114 -0.00240 -0.00649
F9 -0.00197 -0.00029 0.00218
F10 0.00124 -0.00093 -0.00042
F11 -0.00290 0.00096 0.00092
F12 -0.00161 0.00338 0.00258
F13 -0.00005 -0.00288 0.00327
F14 0.00018 -0.00270 0.00357
F15 -0.00025 -0.00070 0.00251
F16 0.00221 -0.00260 0.00016
Sn1 0.00048 0.02107 0.00645
Sn2 0.00000 0.03927 0.03417
Sn3 0.00223 -0.00512 -0.00389
Sn4 0.00268 -0.00148 -0.00314

F4 moved by -0.00503 -0.01413 0.00002
B1 -0.00398 0.00500 -0.00725
B2 0.00218 0.00653 -0.00551
B3 -0.00115 -0.00238 0.00399
B4 -0.00337 -0.00310 0.00226
O1 -0.00648 0.00204 0.00534
O2 -0.00057 0.00162 -0.00064
F1 0.00041 -0.00513 0.00766
F2 -0.00103 -0.00256 0.00302
F3 -0.01871 0.00367 -0.00044
F4 0.02732 0.06749 0.03299
F5 -0.00276 -0.00450 -0.00033
F6 -0.00170 -0.00528 0.00052
F7 0.00714 -0.01036 0.00558
F8 0.00211 -0.00231 0.00619
F9 0.00091 0.00170 -0.00175
F10 0.00286 0.00029 -0.00436
F11 -0.00424 -0.00457 -0.00558
F12 0.00085 -0.00246 -0.00336
F13 0.00110 0.00470 -0.00321
F14 -0.00138 0.00227 -0.00186
F15 -0.00310 0.00128 -0.00200
F16 0.00183 -0.00130 -0.00102
Sn1 0.00015 -0.02326 -0.01016
Sn2 -0.00268 -0.03261 -0.03738
Sn3 0.00028 0.00111 0.00683
Sn4 0.00402 0.00211 0.01044

F4 moved by 0.00146 0.00019 0.01493
B1 -0.00085 0.00146 0.01063
B2 -0.00448 0.00151 -0.00248
B3 -0.00182 -0.00024 -0.00686
B4 0.00308 0.00649 -0.00800
O1 -0.00573 -0.00549 0.00146
O2 0.00149 0.00266 0.00286
F1 0.00136 0.00236 -0.00232
F2 0.00430 0.00239 -0.00894
F3 0.01217 0.00120 -0.00226
F4 -0.00503 -0.03731 -0.08697
F5 0.00265 0.00282 0.00208
F6 -0.00116 0.00316 -0.00078
F7 -0.00114 -0.00316 -0.00460
F8 0.00225 -0.00655 0.01090
F9 -0.00331 -0.00041 0.00604
F10 0.00074 -0.00059 0.00132
F11 -0.00263 0.00146 0.00251
F12 -0.00191 0.00379 0.00404
F13 -0.00340 -0.00140 0.01021
F14 0.00016 -0.00228 0.00420
F15 0.00035 -0.00072 0.00424
F16 0.00275 -0.00444 0.00177
Sn1 -0.00257 0.00733 0.02471
Sn2 -0.00203 0.03084 0.05175
Sn3 0.00218 -0.00376 -0.00843
Sn4 0.00258 -0.00115 -0.00713

F4 moved by -0.00146 -0.00019 -0.01493
B1 0.00094 -0.00486 -0.01179
B2 0.00618 -0.00014 0.00153
B3 -0.00085 -0.00071 0.00755
B4 -0.00360 -0.00446 0.01127
O1 0.00553 0.00621 -0.00350
O2 -0.00249 0.00249 -0.00471
F1 -0.00347 -0.00213 0.00558
F2 -0.00362 -0.00106 0.00891
F3 -0.01269 -0.00076 0.00463
F4 0.00832 0.03628 0.08556
F5 -0.00307 -0.00267 -0.00154
F6 -0.00205 -0.00198 0.00050
F7 -0.00029 0.00257 0.00741
F8 0.00094 0.00160 -0.01068
F9 0.00227 0.00184 -0.00560
F10 0.00336 -0.00006 -0.00609
F11 -0.00451 -0.00507 -0.00717
F12 0.00115 -0.00287 -0.00481
F13 0.00463 0.00325 -0.01056
F14 -0.00137 0.00186 -0.00251
F15 -0.00369 0.00129 -0.00371
F16 0.00129 0.00055 -0.00263
Sn1 0.00319 -0.00936 -0.02832
Sn2 -0.00055 -0.02340 -0.05508
Sn3 0.00034 -0.00024 0.01134
Sn4 0.00411 0.00179 0.01439

F5 moved by 0.01500 0.00001 0.00003
B1 0.00035 -0.00204 -0.00356
B2 0.11437 0.08266 0.00157
B3 -0.00399 -0.01311 -0.00036
B4 -0.00014 0.00083 -0.00021
O1 0.00009 0.00168 0.00043
O2 0.02788 0.04912 0.03383
F1 0.03922 0.03910 -0.03750
F2 -0.00019 0.00127 0.00262
F3 0.00262 0.00268 0.00239
F4 0.00103 0.00379 0.00345
F5 -0.17331 -0.15302 -0.00056
F6 -0.00154 0.00006 0.00096
F7 0.00028 -0.00110 0.00338
F8 -0.01160 -0.01467 0.00059
F9 -0.00110 0.00063 0.00150
F10 0.00180 0.00142 -0.00078
F11 -0.00342 -0.00102 -0.00097
F12 0.00012 -0.00019 -0.00376
F13 0.00053 0.00098 0.00052
F14 0.00034 0.00568 -0.00203
F15 0.00129 0.00144 0.00197
F16 0.00208 -0.00213 -0.00005
Sn1 0.00014 -0.00451 -0.00044
Sn2 -0.00316 -0.00233 -0.00847
Sn3 0.00324 0.00108 0.00272
Sn4 0.00307 0.00167 0.00272

F5 moved by -0.01500 -0.00001 -0.00003
B1 -0.00024 -0.00138 0.00239
B2 -0.10983 -0.07381 -0.00282
B3 0.00131 0.01227 0.00118
B4 -0.00030 0.00128 0.00356
O1 -0.00037 -0.00096 -0.00250
O2 -0.02881 -0.04306 -0.03513
F1 -0.04082 -0.03777 0.03974
F2 0.00085 0.00004 -0.00257
F3 -0.00344 -0.00240 0.00001
F4 0.00279 -0.00223 -0.00241
F5 0.16908 0.14455 0.00138
F6 -0.00167 0.00114 -0.00123
F7 -0.00176 0.00057 -0.00060
F8 0.01488 0.00896 -0.00073
F9 0.00005 0.00079 -0.00107
F10 0.00230 -0.00206 -0.00400
F11 -0.00372 -0.00259 -0.00371
F12 -0.00087 0.00110 0.00294
F13 0.00056 0.00084 -0.00052
F14 -0.00154 -0.00613 0.00372
F15 -0.00466 -0.00087 -0.00150
F16 0.00195 -0.00176 -0.00082
Sn1 0.00051 0.00248 -0.00324
Sn2 0.00063 0.00718 0.00280
Sn3 -0.00052 -0.00517 0.00051
Sn4 0.00364 -0.00103 0.00462

F5 moved by 0.00503 0.01413 -0.00002
B1 -0.00001 -0.00174 -0.00270
B2 0.11545 0.21108 -0.00502
B3 -0.00230 -0.02255 -0.00471
B4 -0.00055 0.00068 0.00175
O1 -0.00014 0.00200 -0.00066
O2 0.04726 0.04844 0.04735
F1 0.04690 0.02546 -0.03790
F2 0.00045 0.00015 0.00196
F3 0.00092 0.00614 0.00418
F4 0.00134 0.00647 0.00405
F5 -0.20732 -0.35854 0.00507
F6 -0.00152 0.00019 0.00051
F7 0.00026 -0.00137 0.00297
F8 -0.00483 0.08034 -0.01405
F9 -0.00015 0.00108 -0.00034
F10 0.00092 0.00307 0.00049
F11 -0.00362 -0.00516 -0.00379
F12 -0.00165 -0.00271 -0.00364
F13 0.00062 0.00120 0.00000
F14 0.00066 0.01252 -0.00393
F15 0.00259 0.00307 0.00484
F16 0.00201 -0.00218 -0.00045
Sn1 0.00012 -0.00669 0.00180
Sn2 -0.00596 -0.01478 -0.00754
Sn3 0.00530 0.01025 0.00782
Sn4 0.00329 0.00354 0.00191

F5 moved by -0.00503 -0.01413 0.00002
B1 0.00016 -0.00169 0.00155
B2 -0.09677 -0.18227 0.00251
B3 -0.00033 0.02174 0.00542
B4 0.00011 0.00142 0.00164
O1 -0.00015 -0.00127 -0.00144
O2 -0.04717 -0.04266 -0.04825
F1 -0.04812 -0.02505 0.04039
F2 0.00022 0.00119 -0.00190
F3 -0.00179 -0.00595 -0.00186
F4 0.00249 -0.00492 -0.00304
F5 0.18815 0.32858 -0.00319
F6 -0.00169 0.00102 -0.00080
F7 -0.00176 0.00085 -0.00023
F8 0.00776 -0.08270 0.01336
F9 -0.00089 0.00034 0.00073
F10 0.00317 -0.00371 -0.00525
F11 -0.00352 0.00151 -0.00093
F12 0.00087 0.00360 0.00274
F13 0.00047 0.00062 0.00000
F14 -0.00193 -0.01332 0.00580
F15 -0.00589 -0.00249 -0.00430
F16 0.00202 -0.00171 -0.00043
Sn1 0.00053 0.00470 -0.00542
Sn2 0.00335 0.01940 0.00207
Sn3 -0.00268 -0.01439 -0.00465
Sn4 0.00342 -0.00285 0.00547

F5 moved by 0.00146 0.00019 0.01493
B1 0.00207 -0.00273 -0.00868
B2 0.01542 0.00864 0.07331
B3 -0.00095 -0.01235 -0.00136
B4 -0.00070 0.00140 -0.00649
O1 0.00123 0.00063 0.00414
O2 0.03748 0.05035 0.01859
F1 -0.03616 -0.02643 0.01092
F2 0.00045 0.00262 0.00833
F3 -0.00021 0.00205 0.00351
F4 0.00148 0.00191 0.00271
F5 -0.01975 -0.01340 -0.09932
F6 -0.00169 -0.00065 0.00305
F7 -0.00038 -0.00022 0.00308
F8 -0.00039 -0.01572 -0.01271
F9 -0.00217 0.00037 0.00462
F10 0.00174 0.00018 -0.00086
F11 -0.00317 0.00096 0.00142
F12 0.00082 0.00292 0.00942
F13 0.00079 0.00071 0.00249
F14 -0.00095 0.00242 -0.00249
F15 0.00144 0.00170 0.00326
F16 0.00263 -0.00323 0.00186
Sn1 0.00041 0.00039 -0.00933
Sn2 -0.00061 -0.00214 -0.00107
Sn3 -0.00173 0.00131 -0.00367
Sn4 0.00292 -0.00171 -0.00476

F5 moved by -0.00146 -0.00019 -0.01493
B1 -0.00203 -0.00066 0.00755
B2 -0.01433 -0.00835 -0.07433
B3 -0.00166 0.01153 0.00211
B4 0.00026 0.00072 0.00978
O1 -0.00150 0.00005 -0.00620
O2 -0.03771 -0.04442 -0.02041
F1 0.03432 0.02682 -0.00732
F2 0.00014 -0.00137 -0.00859
F3 -0.00060 -0.00179 -0.00110
F4 0.00233 -0.00030 -0.00160
F5 0.01883 0.01439 0.09905
F6 -0.00151 0.00186 -0.00332
F7 -0.00106 -0.00033 -0.00027
F8 0.00367 0.01026 0.01268
F9 0.00111 0.00104 -0.00418
F10 0.00238 -0.00086 -0.00396
F11 -0.00398 -0.00453 -0.00606
F12 -0.00156 -0.00199 -0.00987
F13 0.00030 0.00111 -0.00246
F14 -0.00026 -0.00286 0.00417
F15 -0.00481 -0.00113 -0.00277
F16 0.00141 -0.00067 -0.00271
Sn1 0.00026 -0.00239 0.00555
Sn2 -0.00205 0.00697 -0.00462
Sn3 0.00429 -0.00542 0.00678
Sn4 0.00378 0.00229 0.01206

F6 moved by 0.01500 0.00001 0.00003
B1 0.06300 0.00228 -0.00057
B2 0.00098 0.00101 -0.00096
B3 -0.00184 -0.00026 -0.00051
B4 -0.00058 -0.00141 0.00059
O1 -0.01013 0.02176 -0.00611
O2 -0.00037 0.00258 -0.00058
F1 -0.00119 0.00023 0.00159
F2 0.00540 0.01686 -0.03869
F3 -0.00107 0.00159 0.00249
F4 0.00553 -0.00037 0.00066
F5 -0.00016 0.00014 0.00016
F6 -0.08781 -0.00254 -0.00110
F7 0.02172 -0.03682 0.04520
F8 0.00160 -0.00267 0.00005
F9 -0.00040 0.00036 0.00029
F10 0.00188 -0.00040 -0.00205
F11 -0.00249 -0.00113 -0.00371
F12 -0.00065 0.00091 0.00002
F13 0.00160 0.00174 -0.00029
F14 -0.00040 -0.00061 0.00146
F15 -0.00097 -0.00007 0.00141
F16 0.00821 0.00135 0.00218
Sn1 0.00103 -0.00382 -0.00067
Sn2 -0.00628 0.00163 -0.00565
Sn3 0.00149 -0.00197 0.00104
Sn4 0.00193 -0.00040 0.00372

F6 moved by -0.01500 -0.00001 -0.00003
B1 -0.06292 -0.00417 -0.00191
B2 0.00082 0.00033 0.00004
B3 -0.00080 -0.00067 0.00127
B4 -0.00005 0.00354 0.00249
O1 0.01017 -0.02035 0.00397
O2 -0.00067 0.00256 -0.00133
F1 -0.00094 0.00000 0.00164
F2 -0.00430 -0.01552 0.03879
F3 0.00027 -0.00121 -0.00002
F4 -0.00171 0.00203 0.00045
F5 -0.00029 0.00001 0.00034
F6 0.08395 0.00244 0.00157
F7 -0.02308 0.03567 -0.04166
F8 0.00164 -0.00205 -0.00035
F9 -0.00064 0.00106 0.00018
F10 0.00223 -0.00024 -0.00276
F11 -0.00467 -0.00253 -0.00099
F12 -0.00009 -0.00003 -0.00083
F13 -0.00046 0.00012 0.00035
F14 -0.00081 0.00020 0.00021
F15 -0.00241 0.00066 -0.00095
F16 -0.00423 -0.00553 -0.00318
Sn1 -0.00032 0.00165 -0.00299
Sn2 0.00355 0.00295 0.00006
Sn3 0.00102 -0.00200 0.00199
Sn4 0.00479 0.00105 0.00361

F6 moved by 0.00503 0.01413 -0.00002
B1 0.02538 0.18024 -0.09796
B2 0.00170 0.00119 0.00196
B3 -0.00058 -0.00072 0.00292
B4 -0.01079 -0.00643 -0.01585
O1 0.01337 0.09253 -0.01733
O2 -0.00118 0.00224 -0.00274
F1 -0.00101 -0.00036 0.00078
F2 0.01275 0.00399 -0.03782
F3 -0.00130 0.00569 0.00478
F4 0.00473 0.00577 0.00285
F5 -0.00071 -0.00014 -0.00090
F6 -0.03323 -0.27162 0.16896
F7 -0.02156 0.00518 -0.01884
F8 0.00145 -0.00135 -0.00082
F9 -0.00065 0.00212 0.00403
F10 0.00268 0.00013 -0.00357
F11 -0.00451 -0.00488 -0.00661
F12 0.00012 -0.00148 -0.00187
F13 0.00647 0.01292 0.00146
F14 -0.00098 0.00046 -0.00048
F15 -0.00294 0.00107 -0.00193
F16 0.00672 -0.00057 0.00426
Sn1 0.00006 -0.02242 -0.00259
Sn2 -0.00179 -0.00539 0.00290
Sn3 0.00144 -0.00007 0.00404
Sn4 0.00437 0.00188 0.01035

F6 moved by -0.00503 -0.01413 0.00002
B1 -0.02445 -0.19749 0.11096
B2 0.00010 0.00016 -0.00297
B3 -0.00208 -0.00021 -0.00222
B4 0.01029 0.00817 0.01931
O1 -0.01398 -0.09477 0.01596
O2 0.00016 0.00291 0.00088
F1 -0.00114 0.00059 0.00251
F2 -0.01186 -0.00224 0.03780
F3 0.00048 -0.00527 -0.00226
F4 -0.00088 -0.00401 -0.00164
F5 0.00026 0.00028 0.00144
F6 0.02962 0.28840 -0.18363
F7 0.01995 -0.00515 0.02131
F8 0.00179 -0.00337 0.00054
F9 -0.00038 -0.00067 -0.00364
F10 0.00143 -0.00078 -0.00122
F11 -0.00264 0.00123 0.00199
F12 -0.00087 0.00237 0.00106
F13 -0.00530 -0.01071 -0.00162
F14 -0.00023 -0.00088 0.00217
F15 -0.00041 -0.00049 0.00245
F16 -0.00282 -0.00329 -0.00519
Sn1 0.00052 0.02034 -0.00134
Sn2 -0.00089 0.00991 -0.00854
Sn3 0.00105 -0.00392 -0.00109
Sn4 0.00230 -0.00111 -0.00305

F6 moved by 0.00146 0.00019 0.01493
B1 0.00487 -0.12014 0.16490
B2 -0.00110 0.00029 -0.00834
B3 -0.00275 0.00020 -0.00673
B4 0.00509 -0.00400 0.01437
O1 -0.00512 -0.00123 -0.02192
O2 0.00137 0.00268 0.00432
F1 -0.00138 0.00082 0.00355
F2 -0.03609 -0.03341 0.06486
F3 -0.00067 -0.00313 0.00016
F4 0.00386 -0.00054 -0.00022
F5 0.00086 0.00039 0.00330
F6 -0.01048 0.18949 -0.25383
F7 0.03565 -0.04050 0.03503
F8 0.00232 -0.00477 0.00212
F9 -0.00046 0.00082 -0.00130
F10 0.00077 -0.00087 0.00070
F11 -0.00327 0.00169 0.01109
F12 -0.00157 0.00297 0.00263
F13 -0.00197 -0.00332 -0.00279
F14 0.00022 -0.00191 0.00447
F15 0.00084 -0.00116 0.00502
F16 0.00353 0.00443 -0.00080
Sn1 0.00250 0.00069 0.00794
Sn2 -0.00031 0.01264 -0.01481
Sn3 0.00092 -0.00491 -0.00809
Sn4 0.00238 0.00276 -0.00565

F6 moved by -0.00146 -0.00019 -0.01493
B1 -0.00518 0.10460 -0.15898
B2 0.00287 0.00104 0.00748
B3 0.00013 -0.00115 0.00751
B4 -0.00564 0.00613 -0.01139
O1 0.00502 0.00291 0.01964
O2 -0.00241 0.00246 -0.00627
F1 -0.00072 -0.00057 -0.00038
F2 0.03544 0.03358 -0.06295
F3 -0.00011 0.00337 0.00218
F4 -0.00004 0.00211 0.00125
F5 -0.00131 -0.00024 -0.00280
F6 0.00795 -0.17496 0.24498
F7 -0.03630 0.03892 -0.03184
F8 0.00091 0.00003 -0.00244
F9 -0.00062 0.00058 0.00180
F10 0.00334 0.00023 -0.00551
F11 -0.00381 -0.00537 -0.01623
F12 0.00083 -0.00210 -0.00345
F13 0.00311 0.00523 0.00290
F14 -0.00143 0.00151 -0.00281
F15 -0.00424 0.00176 -0.00459
F16 0.00041 -0.00846 -0.00002
Sn1 -0.00178 -0.00265 -0.01150
Sn2 -0.00236 -0.00785 0.00921
Sn3 0.00160 0.00097 0.01116
Sn4 0.00435 -0.00213 0.01303

F7 moved by 0.01500 0.00001 0.00003
B1 0.17164 -0.01532 0.06173
B2 -0.00081 0.00187 -0.00101
B3 -0.00153 0.00092 -0.00366
B4 -0.00639 0.00291 -0.01256
O1 0.04602 0.03431 0.03938
O2 0.00011 0.00225 0.00059
F1 -0.00067 0.00089 0.00069
F2 0.11271 -0.01454 -0.02482
F3 0.00416 0.00172 -0.00559
F4 0.00596 -0.00917 -0.00018
F5 0.00080 0.00078 0.00050
F6 0.02090 -0.02922 0.03401
F7 -0.34767 0.02991 -0.09805
F8 0.00187 -0.00618 0.00078
F9 -0.00142 0.00044 0.00465
F10 0.00137 -0.00057 -0.00054
F11 -0.00304 -0.00005 0.00077
F12 -0.00117 0.00197 0.00153
F13 0.00315 0.00421 0.00271
F14 0.00041 -0.00215 0.00373
F15 -0.00053 -0.00045 0.00242
F16 0.00579 -0.00445 -0.00144
Sn1 0.00008 -0.00565 0.00714
Sn2 -0.01588 0.00875 -0.00744
Sn3 0.00177 -0.00339 -0.00353
Sn4 0.00239 0.00019 -0.00183

F7 moved by -0.01500 -0.00001 -0.00003
B1 -0.19637 0.01533 -0.07468
B2 0.00256 -0.00051 0.00006
B3 -0.00113 -0.00185 0.00437
B4 0.00600 -0.00086 0.01590
O1 -0.04693 -0.03428 -0.04239
O2 -0.00114 0.00290 -0.00248
F1 -0.00145 -0.00067 0.00251
F2 -0.11386 0.01705 0.02604
F3 -0.00497 -0.00141 0.00802
F4 -0.00224 0.01069 0.00127
F5 -0.00124 -0.00064 0.00003
F6 -0.02394 0.03083 -0.03476
F7 0.37319 -0.03467 0.11309
F8 0.00137 0.00140 -0.00106
F9 0.00037 0.00098 -0.00424
F10 0.00273 -0.00008 -0.00425
F11 -0.00410 -0.00357 -0.00544
F12 0.00042 -0.00106 -0.00232
F13 -0.00209 -0.00242 -0.00271
F14 -0.00161 0.00173 -0.00203
F15 -0.00283 0.00102 -0.00192
F16 -0.00177 0.00056 0.00055
Sn1 0.00055 0.00357 -0.01087
Sn2 0.01345 -0.00390 0.00166
Sn3 0.00074 -0.00061 0.00651
Sn4 0.00432 0.00045 0.00913

F7 moved by 0.00503 0.01413 -0.00002
B1 0.05254 0.05227 0.01347
B2 0.00247 0.00074 -0.00252
B3 -0.00122 -0.00103 0.00041
B4 -0.00302 0.00302 -0.01079
O1 0.04746 0.02087 0.03884
O2 -0.00051 0.00249 -0.00026
F1 -0.00157 0.00232 0.00478
F2 0.01662 -0.01363 0.00029
F3 0.00434 0.00697 -0.00182
F4 -0.00264 0.00973 -0.00191
F5 -0.00068 -0.00053 0.00048
F6 -0.02824 0.00769 -0.02311
F7 -0.09107 -0.07909 -0.01509
F8 0.00128 -0.00215 -0.00004
F9 -0.00097 0.00069 0.00261
F10 0.00214 -0.00010 -0.00237
F11 -0.00366 -0.00219 -0.00280
F12 -0.00030 0.00008 -0.00050
F13 0.00250 0.00470 0.00226
F14 -0.00066 0.00006 0.00054
F15 -0.00190 0.00052 -0.00006
F16 0.00422 -0.00551 0.00060
Sn1 0.00096 -0.01587 -0.00215
Sn2 -0.00314 0.00924 -0.00734
Sn3 0.00126 -0.00120 0.00128
Sn4 0.00380 -0.00012 0.00519

F7 moved by -0.00503 -0.01413 0.00002
B1 -0.05228 -0.05476 -0.01458
B2 -0.00065 0.00062 0.00151
B3 -0.00144 0.00009 0.00030
B4 0.00256 -0.00092 0.01411
O1 -0.04881 -0.02013 -0.04187
O2 -0.00052 0.00265 -0.00160
F1 -0.00058 -0.00203 -0.00143
F2 -0.01487 0.01488 -0.00043
F3 -0.00535 -0.00679 0.00449
F4 0.00667 -0.00834 0.00311
F5 0.00022 0.00066 0.00005
F6 0.02500 -0.00681 0.02284
F7 0.08945 0.07822 0.01863
F8 0.00195 -0.00257 -0.00024
F9 -0.00008 0.00073 -0.00220
F10 0.00196 -0.00055 -0.00241
F11 -0.00348 -0.00144 -0.00188
F12 -0.00045 0.00082 -0.00030
F13 -0.00141 -0.00289 -0.00226
F14 -0.00055 -0.00047 0.00115
F15 -0.00146 0.00005 0.00057
F16 -0.00022 0.00163 -0.00147
Sn1 -0.00027 0.01380 -0.00152
Sn2 0.00046 -0.00446 0.00158
Sn3 0.00124 -0.00279 0.00171
Sn4 0.00290 0.00078 0.00212

F7 moved by 0.00146 0.00019 0.01493
B1 0.05204 -0.00963 0.09128
B2 -0.00185 0.00161 -0.00423
B3 -0.00176 0.00141 -0.00746
B4 0.00038 -0.00228 -0.01347
O1 0.04644 0.03178 0.02077
O2 0.00092 0.00213 0.00297
F1 -0.00023 0.00295 0.00275
F2 -0.00519 0.00607 -0.01626
F3 0.00145 -0.00968 -0.00599
F4 0.00439 -0.00526 -0.00577
F5 0.00186 0.00113 0.00175
F6 0.04275 -0.03815 0.03223
F7 -0.13653 0.02050 -0.14785
F8 0.00202 -0.00800 0.00161
F9 -0.00288 0.00090 0.00613
F10 0.00067 -0.00065 0.00125
F11 -0.00260 0.00103 0.00289
F12 -0.00179 0.00293 0.00348
F13 0.00203 0.00520 0.00271
F14 0.00093 -0.00332 0.00595
F15 0.00053 -0.00098 0.00439
F16 0.00015 -0.00316 0.00729
Sn1 0.00056 -0.00361 0.01641
Sn2 -0.00835 0.00876 0.01260
Sn3 0.00190 -0.00386 -0.00831
Sn4 0.00219 0.00216 -0.00713

F7 moved by -0.00146 -0.00019 -0.01493
B1 -0.05846 0.00709 -0.09393
B2 0.00359 -0.00023 0.00327
B3 -0.00090 -0.00230 0.00808
B4 -0.00086 0.00436 0.01658
O1 -0.04743 -0.03145 -0.02259
O2 -0.00193 0.00301 -0.00482
F1 -0.00187 -0.00260 0.00055
F2 0.00697 -0.00485 0.01573
F3 -0.00218 0.00981 0.00824
F4 -0.00061 0.00684 0.00674
F5 -0.00227 -0.00096 -0.00123
F6 -0.04704 0.04036 -0.03287
F7 0.14198 -0.02197 0.15224
F8 0.00121 0.00315 -0.00189
F9 0.00181 0.00052 -0.00563
F10 0.00341 -0.00001 -0.00599
F11 -0.00453 -0.00462 -0.00750
F12 0.00102 -0.00200 -0.00423
F13 -0.00093 -0.00336 -0.00267
F14 -0.00210 0.00285 -0.00417
F15 -0.00386 0.00154 -0.00384
F16 0.00403 -0.00078 -0.00827
Sn1 0.00006 0.00159 -0.01992
Sn2 0.00579 -0.00433 -0.01739
Sn3 0.00063 -0.00017 0.01117
Sn4 0.00451 -0.00152 0.01432

F8 moved by 0.01500 0.00001 0.00003
B1 0.00078 -0.00190 -0.00199
B2 0.14856 -0.10231 0.02531
B3 -0.00738 -0.00952 -0.00166
B4 -0.00019 0.00114 0.00005
O1 -0.00008 0.00076 0.00006
O2 0.02993 -0.02522 0.03680
F1 0.05245 -0.04337 -0.02794
F2 -0.00110 -0.00014 0.00181
F3 0.00242 -0.00045 0.00338
F4 0.00028 0.00085 0.00143
F5 -0.01358 -0.00153 -0.00056
F6 -0.00162 0.00042 0.00059
F7 -0.00047 -0.00072 0.00181
F8 -0.22600 0.16001 -0.02852
F9 -0.00092 0.00058 0.00125
F10 0.00205 0.00074 -0.00140
F11 -0.00325 -0.00192 -0.00122
F12 -0.00081 0.00071 0.00023
F13 0.00054 0.00085 0.00053
F14 0.00585 0.00305 0.00259
F15 0.00171 0.00124 -0.00181
F16 0.00212 -0.00212 -0.00005
Sn1 -0.00103 -0.00388 -0.00274
Sn2 0.00455 0.01821 -0.00964
Sn3 0.00174 0.00489 -0.00090
Sn4 0.00348 -0.00038 0.00259

F8 moved by -0.01500 -0.00001 -0.00003
B1 -0.00070 -0.00152 0.00081
B2 -0.14023 0.09265 -0.02385
B3 0.00486 0.00860 0.00237
B4 -0.00025 0.00097 0.00327
O1 -0.00020 -0.00002 -0.00212
O2 -0.03073 0.02968 -0.03785
F1 -0.05347 0.04211 0.03022
F2 0.00172 0.00144 -0.00175
F3 -0.00332 0.00085 -0.00108
F4 0.00352 0.00075 -0.00025
F5 0.01290 0.00239 0.00094
F6 -0.00158 0.00077 -0.00084
F7 -0.00097 0.00016 0.00103
F8 0.22173 -0.15257 0.02588
F9 -0.00012 0.00084 -0.00083
F10 0.00205 -0.00138 -0.00339
F11 -0.00389 -0.00172 -0.00345
F12 0.00006 0.00018 -0.00102
F13 0.00055 0.00097 -0.00051
F14 -0.00703 -0.00332 -0.00072
F15 -0.00507 -0.00066 0.00236
F16 0.00192 -0.00178 -0.00082
Sn1 0.00173 0.00183 -0.00090
Sn2 -0.00745 -0.01342 0.00385
Sn3 0.00078 -0.00884 0.00392
Sn4 0.00322 0.00103 0.00471

F8 moved by 0.00503 0.01413 -0.00002
B1 0.00181 -0.00122 0.00337
B2 -0.02019 0.11203 -0.01646
B3 -0.00087 0.01240 -0.00061
B4 -0.00008 0.00112 0.00504
O1 -0.00094 -0.00088 -0.00329
O2 -0.01693 -0.00298 -0.01410
F1 -0.02548 0.00299 0.01397
F2 0.00498 0.00350 -0.00485
F3 -0.00046 -0.00096 0.00023
F4 0.00241 0.00038 -0.00316
F5 -0.01543 0.08353 -0.01198
F6 -0.00190 0.00167 -0.00218
F7 -0.00425 0.00107 -0.00348
F8 0.07058 -0.20033 0.02981
F9 0.00007 0.00076 -0.00149
F10 0.00223 -0.00176 -0.00341
F11 -0.00376 -0.00212 -0.00356
F12 -0.00050 0.00002 -0.00243
F13 0.00052 0.00076 -0.00097
F14 0.00576 0.00122 0.00797
F15 -0.00272 -0.00194 -0.00155
F16 0.00183 -0.00139 -0.00142
Sn1 -0.00013 0.00269 -0.00181
Sn2 -0.00369 -0.00332 0.00201
Sn3 0.00359 -0.00799 0.00679
Sn4 0.00357 0.00072 0.00755

F8 moved by -0.00503 -0.01413 0.00002
B1 -0.00169 -0.00216 -0.00440
B2 0.02825 -0.11608 0.01677
B3 -0.00173 -0.01300 0.00139
B4 -0.00036 0.00100 -0.00162
O1 0.00064 0.00156 0.00116
O2 0.01536 0.00876 0.01165
F1 0.02276 -0.00202 -0.01039
F2 -0.00420 -0.00212 0.00473
F3 -0.00032 0.00120 0.00213
F4 0.00138 0.00116 0.00422
F5 0.01574 -0.08614 0.01304
F6 -0.00131 -0.00044 0.00186
F7 0.00270 -0.00159 0.00615
F8 -0.07360 0.20179 -0.03156
F9 -0.00110 0.00066 0.00187
F10 0.00188 0.00107 -0.00141
F11 -0.00339 -0.00148 -0.00113
F12 -0.00024 0.00089 0.00162
F13 0.00057 0.00105 0.00096
F14 -0.00671 -0.00164 -0.00603
F15 -0.00064 0.00248 0.00197
F16 0.00220 -0.00249 0.00053
Sn1 0.00079 -0.00463 -0.00191
Sn2 0.00099 0.00847 -0.00770
Sn3 -0.00112 0.00380 -0.00380
Sn4 0.00314 -0.00011 -0.00013

F8 moved by 0.00146 0.00019 0.01493
B1 0.00021 -0.00189 -0.00512
B2 0.02829 -0.02453 0.07542
B3 -0.00354 -0.01109 -0.00384
B4 -0.00051 0.00148 -0.00505
O1 0.00079 -0.00011 0.00284
O2 0.04424 -0.03111 0.02831
F1 -0.02655 0.01805 -0.00299
F2 -0.00123 0.00076 0.00261
F3 0.00069 -0.00107 0.00213
F4 -0.00069 -0.00487 0.01141
F5 -0.00100 -0.01341 -0.01267
F6 -0.00141 -0.00019 0.00218
F7 0.00016 -0.00052 0.00305
F8 -0.04547 0.05128 -0.10202
F9 -0.00167 0.00060 0.00358
F10 0.00087 0.00062 0.00019
F11 -0.00323 -0.00187 0.00004
F12 -0.00081 0.00124 0.00187
F13 0.00069 0.00070 0.00232
F14 0.00319 0.00453 0.00054
F15 -0.00169 0.00134 0.00757
F16 0.00253 -0.00321 0.00134
Sn1 0.00094 -0.00069 -0.00811
Sn2 0.00021 0.00752 0.00141
Sn3 0.00240 0.00524 -0.00243
Sn4 0.00261 0.00117 -0.00461

F8 moved by -0.00146 -0.00019 -0.01493
B1 -0.00013 -0.00152 0.00395
B2 -0.02668 0.02579 -0.07707
B3 0.00096 0.01019 0.00464
B4 0.00006 0.00062 0.00840
O1 -0.00106 0.00083 -0.00492
O2 -0.04416 0.03550 -0.02976
F1 0.02425 -0.01764 0.00665
F2 0.00188 0.00055 -0.00258
F3 -0.00154 0.00143 0.00025
F4 0.00460 0.00673 -0.01086
F5 0.00049 0.01418 0.01295
F6 -0.00180 0.00139 -0.00244
F7 -0.00162 -0.00003 -0.00023
F8 0.04795 -0.05613 0.10212
F9 0.00063 0.00082 -0.00317
F10 0.00323 -0.00128 -0.00500
F11 -0.00392 -0.00176 -0.00473
F12 0.00006 -0.00034 -0.00268
F13 0.00040 0.00112 -0.00231
F14 -0.00430 -0.00491 0.00116
F15 -0.00178 -0.00075 -0.00691
F16 0.00151 -0.00068 -0.00222
Sn1 -0.00029 -0.00129 0.00440
Sn2 -0.00298 -0.00308 -0.00707
Sn3 0.00015 -0.00924 0.00548
Sn4 0.00409 -0.00052 0.01194

F9 moved by 0.01500 0.00001 0.00003
B1 0.00030 0.00098 0.00178
B2 0.00115 -0.00002 0.00370
B3 -0.00145 -0.00200 -0.00106
B4 0.11879 -0.00124 -0.07519
O1 -0.01240 -0.00027 -0.00535
O2 -0.00153 0.00683 -0.00249
F1 -0.00026 0.00031 -0.00056
F2 0.00123 0.00075 -0.00179
F3 0.00011 -0.00092 -0.00075
F4 0.00184 -0.00068 -0.00222
F5 -0.00079 0.00067 -0.00134
F6 -0.00149 0.00041 -0.00005
F7 -0.00162 -0.00044 -0.00086
F8 0.00122 -0.00161 -0.00127
F9 -0.20360 0.00351 0.14744
F10 0.00294 0.00016 -0.00089
F11 -0.00240 0.00358 -0.00278
F12 0.00016 -0.00136 0.00239
F13 0.03687 0.03727 -0.03958
F14 -0.00076 -0.00007 0.00043
F15 -0.00109 -0.00044 0.00137
F16 0.05602 -0.04405 -0.03007
Sn1 0.00191 -0.00239 0.00332
Sn2 -0.00154 0.00294 0.00244
Sn3 0.00315 -0.01068 0.00709
Sn4 0.00325 0.00873 -0.00372

F9 moved by -0.01500 -0.00001 -0.00003
B1 -0.00011 -0.00418 -0.00292
B2 0.00064 0.00135 -0.00463
B3 -0.00125 0.00105 0.00179
B4 -0.12548 0.00381 0.08894
O1 0.01225 0.00090 0.00243
O2 0.00051 -0.00166 0.00059
F1 -0.00186 -0.00006 0.00379
F2 -0.00057 0.00051 0.00177
F3 -0.00090 0.00122 0.00314
F4 0.00198 0.00232 0.00331
F5 0.00034 -0.00051 0.00185
F6 -0.00173 0.00076 -0.00019
F7 0.00013 -0.00012 0.00365
F8 0.00201 -0.00312 0.00097
F9 0.21019 -0.00284 -0.15893
F10 0.00121 -0.00086 -0.00399
F11 -0.00480 -0.00716 -0.00190
F12 -0.00092 0.00227 -0.00319
F13 -0.03626 -0.03642 0.04070
F14 -0.00045 -0.00034 0.00125
F15 -0.00228 0.00103 -0.00086
F16 -0.05314 0.04149 0.03038
Sn1 -0.00125 0.00025 -0.00700
Sn2 -0.00118 0.00174 -0.00806
Sn3 -0.00052 0.00656 -0.00399
Sn4 0.00347 -0.00802 0.01107

F9 moved by 0.00503 0.01413 -0.00002
B1 0.00102 -0.00115 -0.00177
B2 0.00091 -0.00003 0.00145
B3 -0.00251 -0.00191 -0.00370
B4 0.03958 0.06272 -0.02452
O1 -0.00615 -0.01400 0.00532
O2 -0.00079 0.00642 -0.00105
F1 -0.00058 0.00033 0.00044
F2 0.00062 0.00060 -0.00097
F3 0.00000 -0.00105 0.00022
F4 0.00166 -0.00061 -0.00144
F5 -0.00049 0.00067 -0.00061
F6 -0.00189 0.00202 0.00005
F7 -0.00131 -0.00027 0.00081
F8 0.00136 -0.00201 -0.00063
F9 -0.06699 -0.08445 0.05455
F10 0.00284 0.00057 -0.00027
F11 0.00212 0.01146 -0.00464
F12 -0.00232 0.00618 0.00243
F13 0.04885 0.02757 -0.04399
F14 -0.00062 -0.00067 0.00133
F15 -0.00084 0.00204 0.00267
F16 -0.01842 -0.00153 0.00905
Sn1 0.00141 -0.00015 0.00320
Sn2 -0.00155 0.00331 -0.00043
Sn3 0.00164 -0.00526 0.00544
Sn4 0.00247 -0.01081 -0.00296

F9 moved by -0.00503 -0.01413 0.00002
B1 -0.00085 -0.00197 0.00066
B2 0.00088 0.00136 -0.00234
B3 -0.00014 0.00094 0.00443
B4 -0.03974 -0.06004 0.02782
O1 0.00587 0.01459 -0.00821
O2 -0.00025 -0.00122 -0.00088
F1 -0.00153 -0.00009 0.00276
F2 0.00005 0.00066 0.00093
F3 -0.00078 0.00135 0.00215
F4 0.00216 0.00223 0.00250
F5 0.00004 -0.00051 0.00110
F6 -0.00132 -0.00087 -0.00025
F7 -0.00019 -0.00030 0.00194
F8 0.00187 -0.00271 0.00032
F9 0.06639 0.08613 -0.05417
F10 0.00124 -0.00122 -0.00453
F11 -0.00901 -0.01456 -0.00022
F12 0.00153 -0.00530 -0.00330
F13 -0.04920 -0.02622 0.04530
F14 -0.00059 0.00026 0.00034
F15 -0.00251 -0.00149 -0.00221
F16 0.02289 -0.00298 -0.01010
Sn1 -0.00075 -0.00202 -0.00682
Sn2 -0.00117 0.00137 -0.00514
Sn3 0.00087 0.00118 -0.00232
Sn4 0.00425 0.01140 0.01020

F9 moved by 0.00146 0.00019 0.01493
B1 -0.00746 -0.02407 -0.00864
B2 0.00015 0.00178 -0.01234
B3 -0.00101 0.00071 -0.00167
B4 -0.06919 0.00333 0.16189
O1 -0.00630 0.01009 0.08762
O2 0.00222 -0.00522 0.00441
F1 -0.00322 -0.00025 0.00759
F2 -0.00282 0.00479 0.00831
F3 -0.00123 0.00144 0.00667
F4 0.00078 0.00310 0.00612
F5 0.00098 -0.00086 0.00437
F6 -0.00154 0.00465 -0.00177
F7 0.00359 0.00070 0.00658
F8 0.00260 -0.00442 0.00303
F9 0.13845 0.00222 -0.25629
F10 0.00391 0.00184 -0.00264
F11 -0.00636 -0.00701 -0.00607
F12 0.00103 -0.00659 -0.00323
F13 -0.03283 -0.02450 0.00969
F14 -0.00053 -0.00124 0.00311
F15 -0.00276 0.00396 0.00063
F16 -0.02340 0.01733 -0.00507
Sn1 -0.00060 0.01024 -0.01303
Sn2 -0.00022 0.00209 -0.01759
Sn3 0.00078 0.01139 -0.00315
Sn4 0.00495 -0.00553 0.02145

F9 moved by -0.00146 -0.00019 -0.01493
B1 0.00746 0.02049 0.00771
B2 0.00164 -0.00047 0.01147
B3 -0.00165 -0.00169 0.00226
B4 0.05710 -0.00061 -0.14649
O1 0.00554 -0.00902 -0.08678
O2 -0.00330 0.01058 -0.00631
F1 0.00112 0.00050 -0.00441
F2 0.00348 -0.00340 -0.00829
F3 0.00046 -0.00120 -0.00429
F4 0.00301 -0.00153 -0.00511
F5 -0.00145 0.00104 -0.00389
F6 -0.00167 -0.00341 0.00142
F7 -0.00506 -0.00123 -0.00385
F8 0.00062 -0.00029 -0.00335
F9 -0.12738 -0.00140 0.24306
F10 0.00015 -0.00253 -0.00210
F11 -0.00077 0.00341 0.00158
F12 -0.00186 0.00771 0.00255
F13 0.03376 0.02635 -0.01025
F14 -0.00067 0.00083 -0.00140
F15 -0.00058 -0.00352 -0.00017
F16 0.02775 -0.02150 0.00363
Sn1 0.00127 -0.01220 0.00952
Sn2 -0.00249 0.00262 0.01206
Sn3 0.00180 -0.01570 0.00591
Sn4 0.00173 0.00616 -0.01452

F10 moved by 0.01500 0.00001 0.00003
B1 0.00019 -0.00213 0.00202
B2 0.00234 0.00154 0.00291
B3 0.10956 -0.02206 -0.08384
B4 0.00265 0.00047 0.00203
O1 -0.00076 0.00044 -0.00213
O2 -0.01115 -0.00851 -0.00870
F1 -0.00039 0.00006 -0.00072
F2 0.00091 0.00088 -0.00134
F3 -0.00032 -0.00103 -0.00126
F4 0.00220 -0.00014 -0.00076
F5 -0.00046 -0.00101 -0.00001
F6 -0.00177 0.00131 -0.00140
F7 -0.00140 0.00006 0.00011
F8 0.00164 -0.00220 -0.00132
F9 0.00033 0.00127 0.00203
F10 -0.21138 0.04962 0.14592
F11 0.00067 -0.00343 0.00308
F12 0.00076 0.00055 0.00170
F13 0.00026 0.00071 -0.00004
F14 0.00233 0.01084 -0.03481
F15 0.11202 -0.02544 -0.01699
F16 0.00084 0.00105 -0.00142
Sn1 0.00007 -0.00001 0.00182
Sn2 -0.00057 0.00143 0.00142
Sn3 -0.00080 0.00025 -0.00290
Sn4 -0.00775 -0.00455 -0.00544

F10 moved by -0.01500 -0.00001 -0.00003
B1 -0.00009 -0.00127 -0.00323
B2 -0.00072 -0.00018 -0.00405
B3 -0.10732 0.01804 0.07543
B4 -0.00310 0.00169 0.00130
O1 0.00049 0.00027 0.00008
O2 0.00987 0.01430 0.00739
F1 -0.00175 0.00017 0.00406
F2 -0.00027 0.00042 0.00140
F3 -0.00047 0.00135 0.00371
F4 0.00160 0.00179 0.00189
F5 0.00003 0.00118 0.00055
F6 -0.00143 -0.00013 0.00116
F7 -0.00005 -0.00061 0.00272
F8 0.00162 -0.00256 0.00104
F9 -0.00141 0.00018 -0.00157
F10 0.20937 -0.04646 -0.14071
F11 -0.00794 -0.00020 -0.00784
F12 -0.00149 0.00027 -0.00254
F13 0.00082 0.00110 0.00003
F14 -0.00407 -0.01130 0.03655
F15 -0.11323 0.02467 0.01605
F16 0.00321 -0.00503 0.00057
Sn1 0.00060 -0.00204 -0.00559
Sn2 -0.00214 0.00326 -0.00717
Sn3 0.00332 -0.00436 0.00602
Sn4 0.01455 0.00542 0.01274

F10 moved by 0.00503 0.01413 -0.00002
B1 0.00013 -0.00282 0.00054
B2 -0.00751 0.00254 -0.00789
B3 0.00440 0.06969 0.01197
B4 0.00127 -0.00009 -0.00235
O1 -0.00012 0.00046 -0.00039
O2 -0.01078 0.03225 0.04216
F1 -0.00095 0.00005 0.00527
F2 0.00073 0.00109 -0.00062
F3 -0.00028 -0.00091 -0.00063
F4 0.00210 -0.00015 -0.00014
F5 0.00133 0.00253 0.00047
F6 -0.00174 0.00132 -0.00108
F7 -0.00118 0.00014 0.00068
F8 0.00262 -0.00407 0.00030
F9 0.00026 0.00163 0.00285
F10 -0.02277 -0.08999 -0.00750
F11 -0.00518 0.01045 -0.00204
F12 -0.00115 0.00414 0.00157
F13 0.00115 -0.00007 0.00149
F14 0.01564 0.00031 -0.04490
F15 0.01847 -0.01632 0.00138
F16 0.00096 0.00132 -0.00051
Sn1 0.00003 0.00089 -0.00084
Sn2 -0.00056 0.00161 0.00048
Sn3 0.00142 -0.01713 0.00005
Sn4 0.00174 0.00111 -0.00033

F10 moved by -0.00503 -0.01413 0.00002
B1 -0.00003 -0.00059 -0.00174
B2 0.00929 -0.00125 0.00678
B3 -0.00755 -0.06998 -0.01022
B4 -0.00172 0.00220 0.00562
O1 -0.00015 0.00026 -0.00165
O2 0.01008 -0.02713 -0.04473
F1 -0.00119 0.00019 -0.00200
F2 -0.00009 0.00021 0.00068
F3 -0.00051 0.00123 0.00308
F4 0.00170 0.00180 0.00127
F5 -0.00177 -0.00235 0.00007
F6 -0.00147 -0.00013 0.00083
F7 -0.00027 -0.00070 0.00214
F8 0.00062 -0.00066 -0.00055
F9 -0.00127 -0.00018 -0.00239
F10 0.02816 0.08945 0.00222
F11 -0.00181 -0.01439 -0.00255
F12 0.00039 -0.00319 -0.00238
F13 -0.00006 0.00189 -0.00145
F14 -0.01694 -0.00110 0.04624
F15 -0.02292 0.01706 -0.00083
F16 0.00309 -0.00522 -0.00034
Sn1 0.00063 -0.00293 -0.00292
Sn2 -0.00216 0.00310 -0.00624
Sn3 0.00109 0.01304 0.00310
Sn4 0.00490 -0.00064 0.00795

F10 moved by 0.00146 0.00019 0.01493
B1 -0.00036 -0.00197 -0.00757
B2 -0.00650 -0.00046 -0.01420
B3 -0.06207 0.02771 0.15907
B4 -0.00555 -0.00234 -0.00516
O1 0.00204 0.00081 0.00389
O2 -0.01077 0.05317 0.03615
F1 -0.00263 -0.00018 0.00916
F2 -0.00123 0.00035 0.00368
F3 -0.00067 0.00262 0.00646
F4 0.00135 0.00301 0.00416
F5 0.00137 0.00248 0.00161
F6 -0.00127 -0.00069 0.00283
F7 0.00104 -0.00087 0.00473
F8 0.00262 -0.00378 0.00229
F9 0.00111 0.00249 -0.00002
F10 0.11924 -0.05124 -0.25784
F11 -0.00617 -0.01556 -0.01082
F12 0.00187 -0.00210 -0.00722
F13 0.00324 0.00263 0.00845
F14 -0.03769 -0.02525 0.06346
F15 -0.01449 0.00668 -0.01605
F16 0.00333 -0.00463 0.00144
Sn1 0.00028 -0.00161 -0.01181
Sn2 -0.00240 0.00382 -0.01330
Sn3 0.00315 -0.00728 0.02235
Sn4 0.01121 0.01220 0.01426

F10 moved by -0.00146 -0.00019 -0.01493
B1 0.00046 -0.00145 0.00637
B2 0.00827 0.00175 0.01311
B3 0.07056 -0.03340 -0.17035
B4 0.00503 0.00439 0.00849
O1 -0.00229 -0.00007 -0.00592
O2 0.01025 -0.04910 -0.03845
F1 0.00049 0.00044 -0.00585
F2 0.00187 0.00095 -0.00362
F3 -0.00012 -0.00231 -0.00403
F4 0.00245 -0.00137 -0.00303
F5 -0.00182 -0.00231 -0.00106
F6 -0.00194 0.00188 -0.00308
F7 -0.00249 0.00032 -0.00191
F8 0.00062 -0.00096 -0.00254
F9 -0.00216 -0.00104 0.00045
F10 -0.12756 0.05519 0.26638
F11 -0.00103 0.01180 0.00598
F12 -0.00259 0.00297 0.00633
F13 -0.00205 -0.00075 -0.00814
F14 0.03795 0.02576 -0.06362
F15 0.01033 -0.00583 0.01701
F16 0.00072 0.00072 -0.00230
Sn1 0.00038 -0.00042 0.00804
Sn2 -0.00029 0.00087 0.00756
Sn3 -0.00066 0.00336 -0.01928
Sn4 -0.00437 -0.01142 -0.00656

F11 moved by 0.01500 0.00001 0.00003
B1 0.00008 -0.00147 -0.00210
B2 -0.00020 0.00064 -0.00241
B3 0.00249 0.00190 0.00354
B4 -0.00412 0.00152 0.00444
O1 0.00059 0.00031 -0.00042
O2 -0.00017 0.00068 0.00240
F1 -0.00143 0.00009 0.00298
F2 -0.00008 0.00050 0.00085
F3 -0.00065 0.00093 0.00217
F4 0.00157 0.00169 0.00156
F5 -0.00006 -0.00006 0.00069
F6 -0.00050 -0.00081 0.00010
F7 -0.00018 -0.00057 0.00236
F8 0.00195 -0.00269 0.00019
F9 0.00073 0.00621 -0.00282
F10 0.00643 -0.00361 -0.00546
F11 -0.07819 -0.01754 -0.01012
F12 0.04314 -0.00136 -0.00173
F13 0.00427 0.00141 -0.00040
F14 -0.00099 0.00044 -0.00016
F15 -0.00031 0.00590 -0.00322
F16 0.00544 -0.00503 0.00124
Sn1 0.00084 -0.00154 -0.00422
Sn2 -0.00113 0.00190 -0.00489
Sn3 0.00473 -0.00464 -0.00083
Sn4 0.01578 0.01519 0.01621

F11 moved by -0.01500 -0.00001 -0.00003
B1 0.00000 -0.00193 0.00086
B2 0.00198 0.00073 0.00135
B3 -0.00510 -0.00275 -0.00270
B4 0.00356 0.00058 -0.00110
O1 -0.00083 0.00042 -0.00161
O2 -0.00080 0.00444 -0.00422
F1 -0.00073 0.00015 0.00033
F2 0.00070 0.00080 -0.00076
F3 -0.00016 -0.00057 0.00032
F4 0.00223 0.00000 -0.00039
F5 -0.00036 0.00016 -0.00011
F6 -0.00268 0.00197 -0.00033
F7 -0.00125 0.00001 0.00049
F8 0.00130 -0.00206 -0.00045
F9 -0.00169 -0.00474 0.00319
F10 -0.00221 0.00304 0.00052
F11 0.06704 0.01293 0.00548
F12 -0.04396 0.00156 -0.00010
F13 -0.00316 0.00048 0.00044
F14 -0.00019 -0.00079 0.00182
F15 -0.00314 -0.00518 0.00349
F16 -0.00130 0.00102 -0.00201
Sn1 -0.00017 -0.00053 0.00038
Sn2 -0.00156 0.00276 -0.00093
Sn3 -0.00257 0.00062 0.00379
Sn4 -0.00497 -0.01313 -0.00774

F11 moved by 0.00503 0.01413 -0.00002
B1 -0.00016 0.00057 -0.00566
B2 0.00318 0.00474 -0.00125
B3 0.00140 -0.00277 0.01904
B4 -0.00697 -0.00371 0.00612
O1 0.00077 0.00105 -0.00005
O2 -0.00260 -0.00415 -0.00725
F1 -0.00215 -0.00067 0.00338
F2 -0.00132 -0.00026 0.00313
F3 -0.00152 0.00303 0.00438
F4 0.00125 0.00405 0.00397
F5 0.00056 -0.00354 0.00296
F6 -0.00057 -0.00314 0.00321
F7 0.00109 -0.00133 0.00422
F8 0.00164 -0.00276 -0.00008
F9 0.00486 0.01347 -0.00626
F10 0.00191 0.01162 -0.01642
F11 -0.04254 -0.08377 -0.03512
F12 0.01463 -0.00551 -0.00111
F13 0.00498 0.00616 0.00110
F14 0.00073 0.00525 -0.00273
F15 0.00199 0.01116 -0.01171
F16 0.00084 -0.00350 -0.00149
Sn1 0.00098 -0.00355 -0.00846
Sn2 -0.00042 0.00029 -0.00963
Sn3 0.00238 0.03149 0.03419
Sn4 0.01507 0.02575 0.02149

F11 moved by -0.00503 -0.01413 0.00002
B1 0.00025 -0.00401 0.00453
B2 -0.00143 -0.00344 0.00023
B3 -0.00397 0.00192 -0.01834
B4 0.00656 0.00576 -0.00284
O1 -0.00105 -0.00032 -0.00200
O2 0.00159 0.00934 0.00550
F1 0.00002 0.00092 -0.00012
F2 0.00197 0.00158 -0.00311
F3 0.00073 -0.00274 -0.00197
F4 0.00256 -0.00243 -0.00288
F5 -0.00101 0.00371 -0.00244
F6 -0.00261 0.00435 -0.00352
F7 -0.00256 0.00078 -0.00143
F8 0.00161 -0.00198 -0.00020
F9 -0.00609 -0.01260 0.00688
F10 0.00203 -0.01203 0.01148
F11 0.03462 0.08099 0.03277
F12 -0.01583 0.00642 0.00015
F13 -0.00388 -0.00430 -0.00104
F14 -0.00194 -0.00567 0.00443
F15 -0.00515 -0.01028 0.01186
F16 0.00314 -0.00040 0.00064
Sn1 -0.00031 0.00153 0.00476
Sn2 -0.00229 0.00441 0.00398
Sn3 -0.00011 -0.03698 -0.03368
Sn4 -0.00683 -0.02455 -0.01365

F11 moved by 0.00146 0.00019 0.01493
B1 -0.00022 0.00316 -0.01221
B2 -0.00024 0.00127 -0.00925
B3 -0.00121 0.00344 0.01150
B4 -0.00447 0.00236 0.00020
O1 0.00153 -0.00108 0.00338
O2 0.00300 0.00051 0.00973
F1 -0.00311 -0.00019 0.00718
F2 -0.00281 -0.00073 0.00624
F3 -0.00164 0.00335 0.00602
F4 0.00125 0.00458 0.00553
F5 0.00115 -0.00198 0.00396
F6 -0.00293 -0.00362 0.01397
F7 0.00242 -0.00190 0.00643
F8 0.00274 -0.00406 0.00217
F9 -0.00075 -0.00078 -0.00394
F10 0.00791 -0.00215 -0.01171
F11 -0.01791 -0.03605 -0.10319
F12 0.00429 -0.00183 -0.00590
F13 0.00304 0.00363 0.00205
F14 0.00141 0.00339 -0.00038
F15 -0.00853 -0.00248 -0.00467
F16 0.00633 -0.00499 0.00105
Sn1 0.00066 -0.00250 -0.01260
Sn2 -0.00045 0.00146 -0.01468
Sn3 0.00330 0.03194 0.06177
Sn4 0.00523 0.00521 0.03734

F11 moved by -0.00146 -0.00019 -0.01493
B1 0.00031 -0.00650 0.01107
B2 0.00209 0.00015 0.00837
B3 -0.00148 -0.00438 -0.01103
B4 0.00399 -0.00022 0.00322
O1 -0.00182 0.00178 -0.00548
O2 -0.00417 0.00472 -0.01218
F1 0.00100 0.00043 -0.00400
F2 0.00345 0.00203 -0.00620
F3 0.00085 -0.00307 -0.00364
F4 0.00257 -0.00298 -0.00445
F5 -0.00161 0.00212 -0.00344
F6 -0.00040 0.00480 -0.01385
F7 -0.00388 0.00134 -0.00364
F8 0.00047 -0.00065 -0.00249
F9 -0.00026 0.00222 0.00431
F10 -0.00380 0.00152 0.00703
F11 0.01164 0.03559 0.10245
F12 -0.00526 0.00263 0.00517
F13 -0.00194 -0.00179 -0.00205
F14 -0.00264 -0.00384 0.00210
F15 0.00523 0.00312 0.00522
F16 -0.00219 0.00103 -0.00189
Sn1 -0.00001 0.00048 0.00897
Sn2 -0.00227 0.00324 0.00908
Sn3 -0.00145 -0.03935 -0.06263
Sn4 0.00158 -0.00443 -0.03005

F12 moved by 0.01500 0.00001 0.00003
B1 0.00027 -0.00187 0.00171
B2 0.00386 0.00224 0.00265
B3 -0.00798 -0.00425 -0.00514
B4 0.00238 0.00007 0.00192
O1 -0.00087 0.00053 -0.00227
O2 0.00284 0.00974 -0.00605
F1 -0.00086 -0.00002 -0.00003
F2 0.00104 0.00098 -0.00128
F3 0.00005 -0.00098 -0.00007
F4 0.00221 -0.00062 -0.00102
F5 0.00024 -0.00142 0.00143
F6 -0.00189 0.00123 -0.00132
F7 -0.00153 0.00009 0.00005
F8 0.00118 -0.00235 -0.00055
F9 0.00001 -0.00158 0.00169
F10 0.00317 -0.00153 -0.00023
F11 0.03989 -0.00081 -0.00132
F12 -0.09464 0.01471 0.01981
F13 -0.00004 0.00063 -0.00040
F14 0.00298 0.00097 0.00254
F15 0.00302 -0.00612 0.00296
F16 0.00039 -0.00045 -0.00325
Sn1 0.00003 -0.00042 0.00082
Sn2 -0.00181 0.00312 0.00002
Sn3 0.03851 -0.01737 -0.01979
Sn4 0.00756 0.00545 0.00709

F12 moved by -0.01500 -0.00001 -0.00003
B1 -0.00017 -0.00152 -0.00278
B2 -0.00204 -0.00090 -0.00351
B3 0.00527 0.00328 0.00567
B4 -0.00273 0.00204 0.00145
O1 0.00057 0.00018 0.00016
O2 -0.00382 -0.00439 0.00400
F1 -0.00124 0.00027 0.00320
F2 -0.00037 0.00034 0.00126
F3 -0.00082 0.00122 0.00241
F4 0.00161 0.00219 0.00206
F5 -0.00073 0.00161 -0.00095
F6 -0.00133 -0.00001 0.00103
F7 0.00004 -0.00063 0.00270
F8 0.00204 -0.00236 0.00023
F9 -0.00108 0.00287 -0.00115
F10 0.00092 0.00089 -0.00449
F11 -0.04720 -0.00212 -0.00234
F12 0.08853 -0.01299 -0.01963
F13 0.00114 0.00114 0.00039
F14 -0.00420 -0.00144 -0.00084
F15 -0.00625 0.00673 -0.00238
F16 0.00367 -0.00340 0.00228
Sn1 0.00061 -0.00157 -0.00438
Sn2 -0.00091 0.00159 -0.00553
Sn3 -0.03035 0.01169 0.02097
Sn4 -0.00115 -0.00472 0.00016

F12 moved by 0.00503 0.01413 -0.00002
B1 -0.00006 -0.00019 -0.00378
B2 0.00405 0.00443 -0.00100
B3 0.00326 -0.00725 0.00610
B4 -0.00160 -0.00478 0.00665
O1 -0.00014 0.00129 -0.00153
O2 0.00616 0.00139 -0.00770
F1 -0.00243 -0.00081 0.00344
F2 -0.00067 -0.00008 0.00206
F3 -0.00117 0.00301 0.00442
F4 0.00122 0.00355 0.00322
F5 -0.00069 -0.00336 0.00308
F6 -0.00126 -0.00127 0.00186
F7 0.00043 -0.00103 0.00315
F8 0.00172 -0.00289 0.00045
F9 -0.00202 0.00629 -0.00598
F10 0.00255 0.00288 -0.00413
F11 0.00983 -0.00710 -0.00403
F12 -0.01776 -0.06581 -0.03277
F13 0.00089 0.00536 0.00069
F14 -0.00064 0.00530 0.00044
F15 -0.00939 0.00956 -0.00386
F16 0.00200 -0.00219 -0.00648
Sn1 0.00120 -0.00417 -0.00684
Sn2 -0.00098 0.00076 -0.00919
Sn3 0.00384 0.01732 0.00834
Sn4 0.00168 0.03978 0.04336

F12 moved by -0.00503 -0.01413 0.00002
B1 0.00016 -0.00321 0.00261
B2 -0.00222 -0.00305 0.00002
B3 -0.00590 0.00639 -0.00533
B4 0.00115 0.00686 -0.00332
O1 -0.00014 -0.00057 -0.00054
O2 -0.00702 0.00384 0.00561
F1 0.00030 0.00105 -0.00019
F2 0.00131 0.00138 -0.00202
F3 0.00038 -0.00269 -0.00200
F4 0.00259 -0.00190 -0.00211
F5 0.00020 0.00351 -0.00251
F6 -0.00195 0.00246 -0.00211
F7 -0.00188 0.00048 -0.00035
F8 0.00152 -0.00185 -0.00074
F9 0.00102 -0.00488 0.00642
F10 0.00153 -0.00353 -0.00067
F11 -0.01664 0.00341 -0.00058
F12 0.01744 0.06498 0.02996
F13 0.00019 -0.00352 -0.00068
F14 -0.00060 -0.00576 0.00119
F15 0.00583 -0.00874 0.00431
F16 0.00206 -0.00169 0.00562
Sn1 -0.00053 0.00212 0.00311
Sn2 -0.00172 0.00391 0.00350
Sn3 -0.00155 -0.02145 -0.00533
Sn4 0.00450 -0.03757 -0.03389

F12 moved by 0.00146 0.00019 0.01493
B1 -0.00024 -0.00184 -0.00777
B2 0.00411 0.00581 -0.01022
B3 -0.00048 0.00211 0.01118
B4 -0.00523 0.00148 -0.00095
O1 0.00176 0.00050 0.00277
O2 -0.00632 -0.00366 0.00204
F1 -0.00391 -0.00090 0.00751
F2 -0.00142 0.00015 0.00416
F3 -0.00126 0.00368 0.00621
F4 0.00098 0.00420 0.00493
F5 -0.00348 -0.00225 0.01023
F6 -0.00121 -0.00106 0.00280
F7 0.00112 -0.00103 0.00499
F8 0.00220 -0.00472 0.00208
F9 0.00230 0.00259 -0.00291
F10 0.00429 0.00094 -0.00923
F11 -0.00007 -0.00216 -0.00780
F12 0.01087 -0.04076 -0.08984
F13 0.00090 0.00358 0.00202
F14 -0.00039 0.00226 0.00054
F15 -0.00273 -0.00199 -0.00722
F16 0.00244 -0.00565 0.00984
Sn1 0.00121 -0.00291 -0.01184
Sn2 -0.00113 0.00082 -0.01385
Sn3 -0.00448 0.00757 0.02827
Sn4 0.00017 0.03322 0.06204

F12 moved by -0.00146 -0.00019 -0.01493
B1 0.00033 -0.00159 0.00659
B2 -0.00240 -0.00455 0.00918
B3 -0.00216 -0.00304 -0.01048
B4 0.00472 0.00066 0.00430
O1 -0.00201 0.00021 -0.00481
O2 0.00539 0.00882 -0.00389
F1 0.00179 0.00116 -0.00425
F2 0.00206 0.00116 -0.00410
F3 0.00046 -0.00337 -0.00377
F4 0.00282 -0.00255 -0.00380
F5 0.00315 0.00245 -0.01007
F6 -0.00200 0.00226 -0.00307
F7 -0.00257 0.00048 -0.00217
F8 0.00104 0.00000 -0.00235
F9 -0.00332 -0.00120 0.00336
F10 -0.00018 -0.00156 0.00441
F11 -0.00693 -0.00137 0.00305
F12 -0.01126 0.03898 0.08653
F13 0.00018 -0.00176 -0.00199
F14 -0.00082 -0.00270 0.00115
F15 -0.00060 0.00254 0.00770
F16 0.00155 0.00156 -0.01022
Sn1 -0.00054 0.00087 0.00806
Sn2 -0.00157 0.00386 0.00812
Sn3 0.00690 -0.01158 -0.02516
Sn4 0.00599 -0.02976 -0.05235

F13 moved by 0.01500 0.00001 0.00003
B1 -0.00278 -0.01335 -0.00068
B2 0.00099 0.00037 -0.00160
B3 -0.00062 -0.00089 -0.00232
B4 0.11498 0.09115 0.00174
O1 0.02591 0.04576 0.03207
O2 -0.00039 0.00386 0.00012
F1 -0.00150 0.00006 0.00253
F2 0.00004 0.00224 0.00151
F3 -0.00081 0.00073 0.00222
F4 0.00246 0.00002 -0.00351
F5 -0.00024 0.00016 0.00051
F6 -0.00057 0.00646 -0.00287
F7 0.00189 0.00086 0.00261
F8 0.00161 -0.00239 0.00001
F9 0.03625 0.04013 -0.03779
F10 0.00177 0.00043 0.00030
F11 0.00011 0.00157 -0.00025
F12 -0.00096 0.00101 0.00000
F13 -0.17248 -0.15482 0.00040
F14 -0.00064 -0.00066 0.00170
F15 -0.00132 -0.00016 0.00168
F16 -0.00974 -0.02098 0.00189
Sn1 0.00265 0.00140 0.00093
Sn2 -0.00081 0.00385 -0.00304
Sn3 0.00067 -0.00488 0.00307
Sn4 0.00350 -0.00194 -0.00126

F13 moved by -0.01500 -0.00001 -0.00003
B1 0.00285 0.01004 -0.00037
B2 0.00079 0.00097 0.00062
B3 -0.00203 -0.00005 0.00302
B4 -0.11341 -0.08207 0.00136
O1 -0.02613 -0.04418 -0.03360
O2 -0.00064 0.00130 -0.00200
F1 -0.00063 0.00018 0.00072
F2 0.00060 -0.00092 -0.00146
F3 0.00002 -0.00042 0.00019
F4 0.00136 0.00163 0.00460
F5 -0.00021 -0.00001 0.00001
F6 -0.00263 -0.00530 0.00260
F7 -0.00336 -0.00143 0.00016
F8 0.00162 -0.00234 -0.00029
F9 -0.03687 -0.03763 0.03725
F10 0.00234 -0.00107 -0.00508
F11 -0.00730 -0.00521 -0.00445
F12 0.00022 -0.00016 -0.00083
F13 0.17058 0.14863 -0.00002
F14 -0.00057 0.00025 -0.00001
F15 -0.00204 0.00075 -0.00118
F16 0.01390 0.01622 -0.00264
Sn1 -0.00180 -0.00353 -0.00439
Sn2 -0.00190 0.00083 -0.00263
Sn3 0.00183 0.00090 -0.00008
Sn4 0.00343 0.00262 0.00848

F13 moved by 0.00503 0.01413 -0.00002
B1 -0.00077 -0.02378 -0.00512
B2 0.00056 0.00027 -0.00002
B3 -0.00061 -0.00072 -0.00175
B4 0.11779 0.22740 -0.00376
O1 0.04659 0.04724 0.04685
O2 -0.00063 0.00419 -0.00074
F1 -0.00061 0.00050 0.00089
F2 -0.00092 0.00389 0.00296
F3 0.00023 -0.00323 -0.00026
F4 0.00024 -0.00260 -0.00286
F5 -0.00016 0.00037 0.00014
F6 -0.00052 0.01391 -0.00522
F7 0.00329 0.00280 0.00554
F8 0.00156 -0.00249 -0.00030
F9 0.04707 0.02843 -0.04050
F10 0.00177 -0.00097 0.00014
F11 -0.00193 0.00434 0.00076
F12 -0.00081 0.00516 0.00222
F13 -0.20924 -0.37534 0.00633
F14 -0.00067 -0.00056 0.00144
F15 -0.00135 -0.00048 0.00086
F16 -0.00825 0.07876 -0.01358
Sn1 0.00441 0.01100 0.00467
Sn2 -0.00151 0.00555 -0.00429
Sn3 0.00082 -0.00732 0.00538
Sn4 0.00367 -0.01632 0.00021

F13 moved by -0.00503 -0.01413 0.00002
B1 0.00088 0.02047 0.00396
B2 0.00122 0.00106 -0.00091
B3 -0.00200 -0.00023 0.00246
B4 -0.10162 -0.19639 0.00562
O1 -0.04575 -0.04580 -0.04790
O2 -0.00040 0.00097 -0.00116
F1 -0.00151 -0.00025 0.00232
F2 0.00155 -0.00257 -0.00289
F3 -0.00101 0.00350 0.00265
F4 0.00354 0.00423 0.00386
F5 -0.00028 -0.00022 0.00038
F6 -0.00275 -0.01311 0.00514
F7 -0.00469 -0.00335 -0.00270
F8 0.00168 -0.00223 0.00000
F9 -0.04714 -0.02674 0.04004
F10 0.00234 0.00036 -0.00489
F11 -0.00528 -0.00808 -0.00555
F12 0.00008 -0.00429 -0.00305
F13 0.19200 0.34553 -0.00494
F14 -0.00055 0.00015 0.00025
F15 -0.00204 0.00108 -0.00040
F16 0.01187 -0.08032 0.01232
Sn1 -0.00365 -0.01316 -0.00821
Sn2 -0.00120 -0.00081 -0.00135
Sn3 0.00169 0.00336 -0.00232
Sn4 0.00304 0.01683 0.00726

F13 moved by 0.00146 0.00019 0.01493
B1 0.00038 -0.01350 -0.00206
B2 0.00051 0.00099 -0.00863
B3 0.00086 -0.00154 -0.00785
B4 0.01408 0.01058 0.07578
O1 0.03702 0.04876 0.01809
O2 0.00082 0.00281 0.00424
F1 -0.00277 -0.00020 0.00603
F2 -0.00021 0.00094 0.00177
F3 -0.00140 0.00294 0.00490
F4 0.00353 0.00359 0.01050
F5 0.00029 -0.00010 0.00272
F6 -0.00181 0.00306 -0.00330
F7 0.00225 0.00130 0.00397
F8 0.00213 -0.00357 0.00216
F9 -0.03628 -0.02811 0.01064
F10 0.00193 0.00130 0.00604
F11 -0.00363 -0.00015 -0.00003
F12 -0.00083 0.00143 0.00172
F13 -0.01787 -0.01186 -0.09978
F14 -0.00061 -0.00157 0.00422
F15 -0.00150 0.00044 0.00156
F16 0.00074 -0.01499 -0.01304
Sn1 -0.00249 0.00193 -0.00676
Sn2 -0.00108 0.00030 -0.01122
Sn3 0.00128 -0.00054 -0.00624
Sn4 0.00466 -0.00425 0.00454

F13 moved by -0.00146 -0.00019 -0.01493
B1 -0.00024 0.01022 0.00095
B2 0.00127 0.00036 0.00761
B3 -0.00357 0.00062 0.00857
B4 -0.01525 -0.00965 -0.07252
O1 -0.03653 -0.04725 -0.02011
O2 -0.00184 0.00231 -0.00611
F1 0.00063 0.00044 -0.00276
F2 0.00088 0.00033 -0.00177
F3 0.00059 -0.00258 -0.00245
F4 0.00029 -0.00191 -0.00904
F5 -0.00073 0.00024 -0.00218
F6 -0.00141 -0.00187 0.00301
F7 -0.00372 -0.00186 -0.00118
F8 0.00111 -0.00117 -0.00243
F9 0.03557 0.02972 -0.00989
F10 0.00211 -0.00199 -0.01109
F11 -0.00352 -0.00352 -0.00466
F12 0.00008 -0.00054 -0.00249
F13 0.01851 0.01457 0.09905
F14 -0.00059 0.00116 -0.00253
F15 -0.00184 0.00013 -0.00103
F16 0.00336 0.01037 0.01242
Sn1 0.00322 -0.00409 0.00321
Sn2 -0.00163 0.00432 0.00552
Sn3 0.00123 -0.00341 0.00914
Sn4 0.00202 0.00503 0.00275

F14 moved by 0.01500 0.00001 0.00003
B1 -0.00054 -0.00158 -0.00198
B2 0.00085 -0.00197 -0.00096
B3 0.06096 0.00859 -0.00446
B4 -0.00031 0.00158 0.00084
O1 0.00011 0.00042 -0.00042
O2 -0.01026 0.02400 -0.00599
F1 -0.00088 -0.00038 0.00157
F2 -0.00026 0.00042 0.00084
F3 -0.00012 0.00052 -0.00039
F4 0.00156 0.00176 0.00134
F5 0.00074 0.00113 -0.00017
F6 -0.00140 0.00013 0.00068
F7 0.00027 -0.00069 0.00282
F8 0.00801 0.00183 0.00286
F9 -0.00068 0.00074 0.00029
F10 0.00548 0.01569 -0.04073
F11 -0.00398 -0.00021 -0.00025
F12 0.00322 -0.00084 -0.00051
F13 0.00051 0.00086 0.00000
F14 -0.08696 -0.01071 0.00575
F15 0.01984 -0.03535 0.04323
F16 0.00214 -0.00267 -0.00005
Sn1 0.00059 -0.00107 -0.00247
Sn2 -0.00072 0.00199 -0.00315
Sn3 0.00225 -0.00536 0.00233
Sn4 -0.00042 0.00114 -0.00105

F14 moved by -0.01500 -0.00001 -0.00003
B1 0.00065 -0.00182 0.00087
B2 0.00075 0.00333 -0.00026
B3 -0.06341 -0.00817 0.00396
B4 -0.00012 0.00054 0.00255
O1 -0.00039 0.00029 -0.00168
O2 0.00955 -0.01817 0.00404
F1 -0.00124 0.00063 0.00173
F2 0.00093 0.00090 -0.00084
F3 -0.00068 -0.00025 0.00279
F4 0.00225 -0.00016 -0.00026
F5 -0.00114 -0.00093 0.00074
F6 -0.00181 0.00108 -0.00097
F7 -0.00176 0.00015 -0.00006
F8 -0.00486 -0.00686 -0.00330
F9 -0.00037 0.00066 0.00012
F10 -0.00092 -0.01631 0.03602
F11 -0.00316 -0.00333 -0.00436
F12 -0.00397 0.00176 -0.00028
F13 0.00058 0.00096 0.00000
F14 0.08487 0.00914 -0.00338
F15 -0.02310 0.03536 -0.04204
F16 0.00189 -0.00122 -0.00083
Sn1 0.00007 -0.00094 -0.00119
Sn2 -0.00198 0.00271 -0.00252
Sn3 0.00030 0.00122 0.00068
Sn4 0.00709 -0.00058 0.00844

F14 moved by 0.00503 0.01413 -0.00002
B1 0.00087 -0.00184 0.00218
B2 -0.00950 -0.00674 -0.01827
B3 0.02823 0.17162 -0.09142
B4 0.00066 0.00162 0.00438
O1 -0.00086 -0.00005 -0.00299
O2 0.01329 0.09494 -0.01621
F1 -0.00138 0.00159 0.00562
F2 0.00125 0.00130 -0.00143
F3 -0.00097 -0.00281 -0.00308
F4 0.00222 -0.00152 -0.00116
F5 0.00568 0.01156 0.00185
F6 -0.00191 0.00125 -0.00145
F7 -0.00221 0.00049 -0.00087
F8 0.00669 -0.00053 0.00502
F9 -0.00046 0.00020 -0.00073
F10 0.01380 0.00229 -0.04054
F11 -0.00313 0.00404 0.00171
F12 0.00197 0.00521 0.00180
F13 0.00010 0.00069 -0.00124
F14 -0.03900 -0.26364 0.16348
F15 -0.02248 0.00767 -0.02109
F16 0.00174 -0.00087 -0.00119
Sn1 0.00038 0.00099 0.00069
Sn2 0.00152 0.00338 0.00533
Sn3 0.00093 -0.02376 0.00021
Sn4 0.00256 -0.00709 0.00939

F14 moved by -0.00503 -0.01413 0.00002
B1 -0.00078 -0.00157 -0.00335
B2 0.01123 0.00772 0.01743
B3 -0.03059 -0.18621 0.10606
B4 -0.00109 0.00050 -0.00109
O1 0.00059 0.00076 0.00094
O2 -0.01467 -0.09274 0.01499
F1 -0.00072 -0.00131 -0.00241
F2 -0.00061 0.00001 0.00147
F3 0.00018 0.00307 0.00557
F4 0.00159 0.00313 0.00225
F5 -0.00606 -0.01104 -0.00149
F6 -0.00129 -0.00005 0.00120
F7 0.00076 -0.00104 0.00368
F8 -0.00360 -0.00417 -0.00539
F9 -0.00061 0.00120 0.00119
F10 -0.00945 -0.00247 0.03569
F11 -0.00400 -0.00754 -0.00627
F12 -0.00269 -0.00418 -0.00247
F13 0.00098 0.00113 0.00126
F14 0.03788 0.27861 -0.17597
F15 0.01901 -0.00656 0.02131
F16 0.00230 -0.00301 0.00033
Sn1 0.00027 -0.00303 -0.00442
Sn2 -0.00422 0.00147 -0.01103
Sn3 0.00149 0.01972 0.00253
Sn4 0.00413 0.00757 -0.00205

F14 moved by 0.00146 0.00019 0.01493
B1 -0.00139 -0.00131 -0.00819
B2 0.00650 -0.00451 0.01321
B3 -0.00178 -0.10851 0.15965
B4 -0.00235 0.00057 -0.00684
O1 0.00186 0.00061 0.00464
O2 -0.00556 0.00063 -0.02205
F1 -0.00079 -0.00008 -0.00035
F2 -0.00168 -0.00028 0.00384
F3 -0.00008 0.00300 0.01553
F4 0.00116 0.00397 0.00397
F5 -0.00288 -0.00376 -0.00271
F6 -0.00098 -0.00104 0.00351
F7 0.00217 -0.00162 0.00626
F8 0.00387 0.00478 -0.00032
F9 -0.00093 0.00138 0.00245
F10 -0.03380 -0.03476 0.06192
F11 -0.00460 -0.00505 -0.00324
F12 0.00169 -0.00063 -0.00088
F13 0.00138 0.00124 0.00326
F14 -0.00351 0.17885 -0.24876
F15 0.03402 -0.04005 0.03521
F16 0.00295 -0.00439 0.00197
Sn1 0.00026 -0.00412 -0.01150
Sn2 -0.00399 0.00582 -0.01342
Sn3 0.00382 -0.00031 0.01134
Sn4 0.00465 0.00956 -0.00849

F14 moved by -0.00146 -0.00019 -0.01493
B1 0.00152 -0.00210 0.00713
B2 -0.00483 0.00586 -0.01456
B3 -0.00167 0.09588 -0.15189
B4 0.00190 0.00154 0.01031
O1 -0.00216 0.00011 -0.00679
O2 0.00473 0.00549 0.01998
F1 -0.00137 0.00032 0.00367
F2 0.00235 0.00160 -0.00384
F3 -0.00066 -0.00273 -0.01365
F4 0.00265 -0.00239 -0.00290
F5 0.00249 0.00400 0.00333
F6 -0.00224 0.00226 -0.00382
F7 -0.00368 0.00110 -0.00354
F8 -0.00076 -0.00968 0.00008
F9 -0.00009 0.00004 -0.00211
F10 0.03660 0.03295 -0.06486
F11 -0.00257 0.00137 -0.00152
F12 -0.00241 0.00147 0.00001
F13 -0.00029 0.00059 -0.00328
F14 0.00338 -0.16638 0.24201
F15 -0.03660 0.03962 -0.03432
F16 0.00108 0.00051 -0.00287
Sn1 0.00041 0.00215 0.00790
Sn2 0.00136 -0.00116 0.00784
Sn3 -0.00125 -0.00360 -0.00822
Sn4 0.00211 -0.00884 0.01592

F15 moved by 0.01500 0.00001 0.00003
B1 -0.00013 -0.00052 -0.00477
B2 -0.00468 0.00230 -0.01501
B3 0.13892 -0.01060 0.04378
B4 -0.00261 0.00288 0.00126
O1 0.00055 0.00000 0.00051
O2 0.04537 0.03600 0.04028
F1 -0.00212 -0.00015 0.00618
F2 -0.00061 0.00027 0.00217
F3 -0.00054 0.00202 0.00449
F4 0.00136 0.00253 0.00262
F5 0.00273 0.00351 0.00307
F6 -0.00089 -0.00100 0.00237
F7 0.00041 -0.00092 0.00350
F8 0.00500 -0.00468 -0.00040
F9 0.00007 0.00138 -0.00096
F10 0.11374 -0.01787 -0.02515
F11 -0.00215 0.00144 -0.00944
F12 0.00423 -0.00934 -0.00181
F13 0.00091 0.00115 0.00014
F14 0.02093 -0.02968 0.03440
F15 -0.32155 0.02504 -0.07992
F16 0.00297 -0.00734 0.00083
Sn1 0.00096 -0.00261 -0.00707
Sn2 -0.00251 0.00259 -0.00935
Sn3 0.00059 -0.00602 0.01050
Sn4 -0.00094 0.00961 -0.00226

F15 moved by -0.01500 -0.00001 -0.00003
B1 0.00022 -0.00289 0.00364
B2 0.00651 -0.00100 0.01406
B3 -0.16363 0.01289 -0.05304
B4 0.00215 -0.00077 0.00209
O1 -0.00083 0.00072 -0.00260
O2 -0.04708 -0.03156 -0.04313
F1 -0.00001 0.00040 -0.00297
F2 0.00127 0.00104 -0.00215
F3 -0.00025 -0.00173 -0.00209
F4 0.00245 -0.00090 -0.00153
F5 -0.00321 -0.00339 -0.00256
F6 -0.00232 0.00221 -0.00265
F7 -0.00188 0.00037 -0.00071
F8 -0.00177 -0.00005 0.00008
F9 -0.00113 0.00002 0.00136
F10 -0.11153 0.01847 0.02149
F11 -0.00500 -0.00505 0.00477
F12 -0.00505 0.01014 0.00104
F13 0.00018 0.00068 -0.00013
F14 -0.02204 0.02970 -0.03321
F15 0.34244 -0.02845 0.09078
F16 0.00107 0.00345 -0.00170
Sn1 -0.00030 0.00057 0.00339
Sn2 -0.00018 0.00209 0.00370
Sn3 0.00188 0.00197 -0.00759
Sn4 0.00804 -0.00893 0.00963

F15 moved by 0.00503 0.01413 -0.00002
B1 0.00013 -0.00238 -0.00014
B2 -0.00159 0.00284 -0.01208
B3 0.04618 0.05206 0.01121
B4 0.00149 0.00098 -0.00038
O1 -0.00016 0.00032 -0.00047
O2 0.04524 0.02168 0.03806
F1 -0.00145 0.00011 0.00366
F2 0.00057 0.00095 -0.00022
F3 -0.00037 -0.00029 0.00053
F4 0.00197 0.00030 0.00027
F5 0.00185 0.00362 0.00240
F6 -0.00171 0.00097 -0.00066
F7 -0.00104 -0.00001 0.00097
F8 0.00364 -0.00566 0.00069
F9 -0.00104 0.00298 0.00346
F10 0.01681 -0.01475 -0.00193
F11 0.00201 0.00804 -0.00780
F12 -0.00478 0.00839 -0.00251
F13 0.00024 0.00036 0.00024
F14 -0.02673 0.00867 -0.02256
F15 -0.08770 -0.08225 -0.00650
F16 0.00159 -0.00145 -0.00037
Sn1 0.00028 -0.00010 -0.00169
Sn2 -0.00087 0.00160 -0.00068
Sn3 0.00182 -0.01655 -0.00010
Sn4 0.00363 0.00956 -0.00344

F15 moved by -0.00503 -0.01413 0.00002
B1 -0.00004 -0.00104 -0.00102
B2 0.00336 -0.00150 0.01109
B3 -0.04881 -0.05215 -0.01054
B4 -0.00189 0.00115 0.00367
O1 -0.00012 0.00039 -0.00158
O2 -0.04728 -0.01648 -0.04085
F1 -0.00067 0.00013 -0.00043
F2 0.00008 0.00036 0.00025
F3 -0.00041 0.00059 0.00189
F4 0.00184 0.00132 0.00082
F5 -0.00231 -0.00347 -0.00189
F6 -0.00150 0.00024 0.00039
F7 -0.00042 -0.00054 0.00183
F8 -0.00043 0.00094 -0.00099
F9 -0.00003 -0.00151 -0.00293
F10 -0.01160 0.01400 -0.00301
F11 -0.00941 -0.01189 0.00349
F12 0.00422 -0.00770 0.00181
F13 0.00084 0.00145 -0.00023
F14 0.02546 -0.00937 0.02422
F15 0.08430 0.08261 0.00761
F16 0.00244 -0.00242 -0.00050
Sn1 0.00038 -0.00192 -0.00200
Sn2 -0.00185 0.00310 -0.00500
Sn3 0.00072 0.01250 0.00311
Sn4 0.00315 -0.00880 0.01077

F15 moved by 0.00146 0.00019 0.01493
B1 -0.00022 0.00014 -0.00920
B2 0.00153 -0.00275 -0.01718
B3 0.02606 -0.00529 0.07919
B4 -0.00447 0.00346 -0.00169
O1 0.00143 -0.00026 0.00299
O2 0.04698 0.03444 0.02308
F1 -0.00367 0.00029 0.00816
F2 -0.00166 0.00002 0.00446
F3 -0.00071 0.00333 0.00694
F4 0.00091 0.00371 0.00479
F5 0.00181 0.00467 0.00336
F6 -0.00036 -0.00229 0.00486
F7 0.00153 -0.00143 0.00553
F8 -0.00007 -0.00375 0.00726
F9 0.00064 0.00303 0.00043
F10 -0.00310 0.00472 -0.01983
F11 -0.00671 -0.01273 -0.00761
F12 0.00266 -0.00565 -0.00829
F13 0.00200 0.00108 0.00117
F14 0.04289 -0.03980 0.03457
F15 -0.11527 0.02402 -0.14686
F16 0.00351 -0.01064 0.00203
Sn1 0.00117 -0.00326 -0.01239
Sn2 -0.00224 0.00434 -0.01527
Sn3 0.00134 -0.00395 0.02097
Sn4 0.00402 0.00454 0.02852

F15 moved by -0.00146 -0.00019 -0.01493
B1 0.00031 -0.00351 0.00794
B2 0.00020 0.00405 0.01596
B3 -0.03435 0.00514 -0.08012
B4 0.00396 -0.00127 0.00505
O1 -0.00169 0.00096 -0.00504
O2 -0.04875 -0.02967 -0.02471
F1 0.00153 -0.00005 -0.00482
F2 0.00229 0.00128 -0.00437
F3 -0.00008 -0.00299 -0.00446
F4 0.00288 -0.00204 -0.00365
F5 -0.00224 -0.00450 -0.00281
F6 -0.00282 0.00344 -0.00505
F7 -0.00297 0.00087 -0.00269
F8 0.00343 -0.00103 -0.00763
F9 -0.00166 -0.00152 0.00003
F10 0.00835 -0.00550 0.01452
F11 -0.00048 0.00893 0.00282
F12 -0.00343 0.00650 0.00734
F13 -0.00089 0.00073 -0.00117
F14 -0.04515 0.04039 -0.03326
F15 0.11766 -0.02374 0.14823
F16 0.00054 0.00656 -0.00286
Sn1 -0.00049 0.00118 0.00856
Sn2 -0.00045 0.00035 0.00946
Sn3 0.00112 -0.00002 -0.01780
Sn4 0.00322 -0.00458 -0.01950

F16 moved by 0.01500 0.00001 0.00003
B1 -0.00672 -0.01155 -0.00264
B2 0.00090 0.00071 -0.00252
B3 -0.00127 -0.00044 -0.00148
B4 0.14506 -0.09593 0.02539
O1 0.03320 -0.02684 0.03719
O2 -0.00026 0.00311 0.00049
F1 -0.00155 -0.00001 0.00287
F2 0.00025 0.00171 0.00120
F3 -0.00054 0.00009 0.00250
F4 0.00152 0.00115 0.00132
F5 -0.00016 0.00005 0.00088
F6 0.00462 0.00353 0.00087
F7 0.00305 0.00073 -0.00089
F8 0.00172 -0.00260 0.00037
F9 0.05463 -0.04142 -0.03084
F10 0.00086 -0.00103 -0.00095
F11 -0.00028 -0.00416 0.00156
F12 -0.00203 0.00098 0.00026
F13 -0.01142 -0.00521 -0.00018
F14 -0.00048 -0.00055 0.00179
F15 -0.00071 -0.00050 0.00169
F16 -0.22733 0.15572 -0.02482
Sn1 0.00066 0.00605 -0.00485
Sn2 -0.00072 0.00175 -0.00452
Sn3 -0.00004 -0.00543 0.00048
Sn4 0.00705 0.02008 -0.00521

F16 moved by -0.01500 -0.00001 -0.00003
B1 0.00693 0.00815 0.00147
B2 0.00088 0.00063 0.00153
B3 -0.00140 -0.00050 0.00217
B4 -0.13804 0.08674 -0.01965
O1 -0.03316 0.02684 -0.03838
O2 -0.00076 0.00205 -0.00236
F1 -0.00058 0.00025 0.00037
F2 0.00039 -0.00040 -0.00116
F3 -0.00025 0.00020 -0.00008
F4 0.00228 0.00048 -0.00022
F5 -0.00029 0.00010 -0.00035
F6 -0.00783 -0.00220 -0.00097
F7 -0.00451 -0.00128 0.00374
F8 0.00152 -0.00213 -0.00065
F9 -0.05453 0.04136 0.03024
F10 0.00324 0.00038 -0.00383
F11 -0.00700 0.00068 -0.00641
F12 0.00126 -0.00011 -0.00098
F13 0.01221 0.00771 0.00005
F14 -0.00073 0.00013 -0.00008
F15 -0.00261 0.00106 -0.00113
F16 0.22302 -0.14700 0.02161
Sn1 0.00002 -0.00803 0.00118
Sn2 -0.00199 0.00294 -0.00117
Sn3 0.00258 0.00143 0.00256
Sn4 -0.00065 -0.01949 0.01249

F16 moved by 0.00503 0.01413 -0.00002
B1 0.00036 0.01070 -0.00121
B2 0.00098 0.00078 0.00299
B3 0.00226 -0.00074 0.00384
B4 -0.01609 0.10139 -0.01240
O1 -0.01573 -0.00597 -0.01331
O2 -0.00153 0.00140 -0.00324
F1 -0.00044 0.00015 -0.00010
F2 0.00067 -0.00061 -0.00124
F3 -0.00020 -0.00014 -0.00002
F4 0.00167 0.00032 -0.00155
F5 -0.00038 -0.00011 -0.00074
F6 0.00382 0.00177 0.00607
F7 -0.00182 -0.00269 -0.00029
F8 0.00149 -0.00183 -0.00117
F9 -0.02281 0.00226 0.01229
F10 0.00455 0.00171 -0.00480
F11 -0.00531 -0.00320 -0.00360
F12 0.00048 -0.00015 -0.00377
F13 -0.02053 0.08320 -0.01113
F14 -0.00125 0.00101 -0.00114
F15 -0.00649 0.00233 -0.00705
F16 0.06628 -0.18853 0.02768
Sn1 0.00256 -0.00675 0.00346
Sn2 -0.00131 0.00276 0.00121
Sn3 0.00074 0.00163 0.00158
Sn4 0.00802 -0.00070 0.00761

F16 moved by -0.00503 -0.01413 0.00002
B1 -0.00022 -0.01377 0.00013
B2 0.00081 0.00057 -0.00389
B3 -0.00485 -0.00019 -0.00301
B4 0.02123 -0.10385 0.01675
O1 0.01486 0.00729 0.01066
O2 0.00048 0.00370 0.00130
F1 -0.00167 0.00009 0.00330
F2 -0.00001 0.00189 0.00123
F3 -0.00059 0.00047 0.00241
F4 0.00214 0.00132 0.00263
F5 -0.00007 0.00025 0.00124
F6 -0.00680 -0.00057 -0.00612
F7 0.00036 0.00209 0.00301
F8 0.00174 -0.00289 0.00086
F9 0.02112 -0.00013 -0.01150
F10 -0.00039 -0.00231 -0.00007
F11 -0.00187 -0.00050 -0.00114
F12 -0.00123 0.00096 0.00293
F13 0.02248 -0.08404 0.01163
F14 0.00003 -0.00139 0.00278
F15 0.00301 -0.00171 0.00736
F16 -0.06769 0.18986 -0.02961
Sn1 -0.00193 0.00451 -0.00714
Sn2 -0.00139 0.00190 -0.00678
Sn3 0.00177 -0.00552 0.00138
Sn4 -0.00130 0.00195 -0.00036

F16 moved by 0.00146 0.00019 0.01493
B1 -0.00149 -0.01261 -0.00447
B2 0.00068 0.00101 -0.00723
B3 -0.00167 -0.00040 -0.00423
B4 0.02365 -0.01951 0.07544
O1 0.04471 -0.03133 0.02704
O2 0.00049 0.00215 0.00301
F1 -0.00223 0.00006 0.00497
F2 -0.00129 0.00137 0.00301
F3 -0.00084 0.00009 0.00348
F4 0.00167 0.00153 0.00280
F5 0.00016 -0.00007 0.00255
F6 0.00175 0.00494 -0.00066
F7 -0.00148 0.00126 0.00911
F8 0.00201 -0.00354 0.00165
F9 -0.02588 0.01777 -0.00394
F10 0.00098 -0.00010 -0.00032
F11 -0.00171 -0.00371 -0.00068
F12 -0.00323 -0.00480 0.00973
F13 0.00140 -0.01278 -0.01305
F14 -0.00022 -0.00116 0.00330
F15 -0.00040 -0.00013 0.00262
F16 -0.04123 0.04776 -0.09998
Sn1 0.00139 0.00623 -0.00592
Sn2 -0.00152 0.00326 -0.01116
Sn3 0.00202 -0.00195 -0.00491
Sn4 0.00230 0.00463 0.00784

F16 moved by -0.00146 -0.00019 -0.01493
B1 0.00165 0.00924 0.00341
B2 0.00111 0.00032 0.00627
B3 -0.00099 -0.00054 0.00493
B4 -0.02430 0.02161 -0.07267
O1 -0.04390 0.03136 -0.02873
O2 -0.00151 0.00301 -0.00490
F1 0.00011 0.00018 -0.00174
F2 0.00194 -0.00007 -0.00300
F3 0.00005 0.00020 -0.00108
F4 0.00213 0.00009 -0.00171
F5 -0.00060 0.00022 -0.00204
F6 -0.00488 -0.00370 0.00040
F7 -0.00013 -0.00179 -0.00613
F8 0.00123 -0.00119 -0.00194
F9 0.02468 -0.01620 0.00477
F10 0.00312 -0.00055 -0.00446
F11 -0.00552 0.00017 -0.00406
F12 0.00260 0.00590 -0.01103
F13 -0.00041 0.01522 0.01281
F14 -0.00099 0.00074 -0.00161
F15 -0.00296 0.00072 -0.00210
F16 0.04464 -0.05192 0.09937
Sn1 -0.00068 -0.00827 0.00229
Sn2 -0.00120 0.00144 0.00550
Sn3 0.00047 -0.00198 0.00789
Sn4 0.00435 -0.00423 -0.00047

Sn1 moved by 0.01500 0.00001 0.00003
B1 0.00230 0.00264 -0.00744
B2 0.00390 0.00091 -0.00407
B3 -0.00198 -0.00090 0.00034
B4 -0.00637 -0.01312 0.00599
O1 0.01242 -0.00347 0.00588
O2 -0.00047 0.00291 0.00001
F1 0.00050 -0.00033 0.00120
F2 -0.00111 0.00180 0.00161
F3 0.00843 -0.00146 0.00103
F4 0.01603 -0.00436 -0.00340
F5 -0.00043 -0.00008 0.00034
F6 -0.00099 0.00017 0.00195
F7 -0.00091 0.00040 0.00172
F8 0.00021 -0.00233 0.00055
F9 0.00106 0.00128 -0.00095
F10 0.00180 -0.00054 -0.00245
F11 -0.00307 -0.00133 -0.00209
F12 -0.00065 0.00144 0.00045
F13 0.00264 0.00439 -0.00317
F14 -0.00035 -0.00023 0.00072
F15 -0.00107 0.00002 0.00099
F16 0.00230 0.00034 0.00052
Sn1 -0.03970 0.02380 0.01034
Sn2 0.00209 -0.00967 -0.01280
Sn3 0.00148 -0.00225 0.00124
Sn4 0.00196 -0.00006 0.00146

Sn1 moved by -0.01500 -0.00001 -0.00003
B1 -0.00231 -0.00658 0.00610
B2 -0.00190 0.00034 0.00307
B3 -0.00066 -0.00004 0.00040
B4 0.00631 0.01542 -0.00240
O1 -0.01272 0.00430 -0.00793
O2 -0.00058 0.00224 -0.00188
F1 -0.00276 0.00054 0.00221
F2 0.00174 -0.00037 -0.00150
F3 -0.00955 0.00162 0.00115
F4 -0.01730 0.00711 0.00542
F5 -0.00007 0.00021 0.00018
F6 -0.00234 0.00115 -0.00228
F7 -0.00047 -0.00104 0.00112
F8 0.00298 -0.00235 -0.00092
F9 -0.00213 0.00010 0.00130
F10 0.00231 -0.00010 -0.00236
F11 -0.00407 -0.00231 -0.00261
F12 -0.00008 -0.00058 -0.00128
F13 -0.00184 -0.00261 0.00312
F14 -0.00087 -0.00018 0.00097
F15 -0.00230 0.00056 -0.00052
F16 0.00167 -0.00423 -0.00143
Sn1 0.04580 -0.02729 -0.01546
Sn2 -0.00459 0.01504 0.00777
Sn3 0.00101 -0.00172 0.00180
Sn4 0.00472 0.00072 0.00594

Sn1 moved by 0.00503 0.01413 -0.00002
B1 0.01079 0.07158 0.00659
B2 0.01474 -0.00180 -0.01686
B3 -0.00126 -0.00497 0.00186
B4 -0.02318 -0.00457 -0.03747
O1 0.00043 0.03229 -0.00328
O2 -0.00050 0.00324 0.00411
F1 -0.00872 -0.00030 0.01515
F2 0.00152 -0.01467 -0.00385
F3 0.00891 0.03830 0.03852
F4 0.00044 0.02368 0.00740
F5 -0.00358 -0.00450 0.00199
F6 -0.00390 -0.01998 0.00269
F7 -0.00515 -0.01331 -0.00042
F8 -0.00152 0.00225 0.00062
F9 -0.00126 0.00232 0.01062
F10 0.00292 0.00117 -0.00307
F11 -0.00388 -0.00402 -0.00356
F12 0.00007 -0.00256 -0.00190
F13 0.00362 0.01342 0.00141
F14 -0.00057 0.00181 -0.00216
F15 -0.00296 0.00163 -0.00144
F16 0.00874 -0.00916 0.00625
Sn1 0.01036 -0.13861 -0.04418
Sn2 -0.01076 0.02187 0.01059
Sn3 0.00098 0.00242 0.00046
Sn4 0.00375 0.00244 0.00992

Sn1 moved by -0.00503 -0.01413 0.00002
B1 -0.01117 -0.07487 -0.00821
B2 -0.01306 0.00321 0.01596
B3 -0.00139 0.00405 -0.00114
B4 0.02256 0.00631 0.04057
O1 -0.00101 -0.02779 -0.00014
O2 -0.00052 0.00189 -0.00602
F1 0.00664 0.00046 -0.01197
F2 -0.00078 0.01602 0.00380
F3 -0.00980 -0.03623 -0.03336
F4 0.00378 -0.02196 -0.00615
F5 0.00313 0.00465 -0.00148
F6 0.00080 0.02126 -0.00287
F7 0.00369 0.01278 0.00317
F8 0.00479 -0.00699 -0.00088
F9 0.00023 -0.00087 -0.01013
F10 0.00118 -0.00182 -0.00172
F11 -0.00328 0.00038 -0.00111
F12 -0.00082 0.00343 0.00108
F13 -0.00250 -0.01143 -0.00147
F14 -0.00064 -0.00222 0.00386
F15 -0.00040 -0.00105 0.00195
F16 -0.00472 0.00529 -0.00705
Sn1 -0.00936 0.13123 0.03938
Sn2 0.00818 -0.01770 -0.01603
Sn3 0.00152 -0.00641 0.00251
Sn4 0.00296 -0.00166 -0.00257

Sn1 moved by 0.00146 0.00019 0.01493
B1 -0.00866 -0.01428 -0.05158
B2 -0.00653 -0.00389 0.03250
B3 0.00021 0.00069 0.02156
B4 -0.00050 -0.02845 0.02614
O1 0.00812 0.00067 0.02870
O2 -0.00503 0.00361 -0.01819
F1 0.00406 0.00153 -0.00235
F2 -0.00545 -0.00064 0.02243
F3 0.00988 0.04234 0.06928
F4 -0.00787 0.01354 0.02764
F5 0.00115 0.00333 -0.00732
F6 -0.00044 -0.00073 0.00967
F7 0.00812 -0.00387 0.01876
F8 0.00055 -0.00196 -0.00623
F9 0.00477 0.00419 -0.01161
F10 0.00575 -0.00055 -0.01268
F11 -0.00578 -0.00797 -0.01280
F12 0.00221 -0.00570 -0.01047
F13 0.00336 0.00720 -0.00568
F14 -0.00119 0.00271 -0.00888
F15 -0.00683 0.00228 -0.00970
F16 -0.00088 0.00482 -0.00420
Sn1 0.00966 -0.05205 -0.14501
Sn2 -0.01308 0.02956 -0.00541
Sn3 0.00093 -0.00282 0.02472
Sn4 0.00350 0.00640 0.03070

Sn1 moved by -0.00146 -0.00019 -0.01493
B1 0.00876 0.01073 0.05051
B2 0.00816 0.00514 -0.03329
B3 -0.00285 -0.00161 -0.02084
B4 0.00017 0.03132 -0.02263
O1 -0.00859 0.00077 -0.03131
O2 0.00401 0.00155 0.01629
F1 -0.00631 -0.00143 0.00610
F2 0.00609 0.00186 -0.02234
F3 -0.01043 -0.03795 -0.06250
F4 0.01195 -0.01174 -0.02666
F5 -0.00155 -0.00312 0.00786
F6 -0.00277 0.00201 -0.01005
F7 -0.00957 0.00332 -0.01592
F8 0.00269 -0.00282 0.00596
F9 -0.00582 -0.00285 0.01197
F10 -0.00164 -0.00008 0.00791
F11 -0.00135 0.00437 0.00815
F12 -0.00297 0.00658 0.00966
F13 -0.00245 -0.00548 0.00550
F14 -0.00001 -0.00315 0.01057
F15 0.00346 -0.00170 0.01018
F16 0.00487 -0.00873 0.00324
Sn1 -0.00895 0.04479 0.13751
Sn2 0.01027 -0.02474 -0.00066
Sn3 0.00159 -0.00121 -0.02177
Sn4 0.00326 -0.00588 -0.02348

Sn2 moved by 0.01500 0.00001 0.00003
B1 0.03857 -0.00725 -0.01014
B2 0.00091 0.00672 -0.00518
B3 -0.00190 -0.00730 0.00430
B4 -0.00210 0.00129 0.00024
O1 -0.00344 0.00098 0.00212
O2 0.00017 0.00313 0.00011
F1 -0.00160 0.00304 0.00277
F2 -0.00471 0.00470 0.00612
F3 0.00769 -0.00533 0.00200
F4 0.01168 -0.00108 -0.00095
F5 -0.00210 -0.00428 0.00123
F6 -0.00653 0.00190 0.00132
F7 -0.01554 0.00304 -0.00436
F8 0.00764 -0.00713 0.00100
F9 -0.00070 0.00057 0.00136
F10 0.00285 0.00026 -0.00357
F11 -0.00336 -0.00089 -0.00146
F12 -0.00083 0.00101 -0.00015
F13 0.00110 0.00055 0.00022
F14 0.00009 0.00263 -0.00196
F15 -0.00286 0.00124 -0.00056
F16 0.00266 -0.00212 -0.00066
Sn1 0.00355 -0.01253 -0.01410
Sn2 -0.03683 0.02057 0.01746
Sn3 0.00250 -0.00327 -0.00059
Sn4 0.00309 -0.00047 0.00343

Sn2 moved by -0.01500 -0.00001 -0.00003
B1 -0.03838 0.00407 0.00876
B2 0.00078 -0.00493 0.00416
B3 -0.00077 0.00626 -0.00354
B4 0.00161 0.00080 0.00304
O1 0.00321 -0.00027 -0.00409
O2 -0.00119 0.00201 -0.00198
F1 -0.00053 -0.00272 0.00044
F2 0.00578 -0.00320 -0.00643
F3 -0.00440 0.00462 0.00006
F4 -0.00759 0.00274 0.00211
F5 0.00172 0.00428 -0.00071
F6 0.00331 -0.00068 -0.00162
F7 0.01379 -0.00355 0.00700
F8 -0.00434 0.00208 -0.00117
F9 -0.00036 0.00084 -0.00089
F10 0.00126 -0.00089 -0.00123
F11 -0.00377 -0.00270 -0.00318
F12 0.00005 -0.00007 -0.00062
F13 0.00002 0.00127 -0.00020
F14 -0.00118 -0.00304 0.00365
F15 -0.00051 -0.00066 0.00108
F16 0.00140 -0.00178 -0.00019
Sn1 -0.00313 0.00991 0.00973
Sn2 0.02954 -0.01472 -0.02157
Sn3 0.00009 -0.00077 0.00354
Sn4 0.00360 0.00109 0.00383

Sn2 moved by 0.00503 0.01413 -0.00002
B1 0.01222 -0.01571 -0.04028
B2 -0.02136 0.05861 0.00045
B3 -0.00127 0.00342 -0.00490
B4 -0.00283 -0.00346 0.00019
O1 0.00331 0.01369 0.00524
O2 0.00169 -0.00702 -0.00013
F1 0.00636 -0.01154 -0.00351
F2 -0.00793 0.01060 0.01499
F3 -0.00964 0.01774 0.00276
F4 0.01275 0.03218 0.02310
F5 -0.00533 -0.01678 -0.00313
F6 -0.00393 -0.00638 0.01023
F7 0.00017 0.00561 0.00495
F8 0.01839 -0.01561 0.00403
F9 -0.00002 0.00142 0.00030
F10 0.00144 -0.00059 -0.00129
F11 -0.00390 -0.00340 -0.00281
F12 0.00019 -0.00118 -0.00179
F13 0.00216 0.00345 -0.00199
F14 -0.00073 0.00173 0.00330
F15 -0.00183 -0.00026 0.00186
F16 0.00168 -0.00138 0.00040
Sn1 -0.01025 0.01932 0.02064
Sn2 0.00412 -0.08670 -0.04183
Sn3 0.00127 -0.00143 0.00627
Sn4 0.00331 0.00363 0.00292

Sn2 moved by -0.00503 -0.01413 0.00002
B1 -0.01158 0.01212 0.03893
B2 0.02343 -0.05760 -0.00096
B3 -0.00135 -0.00405 0.00564
B4 0.00238 0.00558 0.00318
O1 -0.00362 -0.01298 -0.00732
O2 -0.00285 0.01217 -0.00202
F1 -0.00852 0.01194 0.00669
F2 0.00891 -0.00858 -0.01530
F3 0.00878 -0.01757 -0.00057
F4 -0.00899 -0.03289 -0.02469
F5 0.00485 0.01708 0.00358
F6 0.00064 0.00760 -0.01050
F7 -0.00190 -0.00609 -0.00230
F8 -0.01545 0.00990 -0.00406
F9 -0.00102 -0.00001 0.00012
F10 0.00266 -0.00010 -0.00351
F11 -0.00324 -0.00020 -0.00187
F12 -0.00095 0.00210 0.00098
F13 -0.00106 -0.00165 0.00199
F14 -0.00046 -0.00230 -0.00149
F15 -0.00152 0.00079 -0.00138
F16 0.00237 -0.00251 -0.00128
Sn1 0.01087 -0.02104 -0.02445
Sn2 -0.00704 0.09404 0.03937
Sn3 0.00129 -0.00277 -0.00324
Sn4 0.00339 -0.00300 0.00445

Sn2 moved by 0.00146 0.00019 0.01493
B1 0.01689 -0.00880 0.02699
B2 0.02148 -0.00279 -0.01458
B3 -0.00033 -0.01442 0.02502
B4 0.00058 0.00202 0.03232
O1 -0.00449 -0.00590 -0.01926
O2 -0.00318 0.00506 -0.00486
F1 -0.00813 -0.00383 0.02003
F2 -0.00934 -0.00409 0.01436
F3 -0.01090 0.01385 0.03371
F4 0.00983 0.03479 0.05163
F5 -0.00608 -0.00365 0.00274
F6 -0.00489 0.00765 -0.01172
F7 -0.00690 -0.00269 0.01571
F8 -0.00432 0.00449 0.00489
F9 0.00474 0.00130 -0.01504
F10 0.00643 0.00176 -0.01339
F11 -0.00550 -0.00826 -0.01388
F12 0.00238 -0.00726 -0.01158
F13 0.00042 -0.00057 -0.00835
F14 -0.00082 0.00887 -0.01009
F15 -0.00827 0.00497 -0.01162
F16 0.00042 0.00285 -0.00868
Sn1 -0.00969 0.01585 -0.00404
Sn2 0.01560 -0.04612 -0.13984
Sn3 -0.00124 0.00521 0.02836
Sn4 0.00533 -0.00030 0.03114

Sn2 moved by -0.00146 -0.00019 -0.01493
B1 -0.01710 0.00566 -0.02806
B2 -0.01973 0.00422 0.01321
B3 -0.00233 0.01320 -0.02418
B4 -0.00102 0.00006 -0.02898
O1 0.00416 0.00667 0.01715
O2 0.00223 0.00011 0.00314
F1 0.00595 0.00407 -0.01670
F2 0.01061 0.00584 -0.01495
F3 0.01004 -0.01370 -0.03130
F4 -0.00622 -0.03643 -0.05328
F5 0.00563 0.00375 -0.00208
F6 0.00171 -0.00647 0.01137
F7 0.00491 0.00269 -0.01429
F8 0.00757 -0.00937 -0.00503
F9 -0.00577 0.00012 0.01543
F10 -0.00231 -0.00236 0.00856
F11 -0.00165 0.00462 0.00919
F12 -0.00313 0.00810 0.01073
F13 0.00065 0.00242 0.00833
F14 -0.00035 -0.00918 0.01178
F15 0.00488 -0.00434 0.01207
F16 0.00361 -0.00673 0.00781
Sn1 0.01044 -0.01800 0.00077
Sn2 -0.01785 0.05314 0.13827
Sn3 0.00368 -0.00906 -0.02528
Sn4 0.00139 0.00096 -0.02370

Sn3 moved by 0.01500 0.00001 0.00003
B1 -0.00052 -0.00238 -0.00049
B2 -0.00593 -0.01360 0.00352
B3 0.00160 0.00441 -0.00697
B4 0.00245 0.00146 -0.00195
O1 -0.00009 0.00074 -0.00015
O2 0.01218 -0.00180 0.00600
F1 0.00052 0.00063 0.00060
F2 -0.00009 0.00032 0.00011
F3 -0.00086 0.00069 0.00143
F4 0.00172 0.00189 0.00144
F5 0.00152 0.00363 -0.00303
F6 -0.00137 0.00073 -0.00052
F7 -0.00023 -0.00044 0.00196
F8 0.00206 -0.00002 0.00088
F9 0.00125 0.00045 -0.00041
F10 -0.00003 0.00065 -0.00021
F11 0.00003 -0.00170 -0.00020
F12 0.03094 -0.00814 -0.00858
F13 -0.00004 0.00065 0.00007
F14 0.00031 -0.00080 0.00329
F15 -0.00227 0.00105 0.00048
F16 0.00068 -0.00199 0.00042
Sn1 0.00056 -0.00138 -0.00212
Sn2 -0.00018 0.00191 -0.00534
Sn3 -0.06047 0.02135 0.01325
Sn4 0.01626 -0.00832 -0.00352

Sn3 moved by -0.01500 -0.00001 -0.00003
B1 0.00061 -0.00102 -0.00065
B2 0.00810 0.01513 -0.00424
B3 -0.00436 -0.00588 0.00750
B4 -0.00269 0.00057 0.00526
O1 -0.00021 -0.00002 -0.00191
O2 -0.01323 0.00705 -0.00786
F1 -0.00267 -0.00042 0.00258
F2 0.00075 0.00099 -0.00009
F3 0.00009 -0.00042 0.00096
F4 0.00209 -0.00029 -0.00037
F5 -0.00226 -0.00352 0.00351
F6 -0.00184 0.00047 0.00026
F7 -0.00123 -0.00010 0.00082
F8 0.00111 -0.00471 -0.00122
F9 -0.00243 0.00093 0.00099
F10 0.00412 -0.00116 -0.00451
F11 -0.00724 -0.00195 -0.00455
F12 -0.03788 0.01063 0.00928
F13 0.00111 0.00115 -0.00006
F14 -0.00164 0.00049 -0.00168
F15 -0.00101 -0.00055 0.00007
F16 0.00332 -0.00185 -0.00136
Sn1 0.00009 -0.00063 -0.00153
Sn2 -0.00259 0.00278 -0.00030
Sn3 0.06975 -0.02732 -0.01236
Sn4 -0.00985 0.00960 0.01145

Sn3 moved by 0.00503 0.01413 -0.00002
B1 -0.00008 -0.00601 0.00115
B2 -0.02219 -0.00387 -0.04034
B3 0.00922 0.07402 0.00765
B4 0.01343 -0.00097 -0.01442
O1 -0.00012 0.00098 0.00383
O2 -0.00011 0.03443 -0.00270
F1 -0.00196 0.00166 0.01208
F2 0.00156 0.00232 -0.00110
F3 0.00065 -0.00219 -0.00027
F4 0.00199 -0.00199 -0.00078
F5 0.00335 0.01263 0.00189
F6 -0.00150 0.00255 -0.00306
F7 -0.00186 0.00092 -0.00003
F8 0.00823 -0.00976 0.00657
F9 -0.00805 0.00028 0.01359
F10 0.00359 -0.01588 -0.00679
F11 -0.00478 0.03423 0.03318
F12 -0.00227 0.02158 0.00671
F13 -0.00237 -0.00355 0.00172
F14 -0.00332 -0.02102 0.00382
F15 -0.00567 -0.01260 -0.00110
F16 -0.00164 0.00276 0.00016
Sn1 0.00016 0.00336 -0.00279
Sn2 -0.00215 0.00336 0.00314
Sn3 0.00243 -0.13585 -0.03905
Sn4 0.01349 0.01856 0.01692

Sn3 moved by -0.00503 -0.01413 0.00002
B1 0.00018 0.00262 -0.00230
B2 0.02378 0.00483 0.03910
B3 -0.01231 -0.07485 -0.00736
B4 -0.01395 0.00313 0.01782
O1 -0.00015 -0.00028 -0.00593
O2 -0.00123 -0.02541 -0.00051
F1 -0.00015 -0.00137 -0.00876
F2 -0.00091 -0.00101 0.00113
F3 -0.00142 0.00247 0.00270
F4 0.00182 0.00359 0.00186
F5 -0.00378 -0.01230 -0.00145
F6 -0.00171 -0.00135 0.00280
F7 0.00040 -0.00147 0.00283
F8 -0.00501 0.00506 -0.00679
F9 0.00703 0.00105 -0.01321
F10 0.00058 0.01525 0.00194
F11 -0.00210 -0.03608 -0.03511
F12 0.00200 -0.02062 -0.00741
F13 0.00346 0.00537 -0.00172
F14 0.00222 0.02068 -0.00205
F15 0.00229 0.01323 0.00149
F16 0.00571 -0.00665 -0.00101
Sn1 0.00050 -0.00540 -0.00092
Sn2 -0.00058 0.00147 -0.00879
Sn3 0.00002 0.12644 0.04093
Sn4 -0.00667 -0.01841 -0.00932

Sn3 moved by 0.00146 0.00019 0.01493
B1 0.00099 -0.00021 0.02103
B2 -0.00045 -0.02914 0.02310
B3 -0.01096 -0.01144 -0.05118
B4 -0.00761 -0.00351 0.03529
O1 -0.00472 0.00132 -0.01864
O2 0.00802 0.00281 0.02895
F1 0.00431 0.00356 -0.00995
F2 0.00503 0.00093 -0.01130
F3 0.00132 -0.00627 -0.00937
F4 0.00338 -0.00533 -0.00934
F5 0.00103 0.00671 -0.00552
F6 -0.00204 0.00349 -0.00983
F7 -0.00568 0.00126 -0.00784
F8 -0.00066 0.00419 -0.00381
F9 0.00502 0.00273 -0.00452
F10 -0.00261 -0.00047 0.01902
F11 -0.00536 0.03742 0.06240
F12 -0.01744 0.01444 0.02731
F13 0.00205 0.00435 -0.00785
F14 0.00024 -0.00200 0.01077
F15 0.00717 -0.00468 0.01884
F16 0.00083 -0.00145 -0.00664
Sn1 0.00002 -0.00195 0.02138
Sn2 -0.00335 0.00807 0.02392
Sn3 0.00802 -0.05105 -0.13829
Sn4 0.01344 0.02619 0.00206

Sn3 moved by -0.00146 -0.00019 -0.01493
B1 -0.00089 -0.00318 -0.02217
B2 0.00236 0.03124 -0.02387
B3 0.00828 0.01036 0.05197
B4 0.00700 0.00553 -0.03175
O1 0.00444 -0.00059 0.01653
O2 -0.00923 0.00304 -0.03134
F1 -0.00644 -0.00338 0.01313
F2 -0.00437 0.00039 0.01134
F3 -0.00210 0.00660 0.01181
F4 0.00042 0.00695 0.01043
F5 -0.00164 -0.00666 0.00586
F6 -0.00117 -0.00231 0.00956
F7 0.00421 -0.00181 0.01063
F8 0.00386 -0.00894 0.00342
F9 -0.00617 -0.00145 0.00545
F10 0.00671 -0.00025 -0.02377
F11 -0.00112 -0.03716 -0.06285
F12 0.01686 -0.01335 -0.02827
F13 -0.00093 -0.00247 0.00786
F14 -0.00147 0.00167 -0.00920
F15 -0.01052 0.00525 -0.01828
F16 0.00322 -0.00249 0.00579
Sn1 0.00065 -0.00012 -0.02511
Sn2 0.00069 -0.00350 -0.02967
Sn3 -0.00597 0.04205 0.13758
Sn4 -0.00666 -0.02543 0.00488

Sn4 moved by 0.01500 0.00001 0.00003
B1 0.00024 -0.00510 0.00197
B2 0.00030 0.00114 0.00074
B3 0.02775 -0.01019 -0.00335
B4 0.00043 -0.00341 -0.00046
O1 0.00046 0.00078 -0.00026
O2 -0.00456 0.00375 -0.00136
F1 -0.00063 0.00015 0.00081
F2 0.00090 0.00107 -0.00091
F3 -0.00021 -0.00062 0.00029
F4 0.00238 -0.00007 -0.00027
F5 -0.00049 0.00010 -0.00015
F6 -0.00301 0.00227 -0.00108
F7 -0.00172 0.00056 0.00029
F8 0.00176 -0.00219 -0.00092
F9 -0.00065 -0.00015 0.00189
F10 -0.00911 0.00198 0.00659
F11 0.00455 0.00553 -0.00185
F12 0.00399 -0.00249 -0.00354
F13 0.00048 0.00114 0.00133
F14 -0.00441 0.00033 0.00247
F15 -0.00638 0.00218 0.00096
F16 0.00594 0.00151 -0.00184
Sn1 -0.00102 -0.00012 -0.00157
Sn2 -0.00161 0.00238 -0.00080
Sn3 0.01409 0.00384 0.00992
Sn4 -0.02946 -0.00439 -0.00892

Sn4 moved by -0.01500 -0.00001 -0.00003
B1 -0.00016 0.00150 -0.00302
B2 0.00143 0.00019 -0.00179
B3 -0.02989 0.00933 0.00371
B4 -0.00097 0.00592 0.00369
O1 -0.00072 -0.00005 -0.00180
O2 0.00354 0.00141 -0.00040
F1 -0.00151 0.00009 0.00250
F2 -0.00023 0.00025 0.00091
F3 -0.00059 0.00097 0.00217
F4 0.00141 0.00174 0.00139
F5 0.00008 0.00004 0.00069
F6 -0.00016 -0.00098 0.00069
F7 0.00023 -0.00109 0.00250
F8 0.00150 -0.00256 0.00064
F9 -0.00040 0.00169 -0.00147
F10 0.01327 -0.00264 -0.01125
F11 -0.01626 -0.01048 -0.00347
F12 -0.00477 0.00341 0.00279
F13 0.00043 0.00052 -0.00131
F14 0.00313 -0.00072 -0.00076
F15 0.00263 -0.00151 -0.00077
F16 -0.00173 -0.00566 0.00104
Sn1 0.00176 -0.00198 -0.00218
Sn2 -0.00109 0.00228 -0.00493
Sn3 -0.01194 -0.00839 -0.00758
Sn4 0.04104 0.00670 0.01798

Sn4 moved by 0.00503 0.01413 -0.00002
B1 0.00085 0.00113 -0.00547
B2 -0.00099 -0.00369 -0.00084
B3 -0.00381 -0.01165 -0.03323
B4 -0.02805 0.05569 0.00523
O1 0.00296 -0.00871 0.00055
O2 0.00338 0.01533 0.00346
F1 -0.00031 0.00091 0.00084
F2 -0.00028 0.00054 0.00100
F3 0.00017 -0.00234 -0.00018
F4 0.00257 -0.00144 -0.00113
F5 0.00096 0.00282 -0.00192
F6 -0.00276 0.00281 0.00199
F7 -0.00117 -0.00043 0.00279
F8 0.00100 -0.00165 0.00046
F9 0.00739 -0.01350 -0.00546
F10 -0.00646 0.00318 0.01225
F11 0.01220 0.02092 0.00054
F12 0.00604 0.03542 0.02609
F13 -0.00157 -0.01470 -0.00357
F14 -0.00111 -0.00763 0.01014
F15 0.00538 0.00706 0.00375
F16 0.02186 -0.00934 0.00173
Sn1 -0.00050 0.00137 0.00404
Sn2 -0.00217 0.00593 -0.00274
Sn3 -0.00297 0.02169 0.02932
Sn4 -0.01259 -0.09976 -0.04968

Sn4 moved by -0.00503 -0.01413 0.00002
B1 -0.00074 -0.00427 0.00434
B2 0.00275 0.00504 -0.00012
B3 0.00171 0.01051 0.03377
B4 0.02764 -0.05391 -0.00135
O1 -0.00334 0.00944 -0.00288
O2 -0.00443 -0.01020 -0.00534
F1 -0.00182 -0.00067 0.00240
F2 0.00093 0.00074 -0.00098
F3 -0.00096 0.00267 0.00260
F4 0.00124 0.00309 0.00222
F5 -0.00140 -0.00269 0.00244
F6 -0.00042 -0.00174 -0.00217
F7 -0.00028 -0.00016 -0.00002
F8 0.00224 -0.00308 -0.00076
F9 -0.00836 0.01495 0.00575
F10 0.01046 -0.00351 -0.01691
F11 -0.02133 -0.02520 -0.00589
F12 -0.00630 -0.03650 -0.02932
F13 0.00265 0.01671 0.00352
F14 -0.00018 0.00725 -0.00844
F15 -0.00906 -0.00635 -0.00353
F16 -0.01802 0.00420 -0.00220
Sn1 0.00119 -0.00361 -0.00772
Sn2 -0.00053 -0.00126 -0.00289
Sn3 0.00528 -0.02543 -0.02655
Sn4 0.02109 0.10397 0.06000

Sn4 moved by 0.00146 0.00019 0.01493
B1 0.00050 -0.01205 0.02234
B2 0.00076 0.00168 0.02972
B3 0.02894 -0.01101 0.02558
B4 0.02212 -0.00444 -0.01111
O1 -0.00304 0.00242 -0.00520
O2 -0.00656 -0.00291 -0.01867
F1 0.00445 0.00066 -0.01347
F2 0.00556 0.00315 -0.01161
F3 0.00151 -0.00685 -0.01062
F4 0.00332 -0.00700 -0.01037
F5 -0.00117 -0.00143 -0.00812
F6 -0.00167 0.00786 -0.00962
F7 -0.00626 0.00337 -0.00894
F8 0.00057 0.00208 -0.00843
F9 -0.00785 -0.00385 0.01909
F10 -0.00796 -0.00108 0.00973
F11 0.00930 0.01348 0.03014
F12 0.00367 0.03866 0.05464
F13 -0.00434 -0.00128 0.00154
F14 -0.00565 0.00744 -0.01076
F15 -0.00835 -0.00431 0.02389
F16 -0.00616 0.00556 0.00447
Sn1 -0.00214 0.00663 0.02552
Sn2 -0.00165 0.00173 0.02486
Sn3 -0.00506 0.01534 0.00199
Sn4 -0.01284 -0.05385 -0.14661

Sn4 moved by -0.00146 -0.00019 -0.01493
B1 -0.00041 0.00844 -0.02344
B2 0.00104 -0.00037 -0.03067
B3 -0.03204 0.01034 -0.02484
B4 -0.02261 0.00659 0.01406
O1 0.00285 -0.00171 0.00331
O2 0.00552 0.00811 0.01675
F1 -0.00655 -0.00041 0.01667
F2 -0.00491 -0.00180 0.01162
F3 -0.00229 0.00712 0.01301
F4 0.00048 0.00857 0.01143
F5 0.00071 0.00161 0.00861
F6 -0.00152 -0.00659 0.00936
F7 0.00479 -0.00387 0.01171
F8 0.00265 -0.00680 0.00814
F9 0.00677 0.00528 -0.01859
F10 0.01248 0.00066 -0.01494
F11 -0.01671 -0.01737 -0.03479
F12 -0.00391 -0.04113 -0.05822
F13 0.00541 0.00307 -0.00140
F14 0.00447 -0.00787 0.01237
F15 0.00421 0.00590 -0.02568
F16 0.01024 -0.00965 -0.00516
Sn1 0.00273 -0.00849 -0.02912
Sn2 -0.00106 0.00299 -0.03043
Sn3 0.00753 -0.01945 0.00139
Sn4 0.02017 0.05679 0.15883
```

### The stretched cell

Its vectors, as rows in Å, are:

```
 4.5943  -0.0015  -0.0148
 2.2623   6.3206  -0.0007
 1.0690   0.1772  11.4549
```

It returned this stress in GPa, positive in tension:

```
 0.2386   0.0017   0.0033
 0.0017   0.2390  -0.0037
 0.0033  -0.0037   0.2505
```

So its pressure is -0.2405 GPa from the relaxed cell's -0.0022, at a volume +1.20% from it. The largest force left on an atom is 5.1 meV/Å. Its displaced cells returned these forces in eV/Å, with the shifts in Å:

```
at rest
B1 0.00030 -0.00163 -0.00064
B2 0.00083 0.00043 -0.00030
B3 -0.00119 -0.00032 0.00028
B4 -0.00025 0.00085 0.00179
O1 -0.00025 0.00032 -0.00113
O2 -0.00062 0.00251 -0.00104
F1 -0.00098 0.00010 0.00149
F2 0.00039 0.00079 0.00019
F3 -0.00025 0.00012 0.00122
F4 0.00177 0.00077 0.00056
F5 -0.00029 0.00016 0.00029
F6 -0.00154 0.00052 -0.00006
F7 -0.00090 -0.00031 0.00116
F8 0.00153 -0.00224 -0.00003
F9 -0.00041 0.00064 0.00014
F10 0.00214 -0.00016 -0.00229
F11 -0.00366 -0.00187 -0.00233
F12 -0.00035 0.00036 -0.00043
F13 0.00038 0.00097 0.00002
F14 -0.00052 -0.00032 0.00088
F15 -0.00173 0.00023 0.00010
F16 0.00201 -0.00179 -0.00035
Sn1 0.00033 -0.00104 -0.00188
Sn2 -0.00134 0.00243 -0.00280
Sn3 0.00115 -0.00194 0.00151
Sn4 0.00350 0.00041 0.00364

B1 moved by 0.01500 -0.00001 -0.00005
B1 -0.46029 -0.01780 -0.05211
B2 -0.00168 -0.00123 -0.00079
B3 -0.00137 -0.00134 0.00122
B4 0.01784 0.00958 0.02161
O1 0.07332 0.02264 0.02789
O2 -0.00033 0.00310 -0.00108
F1 -0.00082 -0.00149 0.00105
F2 0.08205 -0.02619 -0.04169
F3 0.00133 -0.00024 0.00316
F4 -0.00476 0.00686 0.00017
F5 0.00004 -0.00005 0.00215
F6 0.06173 0.00276 0.00042
F7 0.19654 -0.01023 0.04858
F8 0.00236 -0.00108 0.00011
F9 -0.00017 0.00154 -0.00698
F10 0.00228 -0.00014 -0.00267
F11 -0.00363 -0.00200 -0.00246
F12 -0.00017 0.00026 -0.00068
F13 -0.00226 0.00122 0.00073
F14 -0.00109 0.00078 -0.00053
F15 -0.00189 0.00036 -0.00011
F16 -0.00451 0.00071 -0.00142
Sn1 0.00239 0.00995 -0.01080
Sn2 0.03872 0.00306 0.00796
Sn3 0.00064 -0.00202 0.00232
Sn4 0.00379 0.00098 0.00393

B1 moved by -0.01500 0.00001 0.00005
B1 0.43954 0.01841 0.02829
B2 0.00331 0.00210 0.00021
B3 -0.00101 0.00070 -0.00068
B4 -0.01790 -0.00831 -0.01830
O1 -0.07315 -0.02224 -0.02978
O2 -0.00091 0.00192 -0.00100
F1 -0.00114 0.00167 0.00192
F2 -0.08633 0.02998 0.04979
F3 -0.00183 0.00046 -0.00077
F4 0.00827 -0.00531 0.00087
F5 -0.00060 0.00038 -0.00157
F6 -0.06464 -0.00431 0.00193
F7 -0.17289 0.00644 -0.03409
F8 0.00071 -0.00343 -0.00017
F9 -0.00068 -0.00024 0.00724
F10 0.00199 -0.00019 -0.00189
F11 -0.00369 -0.00175 -0.00222
F12 -0.00055 0.00047 -0.00015
F13 0.00286 0.00074 -0.00077
F14 0.00005 -0.00143 0.00231
F15 -0.00157 0.00009 0.00033
F16 0.00837 -0.00424 0.00083
Sn1 -0.00182 -0.01188 0.00699
Sn2 -0.04128 0.00190 -0.01329
Sn3 0.00167 -0.00187 0.00067
Sn4 0.00324 -0.00009 0.00330

B1 moved by 0.00505 0.01412 0.00000
B1 -0.16432 -0.53101 0.04373
B2 0.00128 0.00071 0.00071
B3 -0.00236 0.00010 0.00059
B4 0.03984 0.00339 0.07049
O1 0.05045 0.15431 0.05223
O2 -0.00060 0.00319 -0.00111
F1 -0.00253 -0.00133 0.00290
F2 0.02035 0.06310 -0.00197
F3 -0.00074 -0.00254 0.00540
F4 -0.00440 -0.00186 0.00436
F5 -0.00050 0.00017 0.00008
F6 0.02212 0.19862 -0.11693
F7 0.04776 0.05550 0.00747
F8 0.00163 -0.00124 -0.00012
F9 0.00208 0.00068 -0.02337
F10 0.00179 -0.00106 -0.00255
F11 -0.00343 0.00041 0.00198
F12 -0.00050 0.00193 -0.00057
F13 -0.01160 -0.01723 -0.00981
F14 -0.00064 -0.00011 0.00076
F15 -0.00061 -0.00081 0.00174
F16 -0.00947 0.01436 -0.01027
Sn1 0.00619 0.07259 -0.01886
Sn2 0.00749 -0.00975 -0.00454
Sn3 0.00030 -0.00596 0.00324
Sn4 0.00042 0.00384 -0.00559

B1 moved by -0.00505 -0.01412 0.00000
B1 0.17318 0.53774 -0.01619
B2 0.00031 0.00013 -0.00133
B3 -0.00002 -0.00073 -0.00007
B4 -0.04076 -0.00246 -0.06758
O1 -0.05823 -0.17511 -0.06672
O2 -0.00062 0.00182 -0.00095
F1 0.00058 0.00155 0.00004
F2 -0.01848 -0.06216 0.00067
F3 0.00026 0.00266 -0.00312
F4 0.00795 0.00330 -0.00338
F5 -0.00005 0.00018 0.00053
F6 -0.02595 -0.18375 0.10300
F7 -0.05050 -0.05660 -0.00565
F8 0.00144 -0.00329 0.00007
F9 -0.00290 0.00067 0.02393
F10 0.00247 0.00073 -0.00200
F11 -0.00389 -0.00415 -0.00663
F12 -0.00022 -0.00119 -0.00025
F13 0.01209 0.01908 0.00968
F14 -0.00039 -0.00056 0.00105
F15 -0.00285 0.00126 -0.00152
F16 0.01371 -0.01808 0.00977
Sn1 -0.00547 -0.07527 0.01527
Sn2 -0.01026 0.01514 -0.00118
Sn3 0.00200 0.00208 -0.00030
Sn4 0.00661 -0.00301 0.01285

B1 moved by 0.00139 0.00023 0.01493
B1 -0.08071 0.02997 -0.52129
B2 0.00652 0.00325 0.01749
B3 0.00038 -0.00107 0.01593
B4 0.01319 0.03102 0.02666
O1 0.03613 0.02870 0.12356
O2 -0.00460 0.00267 -0.01230
F1 -0.00250 -0.00387 -0.00001
F2 -0.04547 0.03298 0.12315
F3 -0.00009 0.01887 0.01153
F4 -0.00325 0.01013 0.01220
F5 -0.00339 -0.00104 -0.00744
F6 0.00531 -0.10194 0.15847
F7 0.08918 -0.00917 0.09396
F8 0.00017 0.00251 -0.00444
F9 0.00188 -0.00137 -0.00905
F10 0.00481 0.00007 -0.00947
F11 -0.00539 -0.00668 -0.01349
F12 0.00216 -0.00377 -0.00779
F13 -0.00022 -0.00430 -0.00142
F14 -0.00212 0.00343 -0.00699
F15 -0.00611 0.00224 -0.00818
F16 -0.00107 -0.00126 -0.00446
Sn1 -0.00505 0.01062 -0.05328
Sn2 -0.00718 -0.03649 0.02783
Sn3 0.00124 -0.00039 0.02303
Sn4 0.00618 -0.00512 0.02578

B1 moved by -0.00139 -0.00023 -0.01493
B1 0.08630 -0.04248 0.51793
B2 -0.00487 -0.00233 -0.01809
B3 -0.00276 0.00043 -0.01539
B4 -0.01417 -0.03030 -0.02318
O1 -0.03803 -0.03201 -0.12751
O2 0.00336 0.00233 0.01023
F1 0.00049 0.00403 0.00303
F2 0.03765 -0.02791 -0.11283
F3 -0.00038 -0.01848 -0.00907
F4 0.00679 -0.00857 -0.01103
F5 0.00281 0.00134 0.00799
F6 -0.00816 0.11424 -0.16557
F7 -0.08557 0.00786 -0.09035
F8 0.00289 -0.00703 0.00440
F9 -0.00265 0.00273 0.00933
F10 -0.00053 -0.00040 0.00490
F11 -0.00195 0.00292 0.00887
F12 -0.00288 0.00448 0.00693
F13 0.00080 0.00621 0.00124
F14 0.00108 -0.00408 0.00877
F15 0.00265 -0.00178 0.00839
F16 0.00508 -0.00225 0.00372
Sn1 0.00575 -0.01294 0.04938
Sn2 0.00442 0.04144 -0.03351
Sn3 0.00106 -0.00352 -0.02009
Sn4 0.00084 0.00604 -0.01849

B2 moved by 0.01500 -0.00001 -0.00005
B1 -0.00217 -0.00024 0.00522
B2 -0.47815 0.02022 -0.00140
B3 0.01510 0.03523 0.01154
B4 -0.00023 0.00138 0.00312
O1 0.00018 -0.00379 -0.00288
O2 0.08603 0.01588 0.05768
F1 0.12934 -0.00661 -0.08188
F2 0.00435 0.00154 -0.00669
F3 -0.00233 -0.00602 -0.00155
F4 0.00391 -0.00135 -0.00492
F5 0.10877 0.06665 0.00395
F6 -0.00142 0.00129 -0.00204
F7 -0.00252 0.00187 -0.00125
F8 0.14468 -0.07592 0.01374
F9 -0.00016 0.00056 -0.00061
F10 0.00408 -0.00962 -0.00978
F11 -0.00471 0.00099 -0.00323
F12 0.00260 0.00252 0.00233
F13 0.00052 0.00058 -0.00032
F14 -0.00008 -0.01112 0.00656
F15 -0.00704 -0.00043 0.00099
F16 0.00202 -0.00171 -0.00056
Sn1 0.00292 0.01274 -0.00988
Sn2 -0.00169 -0.01969 0.01771
Sn3 -0.00715 -0.02360 0.00058
Sn4 0.00318 -0.00136 0.00358

B2 moved by -0.01500 0.00001 0.00005
B1 0.00278 -0.00303 -0.00652
B2 0.48064 -0.02379 0.00855
B3 -0.01752 -0.03589 -0.01057
B4 -0.00027 0.00032 0.00048
O1 -0.00069 0.00446 0.00062
O2 -0.08547 -0.01013 -0.05527
F1 -0.12414 0.00613 0.07451
F2 -0.00355 0.00006 0.00708
F3 0.00183 0.00626 0.00400
F4 -0.00038 0.00289 0.00604
F5 -0.11197 -0.07243 -0.00321
F6 -0.00166 -0.00026 0.00191
F7 0.00071 -0.00250 0.00355
F8 -0.14875 0.08204 -0.01624
F9 -0.00065 0.00072 0.00088
F10 0.00019 0.00928 0.00515
F11 -0.00261 -0.00473 -0.00138
F12 -0.00331 -0.00179 -0.00321
F13 0.00024 0.00137 0.00034
F14 -0.00095 0.01043 -0.00481
F15 0.00373 0.00096 -0.00080
F16 0.00199 -0.00186 -0.00014
Sn1 -0.00226 -0.01489 0.00609
Sn2 -0.00104 0.02451 -0.02325
Sn3 0.00933 0.01970 0.00242
Sn4 0.00382 0.00217 0.00376

B2 moved by 0.00505 0.01412 0.00000
B1 -0.00209 -0.00031 0.00409
B2 -0.12846 -0.49006 0.01624
B3 0.01342 0.01025 0.03302
B4 0.00029 0.00157 0.00111
O1 -0.00014 -0.00188 -0.00140
O2 0.03392 0.09980 0.01813
F1 0.03474 0.06065 -0.01940
F2 -0.00011 -0.00058 -0.00353
F3 0.00096 -0.00692 0.00134
F4 0.00163 -0.00548 -0.00051
F5 0.09991 0.17725 0.00182
F6 -0.00122 0.00114 -0.00102
F7 -0.00036 0.00010 0.00096
F8 -0.04440 0.12168 -0.01294
F9 -0.00101 0.00014 0.00112
F10 0.00343 -0.00167 -0.00600
F11 -0.00392 0.00344 -0.00185
F12 0.00195 0.00430 0.00506
F13 0.00014 0.00053 0.00029
F14 -0.00307 -0.01002 -0.00188
F15 -0.00217 0.00167 -0.00270
F16 0.00206 -0.00170 -0.00008
Sn1 0.00152 0.00104 -0.00894
Sn2 0.00484 0.04896 -0.00021
Sn3 -0.01563 -0.00929 -0.02721
Sn4 0.00379 -0.00464 0.00448

B2 moved by -0.00505 -0.01412 0.00000
B1 0.00270 -0.00295 -0.00544
B2 0.15400 0.51559 -0.01908
B3 -0.01572 -0.01135 -0.03167
B4 -0.00080 0.00012 0.00249
O1 -0.00037 0.00257 -0.00085
O2 -0.03548 -0.09523 -0.02046
F1 -0.03820 -0.06095 0.02369
F2 0.00089 0.00215 0.00398
F3 -0.00149 0.00721 0.00117
F4 0.00192 0.00707 0.00161
F5 -0.11724 -0.20496 0.00029
F6 -0.00186 -0.00012 0.00090
F7 -0.00143 -0.00074 0.00138
F8 0.04203 -0.12184 0.01163
F9 0.00021 0.00115 -0.00086
F10 0.00083 0.00148 0.00146
F11 -0.00341 -0.00724 -0.00280
F12 -0.00269 -0.00362 -0.00595
F13 0.00061 0.00142 -0.00026
F14 0.00199 0.00949 0.00347
F15 -0.00121 -0.00109 0.00293
F16 0.00195 -0.00188 -0.00063
Sn1 -0.00088 -0.00329 0.00522
Sn2 -0.00765 -0.04406 -0.00547
Sn3 0.01811 0.00557 0.03045
Sn4 0.00321 0.00548 0.00280

B2 moved by 0.00139 0.00023 0.01493
B1 -0.00038 -0.00026 0.01777
B2 -0.06375 0.01328 -0.52628
B3 0.02210 0.06912 0.02521
B4 0.00156 -0.00044 0.02635
O1 -0.00480 0.00366 -0.01574
O2 0.07015 0.02569 0.18130
F1 -0.06673 0.00617 0.15074
F2 0.00072 -0.00342 -0.00606
F3 0.00158 0.00289 -0.00139
F4 0.00214 0.00573 -0.00198
F5 0.01432 0.00578 0.07479
F6 -0.00212 0.00345 -0.00813
F7 -0.00180 -0.00200 -0.00297
F8 0.03878 -0.03365 0.07654
F9 0.00380 0.00121 -0.01236
F10 0.00587 -0.01016 -0.01676
F11 -0.00604 -0.00167 -0.01094
F12 0.00331 -0.00102 -0.01017
F13 -0.00082 0.00199 -0.00828
F14 -0.00059 -0.02039 0.01554
F15 -0.01664 -0.00683 -0.01495
F16 -0.00014 0.00263 -0.00701
Sn1 -0.00289 -0.01609 0.03056
Sn2 -0.00600 0.00270 -0.01401
Sn3 0.00323 -0.04780 0.02501
Sn4 0.00514 -0.00058 0.03320

B2 moved by -0.00139 -0.00023 -0.01493
B1 0.00101 -0.00302 -0.01905
B2 0.03812 -0.01590 0.51378
B3 -0.02386 -0.06933 -0.02393
B4 -0.00206 0.00213 -0.02271
O1 0.00428 -0.00299 0.01345
O2 -0.05900 -0.01757 -0.16215
F1 0.07602 -0.00683 -0.15929
F2 0.00014 0.00507 0.00641
F3 -0.00209 -0.00268 0.00374
F4 0.00139 -0.00430 0.00304
F5 -0.01328 -0.00312 -0.07420
F6 -0.00097 -0.00240 0.00798
F7 -0.00005 0.00140 0.00523
F8 -0.03455 0.02843 -0.07561
F9 -0.00460 0.00007 0.01260
F10 -0.00164 0.00976 0.01207
F11 -0.00129 -0.00205 0.00637
F12 -0.00399 0.00178 0.00930
F13 0.00156 -0.00004 0.00828
F14 -0.00049 0.01948 -0.01366
F15 0.01328 0.00737 0.01515
F16 0.00414 -0.00619 0.00629
Sn1 0.00362 0.01398 -0.03428
Sn2 0.00328 0.00218 0.00886
Sn3 -0.00078 0.04335 -0.02189
Sn4 0.00183 0.00140 -0.02577

B3 moved by 0.01500 -0.00001 -0.00005
B1 0.00012 -0.00280 0.00092
B2 0.01738 0.00975 0.02087
B3 -0.43804 -0.01001 0.00417
B4 -0.00151 -0.00225 0.00091
O1 -0.00009 0.00115 -0.00122
O2 0.06999 0.01956 0.02409
F1 -0.00022 0.00092 -0.00642
F2 0.00066 0.00085 -0.00050
F3 0.00010 -0.00037 0.00061
F4 0.00203 0.00056 0.00005
F5 -0.00266 0.00019 0.00106
F6 -0.00208 0.00152 -0.00152
F7 -0.00111 -0.00013 0.00072
F8 -0.00410 0.00012 -0.00196
F9 -0.00050 -0.00055 0.00035
F10 0.11291 -0.03120 -0.07777
F11 0.00046 -0.00014 -0.00294
F12 -0.00713 0.00727 0.00135
F13 0.00114 0.00159 0.00203
F14 0.06158 0.00772 -0.00463
F15 0.15472 -0.00194 0.01893
F16 0.00203 0.00200 -0.00078
Sn1 -0.00032 -0.00082 -0.00033
Sn2 -0.00191 0.00241 -0.00169
Sn3 0.00391 0.00844 -0.00857
Sn4 0.03265 -0.01386 0.03228

B3 moved by -0.01500 0.00001 0.00005
B1 0.00048 -0.00045 -0.00221
B2 -0.01529 -0.00928 -0.02173
B3 0.41723 0.01209 -0.02534
B4 0.00098 0.00395 0.00268
O1 -0.00041 -0.00051 -0.00104
O2 -0.07052 -0.01449 -0.02559
F1 -0.00177 -0.00071 0.00937
F2 0.00012 0.00073 0.00090
F3 -0.00061 0.00061 0.00180
F4 0.00150 0.00098 0.00107
F5 0.00194 0.00015 -0.00056
F6 -0.00101 -0.00049 0.00139
F7 -0.00069 -0.00050 0.00160
F8 0.00701 -0.00455 0.00199
F9 -0.00032 0.00182 -0.00008
F10 -0.11362 0.03350 0.08225
F11 -0.00780 -0.00361 -0.00179
F12 0.00640 -0.00654 -0.00225
F13 -0.00039 0.00036 -0.00199
F14 -0.06270 -0.01073 0.00866
F15 -0.13566 -0.00049 -0.00881
F16 0.00199 -0.00559 0.00008
Sn1 0.00098 -0.00126 -0.00345
Sn2 -0.00069 0.00251 -0.00389
Sn3 -0.00170 -0.01218 0.01153
Sn4 -0.02543 0.01465 -0.02462

B3 moved by 0.00505 0.01412 0.00000
B1 -0.00072 -0.00126 -0.00076
B2 0.03984 0.00205 0.06890
B3 -0.15267 -0.51944 0.03776
B4 0.00018 0.00110 0.00260
O1 -0.00022 0.00107 -0.00101
O2 0.04767 0.15394 0.05243
F1 0.00201 -0.00011 -0.02230
F2 -0.00051 -0.00041 0.00052
F3 0.00038 0.00180 0.00578
F4 0.00183 0.00276 0.00072
F5 -0.01325 -0.01766 -0.00949
F6 -0.00154 0.00050 0.00013
F7 0.00044 -0.00128 0.00271
F8 -0.00875 0.01412 -0.01002
F9 -0.00190 -0.00069 0.00160
F10 0.02184 0.06435 -0.00175
F11 0.00016 -0.00430 0.00105
F12 -0.00611 -0.00237 0.00339
F13 0.00023 0.00105 -0.00016
F14 0.02829 0.18628 -0.10653
F15 0.03762 0.05555 0.00025
F16 0.00206 -0.00082 -0.00037
Sn1 -0.00027 -0.00529 -0.00030
Sn2 -0.00821 0.00836 -0.01564
Sn3 0.00769 0.07271 -0.01406
Sn4 0.00391 -0.01200 0.00451

B3 moved by -0.00505 -0.01412 0.00000
B1 0.00133 -0.00199 -0.00057
B2 -0.03856 -0.00194 -0.07021
B3 0.15661 0.52828 -0.00791
B4 -0.00075 0.00058 0.00097
O1 -0.00027 -0.00042 -0.00123
O2 -0.05551 -0.16988 -0.06686
F1 -0.00399 0.00039 0.02556
F2 0.00129 0.00199 -0.00011
F3 -0.00089 -0.00155 -0.00334
F4 0.00170 -0.00120 0.00041
F5 0.01243 0.01791 0.00992
F6 -0.00154 0.00051 -0.00024
F7 -0.00223 0.00065 -0.00039
F8 0.01204 -0.01875 0.01016
F9 0.00111 0.00200 -0.00136
F10 -0.01607 -0.06546 -0.00516
F11 -0.00757 0.00044 -0.00586
F12 0.00543 0.00300 -0.00437
F13 0.00055 0.00092 0.00022
F14 -0.02952 -0.17312 0.09471
F15 -0.04178 -0.05540 -0.00041
F16 0.00196 -0.00280 -0.00032
Sn1 0.00093 0.00322 -0.00355
Sn2 0.00558 -0.00348 0.01006
Sn3 -0.00532 -0.07721 0.01724
Sn4 0.00309 0.01331 0.00263

B3 moved by 0.00139 0.00023 0.01493
B1 0.00126 -0.00173 0.01506
B2 0.01377 0.03103 0.02570
B3 -0.02397 0.00492 -0.54764
B4 0.00580 0.00391 0.01982
O1 -0.00426 0.00033 -0.01253
O2 0.03474 0.03302 0.12501
F1 0.00143 -0.00183 -0.00739
F2 0.00409 0.00156 -0.00791
F3 -0.00010 -0.00434 -0.00965
F4 0.00314 -0.00353 -0.00675
F5 -0.00160 -0.00555 -0.00139
F6 -0.00251 0.00373 -0.00730
F7 -0.00502 0.00112 -0.00619
F8 -0.00142 -0.00214 -0.00458
F9 -0.00187 -0.00319 -0.00150
F10 -0.07647 0.03951 0.17032
F11 0.00023 0.01709 0.00851
F12 -0.00697 0.00927 0.01114
F13 -0.00233 -0.00026 -0.00786
F14 0.00109 -0.09335 0.15142
F15 0.05971 -0.00361 0.07616
F16 0.00006 0.00284 -0.00482
Sn1 0.00018 0.00032 0.01927
Sn2 0.00253 -0.00420 0.02136
Sn3 -0.00474 0.00995 -0.05048
Sn4 0.00325 -0.03492 0.03222

B3 moved by -0.00139 -0.00023 -0.01493
B1 -0.00067 -0.00152 -0.01635
B2 -0.01256 -0.03118 -0.02644
B3 0.02945 -0.01491 0.54410
B4 -0.00629 -0.00215 -0.01624
O1 0.00375 0.00030 0.01028
O2 -0.03736 -0.03237 -0.12903
F1 -0.00336 0.00211 0.01036
F2 -0.00330 0.00002 0.00831
F3 -0.00039 0.00457 0.01212
F4 0.00039 0.00505 0.00785
F5 0.00085 0.00585 0.00175
F6 -0.00057 -0.00270 0.00718
F7 0.00322 -0.00174 0.00850
F8 0.00448 -0.00228 0.00449
F9 0.00101 0.00443 0.00183
F10 0.06986 -0.03534 -0.16288
F11 -0.00760 -0.02068 -0.01314
F12 0.00626 -0.00854 -0.01193
F13 0.00307 0.00218 0.00788
F14 -0.00153 0.10341 -0.15648
F15 -0.05895 0.00348 -0.07460
F16 0.00396 -0.00645 0.00414
Sn1 0.00048 -0.00242 -0.02311
Sn2 -0.00520 0.00918 -0.02692
Sn3 0.00708 -0.01409 0.05337
Sn4 0.00394 0.03578 -0.02502

B4 moved by 0.01500 -0.00001 -0.00005
B1 0.01814 0.03455 0.01099
B2 0.00085 0.00100 0.00144
B3 -0.00240 0.00060 0.00639
B4 -0.47498 0.00879 0.00226
O1 0.08697 0.01495 0.05767
O2 -0.00045 -0.00158 -0.00317
F1 -0.00065 0.00005 0.00051
F2 0.00281 -0.00841 -0.00785
F3 -0.00095 0.00305 -0.00036
F4 0.00501 0.00289 0.00339
F5 -0.00017 -0.00023 -0.00017
F6 -0.00150 -0.01041 0.00528
F7 -0.00693 -0.00114 0.00206
F8 0.00157 -0.00211 -0.00033
F9 0.12744 -0.00076 -0.08241
F10 0.00493 0.00027 -0.00778
F11 -0.00786 -0.00749 -0.00620
F12 0.00245 -0.00216 -0.00556
F13 0.11158 0.07104 0.00315
F14 -0.00063 0.00066 -0.00126
F15 -0.00425 0.00287 -0.00407
F16 0.14158 -0.06681 0.00929
Sn1 -0.00723 -0.02285 -0.00160
Sn2 -0.00314 0.00030 -0.00168
Sn3 0.00351 0.01167 -0.00636
Sn4 0.00433 -0.02877 0.02637

B4 moved by -0.01500 0.00001 0.00005
B1 -0.01756 -0.03780 -0.01185
B2 0.00081 -0.00014 -0.00202
B3 0.00004 -0.00126 -0.00584
B4 0.47621 -0.01346 0.00851
O1 -0.08553 -0.01342 -0.05524
O2 -0.00080 0.00662 0.00108
F1 -0.00131 0.00014 0.00246
F2 -0.00203 0.00998 0.00818
F3 0.00044 -0.00280 0.00284
F4 -0.00148 -0.00133 -0.00231
F5 -0.00041 0.00056 0.00073
F6 -0.00158 0.01138 -0.00542
F7 0.00529 0.00059 0.00025
F8 0.00149 -0.00237 0.00026
F9 -0.12162 0.00180 0.07264
F10 -0.00065 -0.00059 0.00321
F11 0.00052 0.00375 0.00154
F12 -0.00317 0.00287 0.00471
F13 -0.11265 -0.07442 -0.00297
F14 -0.00042 -0.00130 0.00303
F15 0.00077 -0.00242 0.00425
F16 -0.14597 0.07434 -0.01238
Sn1 0.00776 0.02075 -0.00218
Sn2 0.00048 0.00456 -0.00386
Sn3 -0.00121 -0.01562 0.00938
Sn4 0.00262 0.02957 -0.01902

B4 moved by 0.00505 0.01412 0.00000
B1 0.01491 0.01027 0.03183
B2 0.00133 0.00116 -0.00096
B3 -0.00450 0.00129 0.00544
B4 -0.13939 -0.49136 0.01643
O1 0.03670 0.09853 0.01987
O2 -0.00037 0.00015 -0.00140
F1 -0.00159 -0.00040 0.00239
F2 0.00210 -0.00064 -0.00391
F3 -0.00111 0.00551 0.00145
F4 0.00461 0.00506 0.00636
F5 -0.00043 -0.00028 0.00054
F6 -0.00405 -0.00939 -0.00283
F7 -0.00133 0.00076 -0.00156
F8 0.00164 -0.00220 0.00031
F9 0.03897 0.06238 -0.02469
F10 0.00259 -0.00094 -0.00715
F11 -0.00485 -0.00837 -0.00221
F12 -0.00031 -0.00588 -0.00182
F13 0.11004 0.19282 0.00210
F14 -0.00006 0.00035 -0.00026
F15 -0.00074 0.00036 0.00089
F16 -0.03751 0.10813 -0.00958
Sn1 -0.01617 -0.00970 -0.03001
Sn2 -0.00173 -0.00286 -0.00158
Sn3 0.00237 0.00058 -0.00557
Sn4 -0.00109 0.04467 0.00589

B4 moved by -0.00505 -0.01412 0.00000
B1 -0.01419 -0.01399 -0.03231
B2 0.00032 -0.00031 0.00037
B3 0.00213 -0.00194 -0.00494
B4 0.16106 0.52076 -0.01541
O1 -0.03740 -0.09834 -0.02214
O2 -0.00087 0.00491 -0.00068
F1 -0.00036 0.00060 0.00057
F2 -0.00133 0.00236 0.00433
F3 0.00062 -0.00532 0.00100
F4 -0.00111 -0.00356 -0.00530
F5 -0.00014 0.00062 0.00003
F6 0.00092 0.01054 0.00251
F7 -0.00039 -0.00125 0.00390
F8 0.00142 -0.00228 -0.00037
F9 -0.04105 -0.06173 0.02604
F10 0.00168 0.00060 0.00263
F11 -0.00253 0.00468 -0.00240
F12 -0.00040 0.00667 0.00097
F13 -0.12558 -0.22068 -0.00052
F14 -0.00099 -0.00100 0.00205
F15 -0.00272 0.00007 -0.00066
F16 0.03695 -0.10839 0.00794
Sn1 0.01700 0.00780 0.02644
Sn2 -0.00095 0.00776 -0.00403
Sn3 -0.00008 -0.00463 0.00865
Sn4 0.00802 -0.04397 0.00132

B4 moved by 0.00139 0.00023 0.01493
B1 0.02237 0.06783 0.02327
B2 0.00223 -0.00074 0.02430
B3 -0.00215 0.00093 0.01900
B4 -0.06298 0.00977 -0.52304
O1 0.07133 0.02385 0.17882
O2 -0.00505 0.00585 -0.01568
F1 0.00337 0.00056 -0.01094
F2 0.00586 -0.00789 -0.01592
F3 0.00099 0.00025 -0.00763
F4 0.00467 -0.00046 -0.00902
F5 -0.00236 0.00101 -0.00793
F6 -0.00232 -0.01892 0.01343
F7 -0.01547 -0.00860 -0.01213
F8 -0.00012 0.00186 -0.00671
F9 -0.06705 0.00247 0.15174
F10 0.00291 -0.00415 -0.00942
F11 -0.00126 0.00127 -0.00447
F12 0.00016 0.00521 -0.00365
F13 0.01306 0.00689 0.07513
F14 -0.00151 0.00314 -0.00795
F15 -0.00257 -0.00146 -0.00371
F16 0.03645 -0.02897 0.07341
Sn1 0.00283 -0.04618 0.02281
Sn2 -0.00293 0.00111 0.02777
Sn3 -0.00210 -0.01661 0.03471
Sn4 0.00165 0.00196 -0.00620

B4 moved by -0.00139 -0.00023 -0.01493
B1 -0.02116 -0.07065 -0.02387
B2 -0.00057 0.00159 -0.02484
B3 -0.00018 -0.00161 -0.01843
B4 0.03479 -0.01240 0.51603
O1 -0.05939 -0.01985 -0.16033
O2 0.00380 -0.00081 0.01357
F1 -0.00532 -0.00036 0.01388
F2 -0.00510 0.00941 0.01620
F3 -0.00151 0.00002 0.01014
F4 -0.00110 0.00204 0.01011
F5 0.00177 -0.00068 0.00847
F6 -0.00079 0.01969 -0.01345
F7 0.01379 0.00806 0.01445
F8 0.00317 -0.00633 0.00664
F9 0.07772 -0.00157 -0.16371
F10 0.00142 0.00388 0.00483
F11 -0.00610 -0.00503 -0.00027
F12 -0.00087 -0.00460 0.00275
F13 -0.01068 -0.00244 -0.07508
F14 0.00045 -0.00377 0.00970
F15 -0.00096 0.00195 0.00384
F16 -0.03118 0.02461 -0.07325
Sn1 -0.00201 0.04354 -0.02647
Sn2 0.00022 0.00376 -0.03320
Sn3 0.00448 0.01269 -0.03163
Sn4 0.00534 -0.00116 0.01393

O1 moved by 0.01500 -0.00001 -0.00005
B1 0.07323 0.02998 0.02930
B2 0.00125 0.00041 -0.00484
B3 -0.00104 -0.00034 -0.00370
B4 0.08527 0.00862 0.05571
O1 -0.24117 -0.10027 -0.18315
O2 0.00007 0.00246 0.00182
F1 -0.00202 0.00024 0.00441
F2 -0.00937 -0.00808 -0.01049
F3 -0.00094 -0.00176 0.00419
F4 0.00542 0.00618 -0.00541
F5 -0.00004 0.00008 0.00163
F6 -0.01208 0.01804 -0.00419
F7 0.04347 0.03504 0.04360
F8 0.00158 -0.00305 0.00088
F9 -0.01269 -0.00136 -0.00483
F10 0.00151 0.00006 -0.00015
F11 -0.00292 -0.00123 -0.00079
F12 -0.00111 0.00060 0.00147
F13 0.02453 0.04003 0.03290
F14 -0.00026 -0.00121 0.00287
F15 -0.00102 -0.00004 0.00160
F16 0.03492 -0.02895 0.04091
Sn1 0.01297 -0.00425 0.00512
Sn2 -0.00485 0.00708 -0.00659
Sn3 0.00121 -0.00194 -0.00292
Sn4 0.00407 0.00363 0.00066

O1 moved by -0.01500 0.00001 0.00005
B1 -0.07325 -0.03228 -0.02970
B2 0.00040 0.00047 0.00427
B3 -0.00134 -0.00029 0.00430
B4 -0.08725 -0.00816 -0.05777
O1 0.24304 0.10077 0.18632
O2 -0.00132 0.00254 -0.00392
F1 0.00007 -0.00004 -0.00147
F2 0.01032 0.00933 0.01051
F3 0.00040 0.00201 -0.00173
F4 -0.00195 -0.00478 0.00673
F5 -0.00054 0.00025 -0.00107
F6 0.00877 -0.01732 0.00409
F7 -0.04430 -0.03459 -0.04012
F8 0.00148 -0.00144 -0.00094
F9 0.01191 0.00270 0.00569
F10 0.00277 -0.00039 -0.00445
F11 -0.00442 -0.00252 -0.00389
F12 0.00041 0.00011 -0.00234
F13 -0.02423 -0.03907 -0.03380
F14 -0.00079 0.00057 -0.00111
F15 -0.00246 0.00050 -0.00140
F16 -0.03144 0.02611 -0.04274
Sn1 -0.01238 0.00255 -0.00907
Sn2 0.00210 -0.00226 0.00098
Sn3 0.00109 -0.00192 0.00596
Sn4 0.00293 -0.00285 0.00668

O1 moved by 0.00505 0.01412 0.00000
B1 0.04983 0.17630 0.04000
B2 -0.00291 -0.00041 0.00158
B3 -0.00036 0.00013 -0.00120
B4 0.04209 0.09741 0.03832
O1 -0.18069 -0.47267 -0.19020
O2 -0.00044 0.00254 -0.00161
F1 0.00276 0.00259 -0.00543
F2 -0.01718 0.02959 0.04773
F3 -0.00031 -0.00687 0.00022
F4 0.00925 -0.00158 -0.00768
F5 0.00106 0.00136 0.00085
F6 0.01406 0.09444 -0.00640
F7 0.04703 0.02114 0.04296
F8 0.00191 -0.00387 -0.00020
F9 -0.00514 -0.01410 0.00781
F10 0.00200 -0.00001 -0.00115
F11 -0.00342 -0.00105 -0.00318
F12 -0.00045 0.00124 0.00035
F13 0.04998 0.04621 0.05186
F14 -0.00035 -0.00108 0.00184
F15 -0.00188 0.00025 0.00002
F16 -0.01152 -0.00977 -0.01268
Sn1 0.00098 0.02937 0.00096
Sn2 -0.00205 0.01752 -0.01039
Sn3 0.00154 -0.00143 0.00082
Sn4 0.00424 -0.00728 0.00476

O1 moved by -0.00505 -0.01412 0.00000
B1 -0.04233 -0.15903 -0.02909
B2 0.00456 0.00128 -0.00236
B3 -0.00202 -0.00078 0.00165
B4 -0.04301 -0.09550 -0.03602
O1 0.17340 0.45318 0.17396
O2 -0.00077 0.00244 -0.00037
F1 -0.00476 -0.00241 0.00851
F2 0.01747 -0.02777 -0.04653
F3 -0.00022 0.00711 0.00211
F4 -0.00582 0.00310 0.00893
F5 -0.00162 -0.00105 -0.00022
F6 -0.01670 -0.09013 0.00583
F7 -0.04749 -0.02136 -0.03961
F8 0.00116 -0.00063 0.00019
F9 0.00428 0.01552 -0.00639
F10 0.00227 -0.00030 -0.00338
F11 -0.00390 -0.00271 -0.00147
F12 -0.00027 -0.00054 -0.00116
F13 -0.05087 -0.04521 -0.05355
F14 -0.00069 0.00042 -0.00002
F15 -0.00157 0.00021 0.00023
F16 0.01601 0.00562 0.01254
Sn1 0.00003 -0.03480 -0.00298
Sn2 -0.00068 -0.01249 0.00467
Sn3 0.00077 -0.00236 0.00200
Sn4 0.00280 0.00818 0.00253

O1 moved by 0.00139 0.00023 0.01493
B1 0.03748 0.05884 0.12519
B2 -0.00100 0.00076 -0.01500
B3 -0.00129 -0.00015 -0.01144
B4 0.05847 0.00364 0.16167
O1 -0.20380 -0.14312 -0.48426
O2 0.00226 0.00081 0.00795
F1 -0.00272 0.00058 0.00731
F2 -0.01233 0.04775 0.03961
F3 0.00002 -0.00823 0.01300
F4 -0.00279 -0.00368 0.00295
F5 0.00132 -0.00002 0.00553
F6 -0.00709 -0.01244 -0.02060
F7 0.04437 0.03219 0.02319
F8 0.00265 -0.00507 0.00387
F9 -0.00529 0.00842 0.08508
F10 0.00090 0.00084 0.00283
F11 -0.00292 -0.00104 0.00209
F12 -0.00172 0.00029 0.00364
F13 0.03512 0.04386 0.01900
F14 0.00020 -0.00284 0.00682
F15 0.00000 0.00019 0.00417
F16 0.04218 -0.02961 0.02742
Sn1 0.00825 -0.00608 0.02905
Sn2 0.00149 0.00870 -0.02161
Sn3 0.00195 0.00295 -0.01652
Sn4 0.00428 0.00243 -0.00096

O1 moved by -0.00139 -0.00023 -0.01493
B1 -0.03510 -0.05667 -0.12516
B2 0.00263 0.00010 0.01460
B3 -0.00109 -0.00048 0.01211
B4 -0.07187 -0.00498 -0.17806
O1 0.21576 0.14188 0.50301
O2 -0.00353 0.00423 -0.01013
F1 0.00082 -0.00037 -0.00449
F2 0.01275 -0.04487 -0.03867
F3 -0.00048 0.00831 -0.01000
F4 0.00629 0.00511 -0.00189
F5 -0.00190 0.00036 -0.00502
F6 0.00390 0.01273 0.02066
F7 -0.04545 -0.03220 -0.02103
F8 0.00041 0.00061 -0.00397
F9 0.00477 -0.00743 -0.08801
F10 0.00339 -0.00118 -0.00744
F11 -0.00440 -0.00269 -0.00677
F12 0.00101 0.00044 -0.00453
F13 -0.03542 -0.04289 -0.01924
F14 -0.00126 0.00221 -0.00510
F15 -0.00348 0.00025 -0.00399
F16 -0.03907 0.02660 -0.02838
Sn1 -0.00755 0.00334 -0.03268
Sn2 -0.00413 -0.00390 0.01621
Sn3 0.00033 -0.00696 0.01973
Sn4 0.00271 -0.00157 0.00822

O2 moved by 0.01500 -0.00001 -0.00005
B1 0.00057 -0.00171 -0.00462
B2 0.08592 0.00594 0.05300
B3 0.06877 0.02928 0.02940
B4 -0.00009 0.00106 -0.00261
O1 0.00044 0.00025 0.00168
O2 -0.23581 -0.09143 -0.18065
F1 -0.01345 -0.00191 -0.00454
F2 -0.00039 0.00098 0.00249
F3 0.00000 0.00098 0.00257
F4 0.00113 0.00103 0.00255
F5 0.02645 0.03943 0.03385
F6 -0.00138 -0.00025 0.00179
F7 -0.00026 -0.00053 0.00249
F8 0.03091 -0.02920 0.04133
F9 -0.00138 0.00073 0.00290
F10 -0.00826 -0.00886 -0.01338
F11 -0.00327 -0.00425 0.00122
F12 0.00301 0.00599 -0.00660
F13 0.00051 0.00077 0.00133
F14 -0.01082 0.01722 -0.00329
F15 0.04224 0.03324 0.04359
F16 0.00228 -0.00296 0.00063
Sn1 0.00041 -0.00105 -0.00625
Sn2 -0.00062 0.00452 -0.00548
Sn3 0.01391 -0.00526 0.00878
Sn4 -0.00082 0.00598 -0.00220

O2 moved by -0.01500 0.00001 0.00005
B1 0.00002 -0.00153 0.00335
B2 -0.08558 -0.00622 -0.05905
B3 -0.07179 -0.02930 -0.02813
B4 -0.00043 0.00065 0.00622
O1 -0.00095 0.00039 -0.00396
O2 0.23676 0.09657 0.18396
F1 0.01150 0.00218 0.00810
F2 0.00119 0.00060 -0.00212
F3 -0.00051 -0.00075 -0.00014
F4 0.00241 0.00052 -0.00147
F5 -0.02754 -0.04011 -0.03425
F6 -0.00170 0.00128 -0.00192
F7 -0.00154 -0.00009 -0.00019
F8 -0.02827 0.02544 -0.04245
F9 0.00058 0.00055 -0.00266
F10 0.01266 0.00818 0.00844
F11 -0.00409 0.00051 -0.00582
F12 -0.00378 -0.00541 0.00594
F13 0.00025 0.00117 -0.00131
F14 0.00955 -0.01816 0.00509
F15 -0.04474 -0.03175 -0.04221
F16 0.00173 -0.00063 -0.00133
Sn1 0.00025 -0.00101 0.00249
Sn2 -0.00206 0.00034 -0.00008
Sn3 -0.01168 0.00176 -0.00593
Sn4 0.00778 -0.00519 0.00943

O2 moved by 0.00505 0.01412 0.00000
B1 0.00095 -0.00118 -0.00195
B2 0.04196 0.09568 0.03599
B3 0.04188 0.17579 0.04349
B4 -0.00406 -0.00008 0.00372
O1 -0.00004 0.00035 -0.00174
O2 -0.17264 -0.46471 -0.19023
F1 -0.00586 -0.01459 0.01011
F2 0.00045 0.00105 0.00108
F3 -0.00088 0.00113 0.00037
F4 0.00169 0.00169 0.00129
F5 0.05127 0.04365 0.05146
F6 -0.00147 -0.00009 0.00067
F7 -0.00103 -0.00034 0.00121
F8 -0.01386 -0.00897 -0.01452
F9 0.00325 0.00301 -0.00683
F10 -0.01324 0.02983 0.04369
F11 -0.00556 -0.00907 -0.00299
F12 0.00764 -0.00175 -0.00917
F13 0.00163 0.00213 0.00054
F14 0.01502 0.09391 -0.00575
F15 0.04556 0.01943 0.04283
F16 0.00263 -0.00353 -0.00047
Sn1 0.00067 -0.00045 -0.00248
Sn2 -0.00047 -0.00632 -0.00102
Sn3 0.00137 0.02850 0.00447
Sn4 0.00316 0.01492 -0.00380

O2 moved by -0.00505 -0.01412 0.00000
B1 -0.00035 -0.00209 0.00056
B2 -0.04059 -0.09464 -0.03769
B3 -0.03807 -0.15635 -0.03051
B4 0.00353 0.00179 -0.00032
O1 -0.00043 0.00027 -0.00042
O2 0.16523 0.45015 0.17377
F1 0.00383 0.01496 -0.00600
F2 0.00033 0.00054 -0.00065
F3 0.00037 -0.00090 0.00209
F4 0.00184 -0.00016 -0.00014
F5 -0.05350 -0.04417 -0.05255
F6 -0.00161 0.00110 -0.00075
F7 -0.00076 -0.00028 0.00114
F8 0.01733 0.00392 0.01501
F9 -0.00411 -0.00174 0.00722
F10 0.01706 -0.02993 -0.04752
F11 -0.00183 0.00533 -0.00177
F12 -0.00846 0.00244 0.00848
F13 -0.00086 -0.00020 -0.00044
F14 -0.01561 -0.09126 0.00708
F15 -0.04770 -0.01862 -0.04158
F16 0.00139 -0.00008 -0.00019
Sn1 0.00000 -0.00153 -0.00149
Sn2 -0.00212 0.01126 -0.00454
Sn3 0.00127 -0.03585 0.00028
Sn4 0.00382 -0.01397 0.01093

O2 moved by 0.00139 0.00023 0.01493
B1 0.00026 -0.00168 -0.01222
B2 0.05955 0.00133 0.16144
B3 0.03164 0.06174 0.12803
B4 -0.00248 0.00124 -0.01290
O1 0.00268 -0.00136 0.00785
O2 -0.20116 -0.14142 -0.49079
F1 -0.00718 0.00852 0.08620
F2 -0.00099 0.00174 0.00530
F3 -0.00025 0.00111 0.00535
F4 0.00070 0.00083 0.00461
F5 0.03660 0.04279 0.01965
F6 -0.00111 -0.00166 0.00538
F7 0.00079 -0.00018 0.00506
F8 0.04074 -0.03099 0.02925
F9 -0.00198 0.00110 0.00580
F10 -0.00860 0.04923 0.03565
F11 -0.00022 -0.01008 0.00848
F12 -0.00486 -0.00434 0.00251
F13 0.00153 0.00072 0.00533
F14 -0.00589 -0.01175 -0.01998
F15 0.04439 0.03094 0.02477
F16 0.00355 -0.00487 0.00360
Sn1 0.00124 0.00406 -0.01954
Sn2 -0.00018 0.00324 -0.00704
Sn3 0.00911 -0.00622 0.03255
Sn4 0.00214 0.00593 -0.01438

O2 moved by -0.00139 -0.00023 -0.01493
B1 0.00034 -0.00156 0.01104
B2 -0.07072 -0.00321 -0.18250
B3 -0.03228 -0.05660 -0.12594
B4 0.00195 0.00045 0.01667
O1 -0.00321 0.00203 -0.01022
O2 0.21232 0.14380 0.51008
F1 0.00556 -0.00865 -0.08642
F2 0.00178 -0.00017 -0.00494
F3 -0.00025 -0.00086 -0.00293
F4 0.00283 0.00072 -0.00352
F5 -0.03827 -0.04343 -0.01935
F6 -0.00197 0.00270 -0.00555
F7 -0.00260 -0.00046 -0.00278
F8 -0.03859 0.02712 -0.02961
F9 0.00124 0.00019 -0.00569
F10 0.01251 -0.04825 -0.03966
F11 -0.00698 0.00619 -0.01261
F12 0.00411 0.00493 -0.00342
F13 -0.00077 0.00124 -0.00536
F14 0.00474 0.01035 0.02194
F15 -0.04710 -0.02986 -0.02470
F16 0.00046 0.00131 -0.00435
Sn1 -0.00060 -0.00627 0.01595
Sn2 -0.00253 0.00169 0.00141
Sn3 -0.00678 0.00173 -0.02944
Sn4 0.00484 -0.00517 0.02186

F1 moved by 0.01500 -0.00001 -0.00005
B1 0.00043 -0.00334 -0.00211
B2 0.12409 -0.00573 -0.07870
B3 -0.00033 0.00276 0.00260
B4 0.00010 0.00007 0.00619
O1 -0.00131 0.00473 -0.00291
O2 -0.01302 0.00176 -0.00697
F1 -0.20808 0.01003 0.15192
F2 0.00055 0.00121 0.00219
F3 0.00029 0.00479 0.00083
F4 0.00189 -0.00068 0.00287
F5 0.03907 0.03611 -0.03896
F6 -0.00169 0.00070 -0.00041
F7 -0.00059 -0.00091 0.00190
F8 0.05437 -0.04595 -0.03005
F9 0.00042 0.00086 -0.00217
F10 0.00279 -0.00033 -0.00388
F11 -0.00413 -0.00290 -0.00437
F12 -0.00009 -0.00110 -0.00323
F13 -0.00012 0.00167 -0.00177
F14 -0.00042 -0.00080 0.00126
F15 -0.00282 0.00016 -0.00229
F16 0.00149 -0.00093 -0.00151
Sn1 0.00223 -0.00993 0.00340
Sn2 -0.00195 0.01023 -0.00976
Sn3 0.00286 -0.00351 0.00687
Sn4 0.00400 0.00103 0.00905

F1 moved by -0.01500 0.00001 0.00005
B1 0.00012 0.00007 0.00085
B2 -0.12936 0.00740 0.08907
B3 -0.00195 -0.00319 -0.00203
B4 -0.00060 0.00163 -0.00257
O1 0.00081 -0.00406 0.00062
O2 0.01193 0.00317 0.00403
F1 0.21453 -0.01095 -0.16141
F2 0.00028 0.00033 -0.00186
F3 -0.00085 -0.00453 0.00161
F4 0.00163 0.00221 -0.00177
F5 -0.04023 -0.03678 0.04067
F6 -0.00139 0.00034 0.00027
F7 -0.00122 0.00030 0.00043
F8 -0.05244 0.04284 0.03114
F9 -0.00122 0.00042 0.00243
F10 0.00150 -0.00005 -0.00074
F11 -0.00320 -0.00083 -0.00031
F12 -0.00060 0.00183 0.00237
F13 0.00086 0.00028 0.00179
F14 -0.00063 0.00011 0.00054
F15 -0.00068 0.00029 0.00248
F16 0.00252 -0.00264 0.00080
Sn1 -0.00145 0.00773 -0.00707
Sn2 -0.00074 -0.00523 0.00421
Sn3 -0.00058 -0.00048 -0.00384
Sn4 0.00300 -0.00022 -0.00172

F1 moved by 0.00505 0.01412 0.00000
B1 -0.00115 -0.00312 -0.00471
B2 0.03772 0.06141 -0.02277
B3 -0.00012 0.00027 -0.00085
B4 -0.00018 0.00010 0.00375
O1 -0.00048 0.00427 -0.00134
O2 -0.00673 -0.01189 0.00531
F1 -0.06206 -0.08323 0.04916
F2 0.00098 0.00160 0.00205
F3 -0.00019 0.01371 -0.00093
F4 0.00066 0.00568 0.00336
F5 0.04894 0.02486 -0.04172
F6 -0.00148 0.00011 0.00045
F7 -0.00004 0.00135 0.00392
F8 -0.02064 -0.00163 0.01024
F9 0.00006 0.00086 -0.00104
F10 0.00232 -0.00031 -0.00313
F11 -0.00389 -0.00299 -0.00333
F12 -0.00038 -0.00099 -0.00231
F13 0.00013 0.00163 -0.00095
F14 -0.00092 0.00103 0.00090
F15 -0.00236 0.00027 -0.00056
F16 0.00170 -0.00140 -0.00081
Sn1 0.00062 -0.00428 0.00151
Sn2 0.00144 -0.00749 -0.00888
Sn3 0.00236 -0.00121 0.00667
Sn4 0.00371 0.00138 0.00601

F1 moved by -0.00505 -0.01412 0.00000
B1 0.00175 -0.00016 0.00345
B2 -0.03560 -0.06005 0.02190
B3 -0.00217 -0.00065 0.00145
B4 -0.00033 0.00159 -0.00008
O1 -0.00004 -0.00358 -0.00097
O2 0.00550 0.01676 -0.00818
F1 0.06040 0.08368 -0.04592
F2 -0.00022 -0.00002 -0.00167
F3 -0.00013 -0.01296 0.00318
F4 0.00283 -0.00414 -0.00229
F5 -0.05090 -0.02493 0.04348
F6 -0.00160 0.00093 -0.00059
F7 -0.00175 -0.00200 -0.00165
F8 0.02406 -0.00344 -0.01048
F9 -0.00085 0.00042 0.00127
F10 0.00197 -0.00007 -0.00151
F11 -0.00345 -0.00075 -0.00138
F12 -0.00031 0.00170 0.00143
F13 0.00062 0.00032 0.00094
F14 -0.00012 -0.00173 0.00093
F15 -0.00115 0.00018 0.00072
F16 0.00230 -0.00216 0.00009
Sn1 0.00004 0.00211 -0.00515
Sn2 -0.00405 0.01230 0.00320
Sn3 -0.00007 -0.00280 -0.00358
Sn4 0.00331 -0.00057 0.00139

F1 moved by 0.00139 0.00023 0.01493
B1 -0.00014 -0.00015 -0.00240
B2 -0.07072 0.00621 0.16002
B3 -0.00904 -0.02263 -0.00722
B4 -0.00123 0.00208 -0.01008
O1 0.00258 -0.00755 0.00446
O2 -0.00809 0.01309 0.08677
F1 0.14081 -0.00609 -0.25197
F2 0.00286 0.00305 -0.00127
F3 -0.00084 -0.00486 -0.00220
F4 0.00209 -0.00551 -0.00292
F5 -0.03436 -0.02391 0.00885
F6 -0.00148 -0.00048 0.00193
F7 -0.00163 0.00303 0.00248
F8 -0.02301 0.01651 -0.00534
F9 -0.00250 0.00020 0.00615
F10 -0.00022 0.00461 0.00507
F11 -0.00213 -0.00064 0.00282
F12 -0.00211 0.00257 0.00519
F13 0.00133 -0.00014 0.00431
F14 -0.00064 0.00400 -0.00133
F15 0.00269 0.00082 0.00572
F16 0.00326 -0.00398 0.00281
Sn1 -0.00025 0.01272 -0.00623
Sn2 -0.00019 -0.00228 0.01421
Sn3 0.00052 0.00931 -0.00939
Sn4 0.00248 -0.00001 -0.01042

F1 moved by -0.00139 -0.00023 -0.01493
B1 0.00076 -0.00315 0.00100
B2 0.06070 -0.00437 -0.14900
B3 0.00658 0.02181 0.00800
B4 0.00073 -0.00041 0.01377
O1 -0.00312 0.00840 -0.00674
O2 0.00632 -0.00769 -0.08595
F1 -0.13065 0.00531 0.24170
F2 -0.00212 -0.00152 0.00172
F3 0.00029 0.00514 0.00483
F4 0.00141 0.00725 0.00415
F5 0.03365 0.02427 -0.00884
F6 -0.00159 0.00151 -0.00204
F7 -0.00015 -0.00379 -0.00022
F8 0.02640 -0.02130 0.00470
F9 0.00170 0.00108 -0.00593
F10 0.00450 -0.00486 -0.00964
F11 -0.00520 -0.00315 -0.00752
F12 0.00140 -0.00190 -0.00611
F13 -0.00059 0.00211 -0.00433
F14 -0.00041 -0.00461 0.00302
F15 -0.00617 -0.00034 -0.00558
F16 0.00074 0.00043 -0.00354
Sn1 0.00098 -0.01513 0.00225
Sn2 -0.00246 0.00716 -0.02016
Sn3 0.00179 -0.01312 0.01260
Sn4 0.00454 0.00085 0.01785

F2 moved by 0.01500 -0.00001 -0.00005
B1 0.08716 -0.01249 -0.05456
B2 0.00480 -0.00148 -0.00033
B3 -0.00091 -0.00137 0.00398
B4 0.00213 0.00182 0.00703
O1 -0.01024 -0.01442 -0.01244
O2 -0.00142 0.00285 -0.00237
F1 -0.00086 0.00069 0.00399
F2 -0.19535 0.04099 0.12309
F3 0.00101 -0.00275 0.00648
F4 0.00250 0.00210 0.00471
F5 -0.00088 0.00049 0.00038
F6 0.00408 0.01236 -0.03721
F7 0.11235 -0.02353 -0.01577
F8 0.00010 0.00327 -0.00154
F9 0.00048 0.00063 -0.00324
F10 0.00277 0.00006 -0.00397
F11 -0.00416 -0.00348 -0.00542
F12 0.00046 -0.00097 -0.00230
F13 0.00003 -0.00031 -0.00049
F14 -0.00124 0.00103 -0.00130
F15 -0.00278 0.00087 -0.00192
F16 0.00182 -0.00135 -0.00194
Sn1 -0.00079 0.00070 -0.00808
Sn2 -0.00591 -0.00482 -0.01218
Sn3 0.00072 -0.00052 0.00641
Sn4 0.00414 -0.00038 0.00897

F2 moved by -0.01500 0.00001 0.00005
B1 -0.08123 0.00664 0.04506
B2 -0.00314 0.00241 -0.00028
B3 -0.00147 0.00074 -0.00347
B4 -0.00280 -0.00010 -0.00360
O1 0.00946 0.01567 0.01072
O2 0.00018 0.00215 0.00031
F1 -0.00113 -0.00047 -0.00098
F2 0.18977 -0.03614 -0.11372
F3 -0.00157 0.00306 -0.00412
F4 0.00105 -0.00063 -0.00364
F5 0.00030 -0.00018 0.00016
F6 -0.00765 -0.01133 0.03701
F7 -0.11194 0.02169 0.01673
F8 0.00297 -0.00785 0.00151
F9 -0.00129 0.00064 0.00362
F10 0.00149 -0.00039 -0.00058
F11 -0.00316 -0.00024 0.00079
F12 -0.00118 0.00171 0.00147
F13 0.00074 0.00228 0.00053
F14 0.00020 -0.00170 0.00311
F15 -0.00068 -0.00042 0.00215
F16 0.00222 -0.00226 0.00125
Sn1 0.00145 -0.00289 0.00442
Sn2 0.00299 0.00977 0.00674
Sn3 0.00159 -0.00338 -0.00346
Sn4 0.00286 0.00119 -0.00174

F2 moved by 0.00505 0.01412 0.00000
B1 0.00229 0.06750 0.01304
B2 0.00283 -0.00183 -0.00440
B3 -0.00104 -0.00190 0.00224
B4 -0.00813 0.00276 -0.00390
O1 -0.01146 0.02689 0.03877
O2 -0.00070 0.00282 -0.00058
F1 -0.00050 0.00096 0.00445
F2 -0.02771 -0.09607 0.00412
F3 -0.00274 0.01499 -0.00027
F4 0.00114 0.00466 0.00352
F5 0.00005 -0.00035 0.00212
F6 0.01626 0.00240 -0.04600
F7 0.02256 -0.01740 0.00167
F8 0.00036 0.00257 -0.00041
F9 0.00001 0.00053 0.00281
F10 0.00256 0.00025 -0.00317
F11 -0.00400 -0.00323 -0.00459
F12 0.00024 -0.00086 -0.00152
F13 0.00173 0.00319 -0.00004
F14 -0.00102 0.00089 -0.00076
F15 -0.00245 0.00086 -0.00115
F16 0.00296 -0.00324 -0.00031
Sn1 0.00077 -0.01579 -0.00501
Sn2 0.00117 0.00924 -0.01174
Sn3 0.00069 0.00023 0.00341
Sn4 0.00413 -0.00010 0.00770

F2 moved by -0.00505 -0.01412 0.00000
B1 -0.00177 -0.07020 -0.01386
B2 -0.00119 0.00270 0.00373
B3 -0.00135 0.00126 -0.00173
B4 0.00759 -0.00110 0.00733
O1 0.01128 -0.02620 -0.04162
O2 -0.00053 0.00220 -0.00146
F1 -0.00144 -0.00075 -0.00145
F2 0.02955 0.09827 -0.00424
F3 0.00245 -0.01516 0.00288
F4 0.00237 -0.00310 -0.00243
F5 -0.00061 0.00067 -0.00153
F6 -0.01941 -0.00174 0.04548
F7 -0.02540 0.01686 0.00072
F8 0.00271 -0.00708 0.00037
F9 -0.00084 0.00074 -0.00249
F10 0.00170 -0.00057 -0.00138
F11 -0.00332 -0.00049 -0.00004
F12 -0.00096 0.00160 0.00070
F13 -0.00096 -0.00121 0.00008
F14 -0.00003 -0.00154 0.00256
F15 -0.00100 -0.00041 0.00139
F16 0.00105 -0.00035 -0.00035
Sn1 -0.00011 0.01359 0.00143
Sn2 -0.00424 -0.00482 0.00686
Sn3 0.00161 -0.00412 -0.00046
Sn4 0.00287 0.00094 -0.00050

F2 moved by 0.00139 0.00023 0.01493
B1 -0.03296 0.01173 0.11237
B2 -0.00571 -0.00131 -0.00593
B3 -0.00189 0.00015 -0.00743
B4 -0.00821 -0.00054 -0.01319
O1 -0.01134 0.05246 0.03759
O2 0.00163 0.00264 0.00377
F1 0.00105 0.00142 0.00005
F2 0.09523 -0.03320 -0.21400
F3 0.00000 -0.01496 -0.00611
F4 0.00371 -0.00307 -0.00837
F5 0.00224 0.00120 0.00792
F6 -0.03917 -0.02421 0.06175
F7 -0.01651 0.00617 -0.01428
F8 0.00324 -0.00773 0.00235
F9 -0.00205 0.00029 0.00831
F10 0.00081 -0.00033 0.00132
F11 -0.00272 0.00094 0.00335
F12 -0.00172 0.00281 0.00361
F13 0.00182 0.00358 0.00146
F14 0.00038 -0.00219 0.00464
F15 0.00042 -0.00076 0.00420
F16 0.00326 -0.00345 0.00244
Sn1 0.00126 -0.00544 0.01970
Sn2 0.00351 0.01512 0.01106
Sn3 0.00122 -0.00298 -0.00935
Sn4 0.00252 0.00166 -0.00725

F2 moved by -0.00139 -0.00023 -0.01493
B1 0.04265 -0.01848 -0.12339
B2 0.00728 0.00213 0.00534
B3 -0.00050 -0.00080 0.00795
B4 0.00768 0.00219 0.01665
O1 0.01138 -0.05288 -0.04027
O2 -0.00285 0.00239 -0.00582
F1 -0.00301 -0.00120 0.00292
F2 -0.10460 0.03836 0.22525
F3 -0.00051 0.01506 0.00839
F4 -0.00016 0.00457 0.00935
F5 -0.00273 -0.00083 -0.00707
F6 0.03754 0.02615 -0.06367
F7 0.01390 -0.00655 0.01708
F8 -0.00016 0.00319 -0.00238
F9 0.00122 0.00100 -0.00797
F10 0.00346 0.00000 -0.00587
F11 -0.00460 -0.00467 -0.00799
F12 0.00100 -0.00207 -0.00443
F13 -0.00106 -0.00161 -0.00141
F14 -0.00143 0.00154 -0.00285
F15 -0.00388 0.00122 -0.00396
F16 0.00076 -0.00014 -0.00310
Sn1 -0.00062 0.00341 -0.02338
Sn2 -0.00630 -0.01025 -0.01612
Sn3 0.00107 -0.00091 0.01228
Sn4 0.00448 -0.00084 0.01447

F3 moved by 0.01500 -0.00001 -0.00005
B1 0.00192 -0.00269 -0.00059
B2 -0.00130 0.00247 0.00173
B3 -0.00083 0.00021 0.00038
B4 -0.00095 0.00018 0.00311
O1 -0.00091 0.00049 -0.00081
O2 -0.00035 0.00176 -0.00104
F1 -0.00038 -0.00008 0.00085
F2 0.00175 -0.00240 0.00032
F3 -0.06702 -0.00024 -0.01133
F4 0.03920 0.00658 0.01002
F5 0.00224 0.00050 0.00021
F6 -0.00223 -0.00024 -0.00015
F7 0.00401 0.00322 0.00256
F8 0.00439 -0.00324 0.00076
F9 0.00012 0.00087 -0.00081
F10 0.00223 -0.00010 -0.00259
F11 -0.00399 -0.00296 -0.00354
F12 0.00019 -0.00063 -0.00135
F13 -0.00010 0.00191 -0.00111
F14 -0.00034 -0.00095 0.00113
F15 -0.00191 0.00031 -0.00023
F16 0.00182 -0.00149 -0.00080
Sn1 0.01064 0.00643 0.00869
Sn2 0.00752 -0.01022 -0.01433
Sn3 0.00058 -0.00067 0.00335
Sn4 0.00373 0.00095 0.00556

F3 moved by -0.01500 0.00001 0.00005
B1 -0.00123 -0.00047 -0.00054
B2 0.00281 -0.00161 -0.00230
B3 -0.00155 -0.00085 0.00010
B4 0.00042 0.00154 0.00039
O1 0.00044 0.00010 -0.00136
O2 -0.00085 0.00326 -0.00099
F1 -0.00151 0.00039 0.00206
F2 -0.00080 0.00401 -0.00010
F3 0.07040 -0.00055 0.01381
F4 -0.03596 -0.00562 -0.00984
F5 -0.00275 -0.00010 0.00039
F6 -0.00085 0.00133 -0.00002
F7 -0.00585 -0.00367 -0.00047
F8 -0.00123 -0.00136 -0.00073
F9 -0.00095 0.00040 0.00116
F10 0.00203 -0.00024 -0.00194
F11 -0.00332 -0.00073 -0.00106
F12 -0.00092 0.00141 0.00056
F13 0.00089 -0.00001 0.00118
F14 -0.00067 0.00026 0.00067
F15 -0.00153 0.00012 0.00050
F16 0.00221 -0.00211 0.00011
Sn1 -0.00991 -0.00849 -0.01242
Sn2 -0.01429 0.01640 0.00973
Sn3 0.00173 -0.00325 -0.00047
Sn4 0.00326 -0.00017 0.00159

F3 moved by 0.00505 0.01412 0.00000
B1 0.00056 -0.00447 0.01710
B2 -0.00563 -0.00391 0.00360
B3 -0.00155 0.00169 -0.00387
B4 0.00225 0.00503 0.00201
O1 -0.00227 -0.00594 -0.00854
O2 0.00029 0.00298 -0.00020
F1 0.00352 0.01153 -0.00394
F2 -0.00205 0.01597 -0.01407
F3 -0.02319 -0.07891 -0.03578
F4 0.01976 -0.00300 0.00360
F5 0.00287 0.00522 0.00174
F6 -0.00047 0.00512 -0.00343
F7 0.00203 0.00727 -0.00804
F8 0.00200 -0.00349 -0.00077
F9 -0.00123 -0.00011 0.00114
F10 0.00109 -0.00073 -0.00005
F11 -0.00290 0.00018 0.00002
F12 -0.00129 0.00302 0.00250
F13 0.00092 -0.00254 0.00254
F14 -0.00011 -0.00346 0.00358
F15 -0.00010 -0.00075 0.00268
F16 0.00193 -0.00211 -0.00051
Sn1 0.00222 0.03958 0.03804
Sn2 -0.00283 0.01719 0.00634
Sn3 0.00145 -0.00385 -0.00373
Sn4 0.00275 -0.00154 -0.00199

F3 moved by -0.00505 -0.01412 0.00000
B1 0.00004 0.00127 -0.01835
B2 0.00731 0.00471 -0.00425
B3 -0.00083 -0.00237 0.00446
B4 -0.00279 -0.00337 0.00155
O1 0.00177 0.00662 0.00636
O2 -0.00152 0.00205 -0.00187
F1 -0.00562 -0.01185 0.00711
F2 0.00264 -0.01400 0.01418
F3 0.02313 0.08022 0.04103
F4 -0.01658 0.00462 -0.00267
F5 -0.00344 -0.00484 -0.00112
F6 -0.00261 -0.00409 0.00330
F7 -0.00365 -0.00772 0.01019
F8 0.00102 -0.00098 0.00073
F9 0.00042 0.00139 -0.00086
F10 0.00319 0.00041 -0.00454
F11 -0.00444 -0.00394 -0.00470
F12 0.00059 -0.00231 -0.00337
F13 -0.00017 0.00450 -0.00251
F14 -0.00092 0.00283 -0.00186
F15 -0.00338 0.00121 -0.00248
F16 0.00209 -0.00148 -0.00019
Sn1 -0.00151 -0.04304 -0.04431
Sn2 0.00017 -0.01222 -0.01192
Sn3 0.00084 -0.00001 0.00676
Sn4 0.00426 0.00237 0.00931

F3 moved by 0.00139 0.00023 0.01493
B1 0.00242 0.00201 0.00958
B2 -0.00224 0.00164 -0.00233
B3 -0.00179 0.00485 -0.01068
B4 -0.00186 0.00172 -0.00680
O1 0.00259 -0.00179 0.00974
O2 0.00077 0.00104 0.00299
F1 -0.00124 -0.00176 -0.00213
F2 0.00572 -0.00278 -0.00764
F3 -0.01923 -0.03545 -0.10263
F4 0.01438 -0.00041 -0.00315
F5 0.00111 0.00282 0.00240
F6 -0.00037 0.00367 -0.00134
F7 -0.00734 -0.00073 -0.00540
F8 0.00389 -0.00416 0.00067
F9 -0.00230 0.00030 0.00569
F10 -0.00028 -0.00118 0.00303
F11 -0.00251 0.00093 0.00215
F12 -0.00171 0.00394 0.00446
F13 0.00146 -0.00117 0.00381
F14 -0.00224 -0.00427 0.01485
F15 0.00150 -0.00159 0.00536
F16 0.00330 -0.00358 0.00177
Sn1 0.00105 0.03718 0.06325
Sn2 0.00118 0.00278 0.02877
Sn3 0.00134 -0.00338 -0.00872
Sn4 0.00242 -0.00064 -0.00770

F3 moved by -0.00139 -0.00023 -0.01493
B1 -0.00184 -0.00529 -0.01111
B2 0.00387 -0.00074 0.00183
B3 -0.00059 -0.00540 0.01124
B4 0.00142 0.00006 0.01046
O1 -0.00320 0.00252 -0.01257
O2 -0.00203 0.00395 -0.00511
F1 -0.00069 0.00196 0.00505
F2 -0.00493 0.00438 0.00815
F3 0.01928 0.03925 0.10915
F4 -0.01109 0.00184 0.00432
F5 -0.00167 -0.00246 -0.00184
F6 -0.00272 -0.00266 0.00124
F7 0.00559 0.00014 0.00777
F8 -0.00080 -0.00034 -0.00073
F9 0.00150 0.00097 -0.00547
F10 0.00455 0.00084 -0.00759
F11 -0.00482 -0.00469 -0.00684
F12 0.00102 -0.00324 -0.00534
F13 -0.00072 0.00310 -0.00378
F14 0.00110 0.00357 -0.01263
F15 -0.00496 0.00204 -0.00516
F16 0.00068 0.00002 -0.00249
Sn1 -0.00069 -0.04293 -0.07106
Sn2 -0.00376 0.00210 -0.03436
Sn3 0.00094 -0.00050 0.01180
Sn4 0.00459 0.00147 0.01505

F4 moved by 0.01500 -0.00001 -0.00005
B1 -0.00624 -0.00589 -0.00515
B2 0.00304 -0.00049 -0.00010
B3 -0.00091 -0.00036 0.00171
B4 0.00301 0.00271 0.00445
O1 0.00345 0.00713 -0.00623
O2 -0.00128 0.00265 -0.00208
F1 -0.00087 -0.00116 0.00190
F2 0.00108 -0.00013 0.00217
F3 0.03745 0.00627 0.01090
F4 -0.07881 0.00053 -0.00001
F5 -0.00130 -0.00022 -0.00012
F6 0.00155 0.00197 0.00152
F7 0.00364 -0.00687 0.00343
F8 -0.00004 -0.00098 -0.00270
F9 -0.00045 0.00041 -0.00110
F10 0.00248 -0.00005 -0.00297
F11 -0.00406 -0.00251 -0.00306
F12 0.00002 -0.00057 -0.00150
F13 0.00069 -0.00086 0.00153
F14 -0.00092 0.00024 0.00004
F15 -0.00236 0.00052 -0.00094
F16 0.00158 -0.00187 -0.00060
Sn1 0.02468 -0.01148 -0.01496
Sn2 0.00963 0.01174 0.00521
Sn3 0.00093 -0.00175 0.00325
Sn4 0.00403 0.00099 0.00538

F4 moved by -0.01500 0.00001 0.00005
B1 0.00682 0.00257 0.00367
B2 -0.00129 0.00136 -0.00049
B3 -0.00145 -0.00029 -0.00105
B4 -0.00348 -0.00101 -0.00075
O1 -0.00392 -0.00629 0.00380
O2 0.00002 0.00235 -0.00003
F1 -0.00112 0.00126 0.00119
F2 -0.00035 0.00170 -0.00167
F3 -0.03771 -0.00542 -0.00752
F4 0.07698 0.00157 0.00168
F5 0.00067 0.00049 0.00067
F6 -0.00465 -0.00099 -0.00163
F7 -0.00532 0.00628 -0.00107
F8 0.00312 -0.00345 0.00254
F9 -0.00034 0.00088 0.00129
F10 0.00182 -0.00027 -0.00165
F11 -0.00329 -0.00128 -0.00167
F12 -0.00070 0.00123 0.00058
F13 0.00002 0.00285 -0.00154
F14 -0.00014 -0.00085 0.00169
F15 -0.00114 -0.00005 0.00109
F16 0.00241 -0.00168 -0.00014
Sn1 -0.01892 0.00800 0.00985
Sn2 -0.01236 -0.00673 -0.01080
Sn3 0.00134 -0.00209 -0.00010
Sn4 0.00299 -0.00015 0.00206

F4 moved by 0.00505 0.01412 0.00000
B1 0.00385 -0.00764 0.00629
B2 -0.00043 -0.00546 0.00478
B3 -0.00131 0.00173 -0.00334
B4 0.00285 0.00510 0.00122
O1 0.00621 -0.00158 -0.00748
O2 -0.00060 0.00340 -0.00136
F1 -0.00230 0.00509 -0.00437
F2 0.00191 0.00391 -0.00294
F3 0.01834 -0.00382 0.00289
F4 -0.02527 -0.06704 -0.03504
F5 0.00236 0.00468 0.00087
F6 -0.00162 0.00589 -0.00097
F7 -0.00869 0.00913 -0.00285
F8 0.00106 -0.00217 -0.00628
F9 -0.00179 -0.00034 0.00198
F10 0.00134 -0.00071 -0.00039
F11 -0.00282 0.00064 0.00068
F12 -0.00163 0.00306 0.00239
F13 -0.00032 -0.00273 0.00330
F14 0.00033 -0.00295 0.00371
F15 -0.00033 -0.00074 0.00229
F16 0.00223 -0.00250 0.00024
Sn1 0.00134 0.02059 0.00568
Sn2 0.00051 0.04053 0.03511
Sn3 0.00207 -0.00485 -0.00365
Sn4 0.00273 -0.00126 -0.00275

F4 moved by -0.00505 -0.01412 0.00000
B1 -0.00325 0.00448 -0.00752
B2 0.00208 0.00629 -0.00538
B3 -0.00107 -0.00236 0.00388
B4 -0.00331 -0.00336 0.00233
O1 -0.00656 0.00228 0.00504
O2 -0.00064 0.00162 -0.00071
F1 0.00037 -0.00490 0.00736
F2 -0.00114 -0.00232 0.00335
F3 -0.01848 0.00398 -0.00029
F4 0.02846 0.06649 0.03367
F5 -0.00294 -0.00435 -0.00029
F6 -0.00149 -0.00491 0.00079
F7 0.00669 -0.00952 0.00511
F8 0.00202 -0.00228 0.00623
F9 0.00096 0.00160 -0.00169
F10 0.00293 0.00038 -0.00417
F11 -0.00450 -0.00437 -0.00533
F12 0.00092 -0.00232 -0.00323
F13 0.00103 0.00468 -0.00323
F14 -0.00137 0.00229 -0.00193
F15 -0.00313 0.00119 -0.00207
F16 0.00178 -0.00109 -0.00094
Sn1 -0.00075 -0.02283 -0.00945
Sn2 -0.00312 -0.03369 -0.03818
Sn3 0.00024 0.00095 0.00664
Sn4 0.00427 0.00206 0.01002

F4 moved by 0.00139 0.00023 0.01493
B1 -0.00053 0.00211 0.01066
B2 -0.00450 0.00111 -0.00220
B3 -0.00171 0.00005 -0.00693
B4 0.00285 0.00620 -0.00793
O1 -0.00582 -0.00574 0.00144
O2 0.00135 0.00257 0.00276
F1 0.00131 0.00223 -0.00236
F2 0.00462 0.00244 -0.00899
F3 0.01334 0.00042 -0.00263
F4 -0.00690 -0.03768 -0.08637
F5 0.00281 0.00292 0.00216
F6 -0.00122 0.00273 -0.00092
F7 -0.00154 -0.00294 -0.00490
F8 0.00215 -0.00641 0.01027
F9 -0.00310 -0.00048 0.00588
F10 0.00082 -0.00038 0.00134
F11 -0.00248 0.00121 0.00234
F12 -0.00202 0.00355 0.00394
F13 -0.00366 -0.00107 0.00963
F14 0.00033 -0.00256 0.00435
F15 0.00035 -0.00078 0.00404
F16 0.00278 -0.00429 0.00187
Sn1 -0.00195 0.00677 0.02418
Sn2 -0.00186 0.03247 0.05344
Sn3 0.00202 -0.00353 -0.00829
Sn4 0.00258 -0.00093 -0.00677

F4 moved by -0.00139 -0.00023 -0.01493
B1 0.00111 -0.00536 -0.01196
B2 0.00609 -0.00022 0.00163
B3 -0.00068 -0.00072 0.00747
B4 -0.00343 -0.00458 0.01145
O1 0.00541 0.00639 -0.00366
O2 -0.00257 0.00245 -0.00481
F1 -0.00326 -0.00205 0.00534
F2 -0.00380 -0.00083 0.00932
F3 -0.01358 -0.00004 0.00502
F4 0.00988 0.03648 0.08492
F5 -0.00336 -0.00259 -0.00158
F6 -0.00185 -0.00172 0.00079
F7 -0.00023 0.00227 0.00723
F8 0.00088 0.00173 -0.00986
F9 0.00230 0.00177 -0.00558
F10 0.00344 0.00005 -0.00590
F11 -0.00484 -0.00494 -0.00699
F12 0.00130 -0.00280 -0.00477
F13 0.00455 0.00305 -0.00993
F14 -0.00137 0.00192 -0.00258
F15 -0.00380 0.00123 -0.00380
F16 0.00123 0.00072 -0.00256
Sn1 0.00255 -0.00885 -0.02788
Sn2 -0.00064 -0.02476 -0.05657
Sn3 0.00029 -0.00036 0.01124
Sn4 0.00442 0.00175 0.01400

F5 moved by 0.01500 -0.00001 -0.00005
B1 0.00061 -0.00198 -0.00376
B2 0.11250 0.07954 0.00172
B3 -0.00351 -0.01304 -0.00048
B4 -0.00014 0.00065 -0.00026
O1 0.00000 0.00165 0.00043
O2 0.02642 0.04872 0.03353
F1 0.03894 0.03961 -0.03749
F2 -0.00019 0.00135 0.00272
F3 0.00224 0.00257 0.00233
F4 0.00080 0.00390 0.00366
F5 -0.17011 -0.14968 -0.00043
F6 -0.00147 -0.00003 0.00107
F7 0.00018 -0.00114 0.00314
F8 -0.01172 -0.01471 0.00074
F9 -0.00104 0.00053 0.00157
F10 0.00183 0.00157 -0.00071
F11 -0.00338 -0.00087 -0.00080
F12 -0.00011 -0.00026 -0.00380
F13 0.00035 0.00102 0.00058
F14 0.00029 0.00549 -0.00201
F15 0.00118 0.00140 0.00186
F16 0.00208 -0.00199 0.00007
Sn1 0.00024 -0.00455 -0.00057
Sn2 -0.00313 -0.00240 -0.00857
Sn3 0.00414 0.00091 0.00280
Sn4 0.00304 0.00172 0.00266

F5 moved by -0.01500 0.00001 0.00005
B1 0.00000 -0.00129 0.00246
B2 -0.10823 -0.07142 -0.00258
B3 0.00111 0.01249 0.00115
B4 -0.00036 0.00104 0.00385
O1 -0.00050 -0.00100 -0.00269
O2 -0.02757 -0.04284 -0.03505
F1 -0.04037 -0.03831 0.03948
F2 0.00098 0.00024 -0.00232
F3 -0.00276 -0.00233 0.00010
F4 0.00275 -0.00243 -0.00261
F5 0.16595 0.14164 0.00127
F6 -0.00162 0.00107 -0.00121
F7 -0.00200 0.00054 -0.00084
F8 0.01483 0.00928 -0.00066
F9 0.00023 0.00074 -0.00129
F10 0.00245 -0.00189 -0.00385
F11 -0.00394 -0.00287 -0.00387
F12 -0.00060 0.00100 0.00292
F13 0.00040 0.00092 -0.00055
F14 -0.00133 -0.00617 0.00378
F15 -0.00466 -0.00096 -0.00168
F16 0.00192 -0.00159 -0.00078
Sn1 0.00041 0.00247 -0.00318
Sn2 0.00061 0.00743 0.00301
Sn3 -0.00164 -0.00490 0.00048
Sn4 0.00397 -0.00090 0.00465

F5 moved by 0.00505 0.01412 0.00000
B1 0.00022 -0.00168 -0.00280
B2 0.11207 0.20719 -0.00479
B3 -0.00196 -0.02236 -0.00511
B4 -0.00059 0.00046 0.00196
O1 -0.00026 0.00201 -0.00081
O2 0.04665 0.04877 0.04783
F1 0.04704 0.02592 -0.03803
F2 0.00053 0.00038 0.00200
F3 0.00085 0.00583 0.00394
F4 0.00113 0.00643 0.00413
F5 -0.20359 -0.35418 0.00427
F6 -0.00145 0.00011 0.00055
F7 0.00012 -0.00140 0.00272
F8 -0.00512 0.07929 -0.01368
F9 0.00000 0.00101 -0.00046
F10 0.00095 0.00318 0.00067
F11 -0.00385 -0.00544 -0.00400
F12 -0.00157 -0.00269 -0.00340
F13 0.00044 0.00128 -0.00004
F14 0.00071 0.01166 -0.00350
F15 0.00261 0.00300 0.00478
F16 0.00199 -0.00201 -0.00038
Sn1 0.00023 -0.00669 0.00185
Sn2 -0.00622 -0.01451 -0.00783
Sn3 0.00567 0.01079 0.00818
Sn4 0.00345 0.00362 0.00193

F5 moved by -0.00505 -0.01412 0.00000
B1 0.00043 -0.00159 0.00152
B2 -0.09388 -0.17903 0.00264
B3 -0.00040 0.02184 0.00567
B4 0.00008 0.00123 0.00168
O1 -0.00026 -0.00136 -0.00149
O2 -0.04677 -0.04310 -0.04891
F1 -0.04809 -0.02555 0.04024
F2 0.00028 0.00124 -0.00159
F3 -0.00142 -0.00568 -0.00160
F4 0.00243 -0.00497 -0.00311
F5 0.18465 0.32455 -0.00236
F6 -0.00164 0.00093 -0.00070
F7 -0.00196 0.00080 -0.00046
F8 0.00787 -0.08145 0.01323
F9 -0.00079 0.00027 0.00070
F10 0.00331 -0.00350 -0.00521
F11 -0.00349 0.00166 -0.00070
F12 0.00084 0.00341 0.00245
F13 0.00032 0.00066 0.00005
F14 -0.00182 -0.01266 0.00544
F15 -0.00602 -0.00254 -0.00454
F16 0.00201 -0.00156 -0.00034
Sn1 0.00042 0.00466 -0.00555
Sn2 0.00363 0.01932 0.00246
Sn3 -0.00326 -0.01483 -0.00496
Sn4 0.00356 -0.00276 0.00542

F5 moved by 0.00139 0.00023 0.01493
B1 0.00213 -0.00255 -0.00882
B2 0.01564 0.00918 0.07397
B3 -0.00058 -0.01229 -0.00134
B4 -0.00072 0.00127 -0.00657
O1 0.00113 0.00054 0.00417
O2 0.03687 0.05050 0.01845
F1 -0.03620 -0.02688 0.01068
F2 0.00045 0.00269 0.00778
F3 -0.00011 0.00195 0.00347
F4 0.00128 0.00189 0.00279
F5 -0.01960 -0.01386 -0.09827
F6 -0.00157 -0.00077 0.00313
F7 -0.00045 -0.00028 0.00296
F8 -0.00042 -0.01563 -0.01261
F9 -0.00213 0.00025 0.00472
F10 0.00184 0.00037 -0.00090
F11 -0.00302 0.00122 0.00169
F12 0.00069 0.00280 0.00872
F13 0.00065 0.00069 0.00262
F14 -0.00094 0.00266 -0.00262
F15 0.00132 0.00165 0.00308
F16 0.00267 -0.00310 0.00197
Sn1 0.00042 0.00046 -0.00946
Sn2 -0.00073 -0.00213 -0.00122
Sn3 -0.00146 0.00094 -0.00375
Sn4 0.00288 -0.00159 -0.00466

F5 moved by -0.00139 -0.00023 -0.01493
B1 -0.00158 -0.00070 0.00755
B2 -0.01463 -0.00930 -0.07462
B3 -0.00175 0.01176 0.00195
B4 0.00022 0.00044 0.01011
O1 -0.00163 0.00008 -0.00642
O2 -0.03732 -0.04469 -0.02047
F1 0.03452 0.02722 -0.00735
F2 0.00028 -0.00116 -0.00763
F3 -0.00042 -0.00175 -0.00103
F4 0.00225 -0.00036 -0.00167
F5 0.01847 0.01495 0.09802
F6 -0.00150 0.00181 -0.00326
F7 -0.00134 -0.00035 -0.00063
F8 0.00352 0.01043 0.01280
F9 0.00130 0.00102 -0.00441
F10 0.00245 -0.00073 -0.00371
F11 -0.00431 -0.00491 -0.00632
F12 -0.00138 -0.00204 -0.00925
F13 0.00011 0.00125 -0.00257
F14 -0.00011 -0.00332 0.00437
F15 -0.00480 -0.00121 -0.00289
F16 0.00135 -0.00049 -0.00266
Sn1 0.00024 -0.00250 0.00561
Sn2 -0.00190 0.00714 -0.00437
Sn3 0.00384 -0.00496 0.00692
Sn4 0.00413 0.00235 0.01193

F6 moved by 0.01500 -0.00001 -0.00005
B1 0.06348 0.00241 -0.00098
B2 0.00096 0.00073 -0.00084
B3 -0.00172 -0.00013 -0.00060
B4 -0.00032 -0.00177 0.00090
O1 -0.01052 0.02072 -0.00595
O2 -0.00047 0.00252 -0.00066
F1 -0.00113 0.00021 0.00154
F2 0.00647 0.01779 -0.03926
F3 -0.00094 0.00155 0.00247
F4 0.00486 -0.00039 0.00061
F5 -0.00022 0.00023 0.00022
F6 -0.08715 -0.00265 -0.00106
F7 0.02149 -0.03663 0.04533
F8 0.00150 -0.00247 0.00016
F9 -0.00034 0.00034 0.00019
F10 0.00196 -0.00024 -0.00193
F11 -0.00251 -0.00116 -0.00373
F12 -0.00065 0.00082 -0.00001
F13 0.00134 0.00184 -0.00031
F14 -0.00032 -0.00073 0.00151
F15 -0.00098 -0.00014 0.00129
F16 0.00751 0.00181 0.00230
Sn1 0.00090 -0.00396 -0.00079
Sn2 -0.00654 0.00155 -0.00523
Sn3 0.00139 -0.00187 0.00110
Sn4 0.00197 -0.00038 0.00371

F6 moved by -0.01500 0.00001 0.00005
B1 -0.06290 -0.00412 -0.00166
B2 0.00071 0.00014 0.00029
B3 -0.00065 -0.00051 0.00121
B4 -0.00037 0.00349 0.00243
O1 0.01033 -0.01938 0.00362
O2 -0.00078 0.00249 -0.00146
F1 -0.00084 -0.00002 0.00142
F2 -0.00525 -0.01619 0.03977
F3 0.00043 -0.00123 0.00002
F4 -0.00132 0.00196 0.00051
F5 -0.00036 0.00009 0.00033
F6 0.08347 0.00234 0.00163
F7 -0.02321 0.03542 -0.04227
F8 0.00156 -0.00199 -0.00023
F9 -0.00047 0.00095 0.00014
F10 0.00233 -0.00009 -0.00266
F11 -0.00484 -0.00262 -0.00097
F12 -0.00005 -0.00012 -0.00087
F13 -0.00054 0.00015 0.00040
F14 -0.00073 0.00010 0.00023
F15 -0.00251 0.00060 -0.00113
F16 -0.00357 -0.00565 -0.00312
Sn1 -0.00020 0.00174 -0.00295
Sn2 0.00384 0.00322 -0.00027
Sn3 0.00090 -0.00199 0.00196
Sn4 0.00504 0.00120 0.00360

F6 moved by 0.00505 0.01412 0.00000
B1 0.02506 0.18252 -0.09881
B2 0.00162 0.00090 0.00217
B3 -0.00042 -0.00060 0.00293
B4 -0.01058 -0.00650 -0.01559
O1 0.01271 0.09194 -0.01723
O2 -0.00129 0.00218 -0.00288
F1 -0.00088 -0.00034 0.00058
F2 0.01352 0.00480 -0.03787
F3 -0.00123 0.00552 0.00467
F4 0.00423 0.00534 0.00252
F5 -0.00079 -0.00004 -0.00089
F6 -0.03238 -0.27225 0.16933
F7 -0.02147 0.00431 -0.01864
F8 0.00135 -0.00122 -0.00072
F9 -0.00053 0.00196 0.00393
F10 0.00276 0.00026 -0.00348
F11 -0.00469 -0.00486 -0.00645
F12 0.00022 -0.00156 -0.00192
F13 0.00619 0.01233 0.00178
F14 -0.00093 0.00040 -0.00050
F15 -0.00306 0.00103 -0.00213
F16 0.00672 -0.00048 0.00428
Sn1 -0.00033 -0.02248 -0.00246
Sn2 -0.00175 -0.00515 0.00292
Sn3 0.00137 -0.00007 0.00411
Sn4 0.00459 0.00205 0.01033

F6 moved by -0.00505 -0.01412 0.00000
B1 -0.02355 -0.19969 0.11170
B2 0.00006 -0.00003 -0.00281
B3 -0.00197 -0.00004 -0.00237
B4 0.01002 0.00784 0.01930
O1 -0.01352 -0.09424 0.01565
O2 0.00006 0.00283 0.00082
F1 -0.00111 0.00052 0.00244
F2 -0.01251 -0.00279 0.03825
F3 0.00070 -0.00515 -0.00213
F4 -0.00066 -0.00367 -0.00131
F5 0.00021 0.00035 0.00147
F6 0.02882 0.28896 -0.18387
F7 0.01950 -0.00433 0.02060
F8 0.00171 -0.00325 0.00068
F9 -0.00026 -0.00064 -0.00369
F10 0.00152 -0.00059 -0.00110
F11 -0.00265 0.00110 0.00184
F12 -0.00093 0.00227 0.00106
F13 -0.00536 -0.01003 -0.00191
F14 -0.00012 -0.00104 0.00227
F15 -0.00040 -0.00058 0.00235
F16 -0.00284 -0.00307 -0.00504
Sn1 0.00091 0.02034 -0.00155
Sn2 -0.00090 0.00985 -0.00847
Sn3 0.00092 -0.00382 -0.00112
Sn4 0.00239 -0.00111 -0.00307

F6 moved by 0.00139 0.00023 0.01493
B1 0.00577 -0.12037 0.16503
B2 -0.00114 0.00016 -0.00812
B3 -0.00268 0.00041 -0.00683
B4 0.00490 -0.00423 0.01428
O1 -0.00505 -0.00089 -0.02209
O2 0.00124 0.00258 0.00422
F1 -0.00131 0.00077 0.00344
F2 -0.03628 -0.03346 0.06372
F3 -0.00039 -0.00323 0.00011
F4 0.00365 -0.00078 -0.00042
F5 0.00085 0.00042 0.00333
F6 -0.01125 0.18978 -0.25142
F7 0.03600 -0.04070 0.03524
F8 0.00225 -0.00463 0.00222
F9 -0.00030 0.00087 -0.00141
F10 0.00086 -0.00067 0.00077
F11 -0.00320 0.00168 0.00992
F12 -0.00167 0.00284 0.00259
F13 -0.00214 -0.00288 -0.00292
F14 0.00036 -0.00213 0.00459
F15 0.00092 -0.00126 0.00495
F16 0.00362 0.00443 -0.00076
Sn1 0.00239 0.00051 0.00779
Sn2 -0.00059 0.01288 -0.01470
Sn3 0.00074 -0.00464 -0.00796
Sn4 0.00249 0.00252 -0.00559

F6 moved by -0.00139 -0.00023 -0.01493
B1 -0.00552 0.10504 -0.15937
B2 0.00279 0.00070 0.00763
B3 0.00033 -0.00106 0.00747
B4 -0.00551 0.00595 -0.01105
O1 0.00472 0.00249 0.01962
O2 -0.00250 0.00243 -0.00637
F1 -0.00063 -0.00057 -0.00054
F2 0.03579 0.03391 -0.06153
F3 -0.00010 0.00342 0.00224
F4 -0.00010 0.00226 0.00146
F5 -0.00143 -0.00009 -0.00279
F6 0.00877 -0.17547 0.24283
F7 -0.03697 0.03904 -0.03252
F8 0.00081 0.00016 -0.00231
F9 -0.00054 0.00038 0.00176
F10 0.00343 0.00035 -0.00537
F11 -0.00408 -0.00547 -0.01499
F12 0.00097 -0.00214 -0.00346
F13 0.00293 0.00491 0.00305
F14 -0.00142 0.00151 -0.00286
F15 -0.00442 0.00174 -0.00481
F16 0.00030 -0.00815 0.00011
Sn1 -0.00168 -0.00252 -0.01142
Sn2 -0.00206 -0.00791 0.00918
Sn3 0.00158 0.00080 0.01107
Sn4 0.00454 -0.00171 0.01294

F7 moved by 0.01500 -0.00001 -0.00005
B1 0.17280 -0.01400 0.06396
B2 -0.00081 0.00159 -0.00102
B3 -0.00141 0.00117 -0.00384
B4 -0.00639 0.00253 -0.01232
O1 0.04335 0.03434 0.03884
O2 0.00002 0.00213 0.00059
F1 -0.00068 0.00087 0.00067
F2 0.11155 -0.01330 -0.02472
F3 0.00465 0.00142 -0.00573
F4 0.00620 -0.00905 -0.00035
F5 0.00080 0.00087 0.00061
F6 0.02088 -0.02898 0.03463
F7 -0.34407 0.02767 -0.10214
F8 0.00174 -0.00583 0.00088
F9 -0.00126 0.00038 0.00450
F10 0.00143 -0.00039 -0.00042
F11 -0.00304 -0.00020 0.00066
F12 -0.00120 0.00180 0.00149
F13 0.00289 0.00432 0.00261
F14 0.00056 -0.00242 0.00395
F15 -0.00051 -0.00053 0.00233
F16 0.00567 -0.00421 -0.00081
Sn1 -0.00007 -0.00595 0.00739
Sn2 -0.01717 0.00859 -0.00653
Sn3 0.00161 -0.00318 -0.00351
Sn4 0.00248 0.00033 -0.00173

F7 moved by -0.01500 0.00001 0.00005
B1 -0.19682 0.01382 -0.07737
B2 0.00242 -0.00070 0.00045
B3 -0.00097 -0.00181 0.00439
B4 0.00592 -0.00089 0.01588
O1 -0.04440 -0.03434 -0.04197
O2 -0.00126 0.00288 -0.00268
F1 -0.00129 -0.00070 0.00226
F2 -0.11268 0.01599 0.02621
F3 -0.00515 -0.00116 0.00817
F4 -0.00274 0.01047 0.00145
F5 -0.00137 -0.00055 -0.00004
F6 -0.02377 0.03039 -0.03522
F7 0.36906 -0.03210 0.11705
F8 0.00133 0.00130 -0.00093
F9 0.00044 0.00090 -0.00424
F10 0.00284 0.00006 -0.00415
F11 -0.00428 -0.00353 -0.00532
F12 0.00048 -0.00107 -0.00234
F13 -0.00216 -0.00240 -0.00259
F14 -0.00160 0.00177 -0.00217
F15 -0.00295 0.00098 -0.00211
F16 -0.00167 0.00063 0.00009
Sn1 0.00069 0.00382 -0.01118
Sn2 0.01473 -0.00354 0.00082
Sn3 0.00070 -0.00072 0.00652
Sn4 0.00453 0.00049 0.00899

F7 moved by 0.00505 0.01412 0.00000
B1 0.05470 0.05303 0.01494
B2 0.00235 0.00051 -0.00237
B3 -0.00109 -0.00085 0.00024
B4 -0.00317 0.00272 -0.01080
O1 0.04691 0.02141 0.03925
O2 -0.00061 0.00242 -0.00033
F1 -0.00145 0.00226 0.00452
F2 0.01742 -0.01368 -0.00034
F3 0.00453 0.00683 -0.00182
F4 -0.00282 0.00892 -0.00178
F5 -0.00072 -0.00042 0.00052
F6 -0.02800 0.00680 -0.02304
F7 -0.09291 -0.07856 -0.01743
F8 0.00120 -0.00209 0.00009
F9 -0.00088 0.00060 0.00265
F10 0.00221 0.00005 -0.00222
F11 -0.00375 -0.00221 -0.00270
F12 -0.00030 0.00003 -0.00047
F13 0.00232 0.00483 0.00228
F14 -0.00055 -0.00010 0.00065
F15 -0.00193 0.00044 -0.00016
F16 0.00421 -0.00520 0.00093
Sn1 0.00099 -0.01588 -0.00174
Sn2 -0.00376 0.00925 -0.00706
Sn3 0.00117 -0.00118 0.00116
Sn4 0.00394 0.00004 0.00502

F7 moved by -0.00505 -0.01412 0.00000
B1 -0.05407 -0.05532 -0.01623
B2 -0.00066 0.00037 0.00173
B3 -0.00129 0.00020 0.00032
B4 0.00265 -0.00104 0.01437
O1 -0.04849 -0.02077 -0.04250
O2 -0.00063 0.00259 -0.00174
F1 -0.00054 -0.00202 -0.00144
F2 -0.01557 0.01522 0.00055
F3 -0.00526 -0.00669 0.00451
F4 0.00656 -0.00758 0.00297
F5 0.00013 0.00073 0.00005
F6 0.02492 -0.00611 0.02293
F7 0.09112 0.07755 0.02058
F8 0.00186 -0.00238 -0.00015
F9 0.00007 0.00068 -0.00238
F10 0.00207 -0.00037 -0.00235
F11 -0.00358 -0.00153 -0.00195
F12 -0.00041 0.00069 -0.00039
F13 -0.00158 -0.00289 -0.00226
F14 -0.00050 -0.00054 0.00112
F15 -0.00154 0.00001 0.00037
F16 -0.00023 0.00164 -0.00163
Sn1 -0.00029 0.01375 -0.00200
Sn2 0.00110 -0.00429 0.00139
Sn3 0.00113 -0.00270 0.00185
Sn4 0.00306 0.00078 0.00226

F7 moved by 0.00139 0.00023 0.01493
B1 0.05519 -0.00933 0.09340
B2 -0.00171 0.00119 -0.00428
B3 -0.00167 0.00163 -0.00745
B4 -0.00001 -0.00219 -0.01308
O1 0.04575 0.03220 0.02096
O2 0.00079 0.00203 0.00293
F1 -0.00022 0.00293 0.00274
F2 -0.00520 0.00553 -0.01658
F3 0.00177 -0.00991 -0.00609
F4 0.00429 -0.00497 -0.00582
F5 0.00180 0.00120 0.00191
F6 0.04313 -0.03786 0.03279
F7 -0.13932 0.01959 -0.14822
F8 0.00187 -0.00735 0.00164
F9 -0.00258 0.00080 0.00578
F10 0.00076 -0.00046 0.00126
F11 -0.00255 0.00078 0.00264
F12 -0.00182 0.00270 0.00332
F13 0.00182 0.00529 0.00259
F14 0.00105 -0.00354 0.00606
F15 0.00054 -0.00104 0.00422
F16 0.00080 -0.00300 0.00614
Sn1 0.00045 -0.00380 0.01631
Sn2 -0.00883 0.00895 0.01159
Sn3 0.00168 -0.00353 -0.00803
Sn4 0.00224 0.00215 -0.00674

F7 moved by -0.00139 -0.00023 -0.01493
B1 -0.06134 0.00690 -0.09632
B2 0.00333 -0.00029 0.00369
B3 -0.00071 -0.00223 0.00793
B4 -0.00055 0.00385 0.01644
O1 -0.04698 -0.03195 -0.02300
O2 -0.00202 0.00298 -0.00498
F1 -0.00173 -0.00263 0.00030
F2 0.00710 -0.00404 0.01642
F3 -0.00222 0.00998 0.00836
F4 -0.00078 0.00648 0.00681
F5 -0.00234 -0.00085 -0.00134
F6 -0.04732 0.03991 -0.03331
F7 0.14477 -0.02114 0.15236
F8 0.00119 0.00277 -0.00169
F9 0.00175 0.00047 -0.00542
F10 0.00350 0.00013 -0.00579
F11 -0.00477 -0.00449 -0.00725
F12 0.00109 -0.00194 -0.00412
F13 -0.00106 -0.00333 -0.00254
F14 -0.00207 0.00284 -0.00421
F15 -0.00398 0.00148 -0.00396
F16 0.00332 -0.00062 -0.00691
Sn1 0.00017 0.00173 -0.01991
Sn2 0.00626 -0.00429 -0.01641
Sn3 0.00063 -0.00039 0.01094
Sn4 0.00476 -0.00132 0.01391

F8 moved by 0.01500 -0.00001 -0.00005
B1 0.00112 -0.00183 -0.00208
B2 0.15092 -0.10361 0.02541
B3 -0.00669 -0.00934 -0.00200
B4 -0.00022 0.00096 0.00015
O1 -0.00020 0.00071 -0.00003
O2 0.02906 -0.02493 0.03678
F1 0.05300 -0.04357 -0.02813
F2 -0.00104 0.00005 0.00206
F3 0.00251 -0.00032 0.00327
F4 0.00019 0.00084 0.00134
F5 -0.01368 -0.00161 -0.00046
F6 -0.00157 0.00033 0.00066
F7 -0.00068 -0.00074 0.00150
F8 -0.22787 0.16165 -0.02936
F9 -0.00081 0.00051 0.00120
F10 0.00203 0.00092 -0.00126
F11 -0.00329 -0.00196 -0.00121
F12 -0.00082 0.00065 0.00021
F13 0.00037 0.00090 0.00055
F14 0.00524 0.00321 0.00294
F15 0.00145 0.00118 -0.00132
F16 0.00212 -0.00197 0.00004
Sn1 -0.00105 -0.00386 -0.00277
Sn2 0.00460 0.01726 -0.00917
Sn3 0.00181 0.00483 -0.00091
Sn4 0.00353 -0.00027 0.00258

F8 moved by -0.01500 0.00001 0.00005
B1 -0.00053 -0.00144 0.00077
B2 -0.14256 0.09334 -0.02352
B3 0.00443 0.00871 0.00258
B4 -0.00029 0.00074 0.00342
O1 -0.00030 -0.00005 -0.00223
O2 -0.03009 0.02927 -0.03804
F1 -0.05382 0.04224 0.03014
F2 0.00181 0.00153 -0.00163
F3 -0.00312 0.00066 -0.00094
F4 0.00333 0.00069 -0.00016
F5 0.01287 0.00264 0.00088
F6 -0.00151 0.00069 -0.00078
F7 -0.00109 0.00010 0.00085
F8 0.22321 -0.15383 0.02693
F9 0.00000 0.00077 -0.00092
F10 0.00224 -0.00125 -0.00332
F11 -0.00403 -0.00179 -0.00344
F12 0.00011 0.00007 -0.00106
F13 0.00038 0.00105 -0.00052
F14 -0.00626 -0.00373 -0.00101
F15 -0.00493 -0.00072 0.00157
F16 0.00190 -0.00161 -0.00074
Sn1 0.00175 0.00177 -0.00095
Sn2 -0.00745 -0.01228 0.00346
Sn3 0.00051 -0.00868 0.00397
Sn4 0.00347 0.00109 0.00470

F8 moved by 0.00505 0.01412 0.00000
B1 0.00170 -0.00106 0.00334
B2 -0.02095 0.11303 -0.01610
B3 -0.00084 0.01244 -0.00084
B4 -0.00010 0.00088 0.00513
O1 -0.00101 -0.00092 -0.00338
O2 -0.01669 -0.00355 -0.01381
F1 -0.02503 0.00186 0.01337
F2 0.00520 0.00353 -0.00496
F3 -0.00019 -0.00101 0.00019
F4 0.00238 0.00039 -0.00315
F5 -0.01569 0.08251 -0.01226
F6 -0.00179 0.00157 -0.00211
F7 -0.00424 0.00091 -0.00328
F8 0.07092 -0.19788 0.02877
F9 0.00019 0.00071 -0.00157
F10 0.00231 -0.00161 -0.00320
F11 -0.00393 -0.00230 -0.00362
F12 -0.00045 -0.00010 -0.00244
F13 0.00036 0.00085 -0.00096
F14 0.00608 0.00109 0.00814
F15 -0.00274 -0.00187 -0.00145
F16 0.00180 -0.00125 -0.00131
Sn1 -0.00023 0.00267 -0.00172
Sn2 -0.00436 -0.00417 0.00273
Sn3 0.00353 -0.00763 0.00713
Sn4 0.00377 0.00089 0.00737

F8 moved by -0.00505 -0.01412 0.00000
B1 -0.00109 -0.00218 -0.00449
B2 0.02882 -0.11737 0.01677
B3 -0.00148 -0.01275 0.00147
B4 -0.00040 0.00083 -0.00147
O1 0.00049 0.00152 0.00106
O2 0.01490 0.00919 0.01115
F1 0.02247 -0.00096 -0.01005
F2 -0.00428 -0.00188 0.00519
F3 -0.00030 0.00119 0.00219
F4 0.00115 0.00107 0.00422
F5 0.01589 -0.08490 0.01338
F6 -0.00130 -0.00050 0.00192
F7 0.00236 -0.00151 0.00548
F8 -0.07405 0.19947 -0.03033
F9 -0.00099 0.00056 0.00181
F10 0.00198 0.00124 -0.00140
F11 -0.00341 -0.00141 -0.00106
F12 -0.00025 0.00084 0.00157
F13 0.00039 0.00109 0.00097
F14 -0.00687 -0.00173 -0.00612
F15 -0.00074 0.00229 0.00159
F16 0.00221 -0.00232 0.00059
Sn1 0.00088 -0.00465 -0.00207
Sn2 0.00168 0.00942 -0.00828
Sn3 -0.00127 0.00354 -0.00410
Sn4 0.00324 -0.00010 0.00001

F8 moved by 0.00139 0.00023 0.01493
B1 0.00051 -0.00179 -0.00514
B2 0.02826 -0.02467 0.07619
B3 -0.00362 -0.01084 -0.00409
B4 -0.00057 0.00133 -0.00494
O1 0.00066 -0.00020 0.00277
O2 0.04405 -0.03092 0.02826
F1 -0.02725 0.01832 -0.00318
F2 -0.00116 0.00090 0.00278
F3 0.00071 -0.00097 0.00202
F4 -0.00089 -0.00481 0.01071
F5 -0.00109 -0.01281 -0.01265
F6 -0.00135 -0.00030 0.00223
F7 -0.00003 -0.00052 0.00271
F8 -0.04567 0.04955 -0.10038
F9 -0.00156 0.00050 0.00354
F10 0.00105 0.00076 0.00024
F11 -0.00320 -0.00190 0.00005
F12 -0.00087 0.00116 0.00186
F13 0.00055 0.00071 0.00237
F14 0.00336 0.00447 0.00064
F15 -0.00115 0.00126 0.00627
F16 0.00256 -0.00305 0.00143
Sn1 0.00104 -0.00055 -0.00813
Sn2 0.00052 0.00793 0.00132
Sn3 0.00248 0.00522 -0.00243
Sn4 0.00268 0.00120 -0.00445

F8 moved by -0.00139 -0.00023 -0.01493
B1 0.00007 -0.00148 0.00384
B2 -0.02682 0.02550 -0.07749
B3 0.00131 0.01024 0.00474
B4 0.00006 0.00036 0.00854
O1 -0.00116 0.00085 -0.00504
O2 -0.04419 0.03518 -0.02990
F1 0.02512 -0.01796 0.00657
F2 0.00195 0.00068 -0.00239
F3 -0.00127 0.00126 0.00039
F4 0.00452 0.00658 -0.01010
F5 0.00044 0.01374 0.01297
F6 -0.00173 0.00132 -0.00235
F7 -0.00176 -0.00010 -0.00037
F8 0.04797 -0.05419 0.10072
F9 0.00075 0.00078 -0.00327
F10 0.00323 -0.00110 -0.00483
F11 -0.00413 -0.00186 -0.00473
F12 0.00016 -0.00044 -0.00273
F13 0.00021 0.00124 -0.00234
F14 -0.00431 -0.00507 0.00115
F15 -0.00240 -0.00080 -0.00597
F16 0.00145 -0.00052 -0.00214
Sn1 -0.00039 -0.00147 0.00435
Sn2 -0.00326 -0.00330 -0.00690
Sn3 -0.00014 -0.00911 0.00551
Sn4 0.00432 -0.00037 0.01175

F9 moved by 0.01500 -0.00001 -0.00005
B1 0.00063 0.00110 0.00160
B2 0.00109 -0.00031 0.00397
B3 -0.00130 -0.00190 -0.00111
B4 0.12107 -0.00096 -0.07764
O1 -0.01248 -0.00034 -0.00573
O2 -0.00161 0.00681 -0.00266
F1 -0.00016 0.00029 -0.00073
F2 0.00129 0.00089 -0.00159
F3 0.00028 -0.00095 -0.00075
F4 0.00171 -0.00067 -0.00215
F5 -0.00093 0.00082 -0.00141
F6 -0.00148 0.00032 0.00007
F7 -0.00178 -0.00052 -0.00096
F8 0.00112 -0.00145 -0.00118
F9 -0.20514 0.00187 0.15064
F10 0.00268 0.00032 -0.00080
F11 -0.00217 0.00364 -0.00277
F12 0.00002 -0.00126 0.00233
F13 0.03536 0.03784 -0.03954
F14 -0.00069 -0.00012 0.00043
F15 -0.00116 -0.00046 0.00123
F16 0.05673 -0.04339 -0.03067
Sn1 0.00204 -0.00240 0.00341
Sn2 -0.00154 0.00299 0.00242
Sn3 0.00323 -0.01074 0.00727
Sn4 0.00322 0.00859 -0.00371

F9 moved by -0.01500 0.00001 0.00005
B1 0.00006 -0.00415 -0.00288
B2 0.00057 0.00117 -0.00453
B3 -0.00111 0.00124 0.00170
B4 -0.12795 0.00302 0.09187
O1 0.01210 0.00090 0.00263
O2 0.00037 -0.00176 0.00056
F1 -0.00180 -0.00010 0.00369
F2 -0.00049 0.00064 0.00192
F3 -0.00078 0.00120 0.00316
F4 0.00183 0.00222 0.00325
F5 0.00035 -0.00048 0.00196
F6 -0.00161 0.00067 -0.00017
F7 -0.00005 -0.00011 0.00326
F8 0.00194 -0.00302 0.00111
F9 0.21209 -0.00126 -0.16252
F10 0.00164 -0.00069 -0.00384
F11 -0.00521 -0.00732 -0.00191
F12 -0.00074 0.00199 -0.00319
F13 -0.03505 -0.03686 0.04065
F14 -0.00036 -0.00051 0.00132
F15 -0.00232 0.00094 -0.00101
F16 -0.05393 0.04114 0.03117
Sn1 -0.00139 0.00023 -0.00716
Sn2 -0.00115 0.00187 -0.00796
Sn3 -0.00081 0.00673 -0.00413
Sn4 0.00379 -0.00772 0.01103

F9 moved by 0.00505 0.01412 0.00000
B1 0.00126 -0.00092 -0.00189
B2 0.00085 -0.00030 0.00171
B3 -0.00235 -0.00181 -0.00367
B4 0.04056 0.06297 -0.02551
O1 -0.00629 -0.01408 0.00503
O2 -0.00088 0.00632 -0.00121
F1 -0.00049 0.00031 0.00029
F2 0.00069 0.00071 -0.00076
F3 0.00015 -0.00107 0.00022
F4 0.00153 -0.00060 -0.00139
F5 -0.00061 0.00079 -0.00066
F6 -0.00180 0.00184 0.00025
F7 -0.00145 -0.00034 0.00061
F8 0.00127 -0.00185 -0.00054
F9 -0.06886 -0.08383 0.05690
F10 0.00272 0.00061 -0.00033
F11 0.00272 0.01085 -0.00471
F12 -0.00241 0.00593 0.00216
F13 0.04849 0.02872 -0.04481
F14 -0.00056 -0.00073 0.00133
F15 -0.00092 0.00197 0.00242
F16 -0.01774 -0.00279 0.00877
Sn1 0.00163 -0.00020 0.00332
Sn2 -0.00154 0.00337 -0.00040
Sn3 0.00166 -0.00521 0.00571
Sn4 0.00240 -0.01067 -0.00284

F9 moved by -0.00505 -0.01412 0.00000
B1 -0.00058 -0.00206 0.00064
B2 0.00082 0.00115 -0.00223
B3 -0.00003 0.00114 0.00425
B4 -0.04082 -0.06066 0.02910
O1 0.00579 0.01460 -0.00810
O2 -0.00038 -0.00125 -0.00091
F1 -0.00146 -0.00011 0.00264
F2 0.00012 0.00082 0.00108
F3 -0.00065 0.00131 0.00218
F4 0.00202 0.00215 0.00247
F5 0.00002 -0.00046 0.00119
F6 -0.00128 -0.00086 -0.00030
F7 -0.00038 -0.00030 0.00166
F8 0.00179 -0.00261 0.00046
F9 0.06852 0.08536 -0.05674
F10 0.00154 -0.00094 -0.00426
F11 -0.00979 -0.01409 -0.00013
F12 0.00166 -0.00522 -0.00308
F13 -0.04919 -0.02729 0.04617
F14 -0.00050 0.00009 0.00042
F15 -0.00254 -0.00154 -0.00225
F16 0.02221 -0.00140 -0.00968
Sn1 -0.00098 -0.00201 -0.00702
Sn2 -0.00115 0.00149 -0.00508
Sn3 0.00064 0.00123 -0.00254
Sn4 0.00461 0.01145 0.01004

F9 moved by 0.00139 0.00023 0.01493
B1 -0.00683 -0.02395 -0.00854
B2 0.00008 0.00167 -0.01228
B3 -0.00101 0.00098 -0.00167
B4 -0.07138 0.00251 0.16502
O1 -0.00662 0.00950 0.08695
O2 0.00205 -0.00537 0.00442
F1 -0.00316 -0.00029 0.00751
F2 -0.00290 0.00486 0.00842
F3 -0.00115 0.00139 0.00666
F4 0.00058 0.00296 0.00605
F5 0.00108 -0.00089 0.00455
F6 -0.00152 0.00457 -0.00174
F7 0.00338 0.00077 0.00611
F8 0.00255 -0.00433 0.00319
F9 0.14153 0.00376 -0.25850
F10 0.00382 0.00168 -0.00277
F11 -0.00672 -0.00701 -0.00608
F12 0.00126 -0.00661 -0.00307
F13 -0.03276 -0.02501 0.00987
F14 -0.00036 -0.00147 0.00323
F15 -0.00277 0.00376 0.00039
F16 -0.02425 0.01741 -0.00479
Sn1 -0.00043 0.01024 -0.01310
Sn2 -0.00021 0.00226 -0.01735
Sn3 0.00049 0.01173 -0.00363
Sn4 0.00526 -0.00514 0.02113

F9 moved by -0.00139 -0.00023 -0.01493
B1 0.00733 0.02051 0.00747
B2 0.00159 -0.00083 0.01178
B3 -0.00137 -0.00167 0.00212
B4 0.05898 -0.00034 -0.14912
O1 0.00564 -0.00852 -0.08631
O2 -0.00333 0.01060 -0.00652
F1 0.00121 0.00049 -0.00459
F2 0.00370 -0.00320 -0.00804
F3 0.00067 -0.00120 -0.00426
F4 0.00294 -0.00147 -0.00502
F5 -0.00168 0.00124 -0.00403
F6 -0.00156 -0.00350 0.00153
F7 -0.00518 -0.00138 -0.00386
F8 0.00050 -0.00013 -0.00327
F9 -0.12998 -0.00294 0.24484
F10 0.00041 -0.00205 -0.00175
F11 -0.00059 0.00329 0.00160
F12 -0.00205 0.00756 0.00234
F13 0.03334 0.02698 -0.01041
F14 -0.00068 0.00083 -0.00145
F15 -0.00068 -0.00344 -0.00022
F16 0.02857 -0.02126 0.00351
Sn1 0.00110 -0.01224 0.00952
Sn2 -0.00247 0.00263 0.01190
Sn3 0.00188 -0.01594 0.00644
Sn4 0.00173 0.00595 -0.01422

F10 moved by 0.01500 -0.00001 -0.00005
B1 0.00045 -0.00203 0.00203
B2 0.00273 0.00113 0.00325
B3 0.11481 -0.02237 -0.08883
B4 0.00255 0.00038 0.00231
O1 -0.00089 0.00040 -0.00233
O2 -0.01122 -0.00969 -0.01032
F1 -0.00035 0.00005 -0.00092
F2 0.00103 0.00102 -0.00120
F3 -0.00016 -0.00102 -0.00120
F4 0.00209 -0.00019 -0.00078
F5 -0.00060 -0.00098 0.00003
F6 -0.00173 0.00124 -0.00134
F7 -0.00161 0.00001 -0.00015
F8 0.00143 -0.00203 -0.00112
F9 0.00010 0.00108 0.00181
F10 -0.21570 0.04930 0.15216
F11 0.00086 -0.00323 0.00336
F12 0.00067 0.00058 0.00163
F13 0.00007 0.00071 -0.00019
F14 0.00296 0.01145 -0.03515
F15 0.11110 -0.02433 -0.01641
F16 0.00083 0.00104 -0.00129
Sn1 0.00006 -0.00012 0.00182
Sn2 -0.00050 0.00155 0.00152
Sn3 -0.00069 0.00041 -0.00328
Sn4 -0.00829 -0.00436 -0.00541

F10 moved by -0.01500 0.00001 0.00005
B1 0.00015 -0.00121 -0.00336
B2 -0.00124 -0.00025 -0.00401
B3 -0.11172 0.01859 0.07963
B4 -0.00307 0.00138 0.00127
O1 0.00039 0.00023 0.00009
O2 0.00970 0.01533 0.00881
F1 -0.00163 0.00014 0.00399
F2 -0.00025 0.00056 0.00162
F3 -0.00034 0.00129 0.00367
F4 0.00143 0.00176 0.00191
F5 0.00004 0.00133 0.00055
F6 -0.00135 -0.00022 0.00125
F7 -0.00018 -0.00064 0.00249
F8 0.00166 -0.00248 0.00107
F9 -0.00094 0.00022 -0.00151
F10 0.21315 -0.04585 -0.14611
F11 -0.00831 -0.00053 -0.00810
F12 -0.00136 0.00006 -0.00253
F13 0.00067 0.00123 0.00020
F14 -0.00454 -0.01213 0.03694
F15 -0.11228 0.02354 0.01526
F16 0.00321 -0.00470 0.00062
Sn1 0.00060 -0.00198 -0.00566
Sn2 -0.00219 0.00331 -0.00719
Sn3 0.00300 -0.00442 0.00644
Sn4 0.01541 0.00542 0.01266

F10 moved by 0.00505 0.01412 0.00000
B1 0.00037 -0.00268 0.00047
B2 -0.00744 0.00226 -0.00777
B3 0.00631 0.06888 0.00966
B4 0.00107 -0.00024 -0.00190
O1 -0.00024 0.00042 -0.00058
O2 -0.01186 0.03104 0.04178
F1 -0.00090 0.00001 0.00517
F2 0.00081 0.00120 -0.00044
F3 -0.00016 -0.00085 -0.00053
F4 0.00198 -0.00012 -0.00009
F5 0.00124 0.00255 0.00053
F6 -0.00168 0.00120 -0.00097
F7 -0.00135 0.00008 0.00047
F8 0.00252 -0.00396 0.00043
F9 0.00026 0.00140 0.00242
F10 -0.02475 -0.08720 -0.00374
F11 -0.00534 0.00961 -0.00179
F12 -0.00098 0.00389 0.00131
F13 0.00097 0.00006 0.00138
F14 0.01645 0.00103 -0.04543
F15 0.01927 -0.01677 0.00057
F16 0.00100 0.00120 -0.00042
Sn1 0.00003 0.00075 -0.00094
Sn2 -0.00044 0.00164 0.00053
Sn3 0.00117 -0.01673 0.00011
Sn4 0.00169 0.00131 -0.00024

F10 moved by -0.00505 -0.01412 0.00000
B1 0.00022 -0.00058 -0.00180
B2 0.00908 -0.00144 0.00704
B3 -0.00929 -0.06891 -0.00797
B4 -0.00160 0.00194 0.00541
O1 -0.00025 0.00023 -0.00165
O2 0.01094 -0.02603 -0.04450
F1 -0.00108 0.00019 -0.00217
F2 -0.00003 0.00038 0.00086
F3 -0.00035 0.00111 0.00300
F4 0.00155 0.00169 0.00122
F5 -0.00181 -0.00219 0.00005
F6 -0.00140 -0.00018 0.00086
F7 -0.00044 -0.00071 0.00187
F8 0.00054 -0.00053 -0.00045
F9 -0.00105 -0.00010 -0.00211
F10 0.03033 0.08699 -0.00135
F11 -0.00184 -0.01363 -0.00281
F12 0.00025 -0.00316 -0.00218
F13 -0.00021 0.00188 -0.00132
F14 -0.01757 -0.00204 0.04680
F15 -0.02378 0.01735 -0.00032
F16 0.00302 -0.00479 -0.00027
Sn1 0.00062 -0.00283 -0.00290
Sn2 -0.00224 0.00324 -0.00620
Sn3 0.00112 0.01275 0.00308
Sn4 0.00527 -0.00064 0.00781

F10 moved by 0.00139 0.00023 0.01493
B1 -0.00010 -0.00183 -0.00755
B2 -0.00662 -0.00077 -0.01386
B3 -0.06463 0.02693 0.16068
B4 -0.00552 -0.00245 -0.00479
O1 0.00186 0.00075 0.00372
O2 -0.01218 0.05342 0.03647
F1 -0.00247 -0.00021 0.00887
F2 -0.00123 0.00047 0.00383
F3 -0.00055 0.00249 0.00629
F4 0.00116 0.00291 0.00408
F5 0.00128 0.00266 0.00150
F6 -0.00119 -0.00080 0.00288
F7 0.00090 -0.00088 0.00440
F8 0.00257 -0.00357 0.00236
F9 0.00117 0.00224 -0.00036
F10 0.12429 -0.04940 -0.25641
F11 -0.00646 -0.01529 -0.01092
F12 0.00199 -0.00220 -0.00705
F13 0.00302 0.00268 0.00778
F14 -0.03770 -0.02591 0.06205
F15 -0.01501 0.00595 -0.01674
F16 0.00336 -0.00439 0.00146
Sn1 0.00029 -0.00154 -0.01167
Sn2 -0.00247 0.00393 -0.01307
Sn3 0.00279 -0.00712 0.02196
Sn4 0.01149 0.01193 0.01408

F10 moved by -0.00139 -0.00023 -0.01493
B1 0.00070 -0.00144 0.00622
B2 0.00826 0.00159 0.01316
B3 0.07367 -0.03209 -0.17202
B4 0.00494 0.00409 0.00836
O1 -0.00234 -0.00009 -0.00595
O2 0.01147 -0.04950 -0.03899
F1 0.00049 0.00041 -0.00583
F2 0.00200 0.00111 -0.00342
F3 0.00004 -0.00223 -0.00383
F4 0.00237 -0.00135 -0.00294
F5 -0.00185 -0.00231 -0.00091
F6 -0.00190 0.00183 -0.00299
F7 -0.00269 0.00025 -0.00206
F8 0.00049 -0.00092 -0.00238
F9 -0.00198 -0.00094 0.00064
F10 -0.13272 0.05344 0.26508
F11 -0.00093 0.01142 0.00609
F12 -0.00268 0.00290 0.00610
F13 -0.00217 -0.00068 -0.00749
F14 0.03810 0.02621 -0.06204
F15 0.01075 -0.00523 0.01737
F16 0.00066 0.00080 -0.00215
Sn1 0.00036 -0.00054 0.00783
Sn2 -0.00019 0.00094 0.00742
Sn3 -0.00050 0.00329 -0.01886
Sn4 -0.00434 -0.01097 -0.00641

F11 moved by 0.01500 -0.00001 -0.00005
B1 0.00032 -0.00141 -0.00238
B2 -0.00023 0.00055 -0.00260
B3 0.00297 0.00233 0.00381
B4 -0.00447 0.00111 0.00461
O1 0.00051 0.00032 -0.00045
O2 -0.00018 0.00037 0.00234
F1 -0.00145 0.00003 0.00309
F2 -0.00010 0.00060 0.00120
F3 -0.00059 0.00108 0.00241
F4 0.00138 0.00181 0.00177
F5 0.00001 -0.00015 0.00092
F6 -0.00036 -0.00099 0.00027
F7 -0.00027 -0.00063 0.00222
F8 0.00191 -0.00265 0.00042
F9 0.00114 0.00676 -0.00318
F10 0.00675 -0.00362 -0.00548
F11 -0.08548 -0.02166 -0.01162
F12 0.04075 -0.00190 -0.00251
F13 0.00369 0.00159 -0.00032
F14 -0.00086 0.00050 -0.00019
F15 -0.00087 0.00612 -0.00410
F16 0.00555 -0.00507 0.00138
Sn1 0.00089 -0.00171 -0.00466
Sn2 -0.00106 0.00192 -0.00531
Sn3 0.00385 -0.00472 -0.00116
Sn4 0.02622 0.01940 0.01950

F11 moved by -0.01500 0.00001 0.00005
B1 0.00027 -0.00185 0.00101
B2 0.00189 0.00034 0.00192
B3 -0.00532 -0.00290 -0.00312
B4 0.00386 0.00058 -0.00103
O1 -0.00099 0.00034 -0.00177
O2 -0.00100 0.00462 -0.00438
F1 -0.00054 0.00016 -0.00005
F2 0.00086 0.00097 -0.00075
F3 0.00007 -0.00078 0.00009
F4 0.00214 -0.00021 -0.00060
F5 -0.00054 0.00042 -0.00030
F6 -0.00270 0.00198 -0.00036
F7 -0.00150 -0.00001 0.00014
F8 0.00117 -0.00185 -0.00045
F9 -0.00188 -0.00545 0.00342
F10 -0.00236 0.00338 0.00076
F11 0.07353 0.01654 0.00676
F12 -0.04153 0.00200 0.00068
F13 -0.00291 0.00041 0.00038
F14 -0.00016 -0.00108 0.00193
F15 -0.00269 -0.00553 0.00408
F16 -0.00145 0.00137 -0.00199
Sn1 -0.00022 -0.00040 0.00076
Sn2 -0.00161 0.00292 -0.00042
Sn3 -0.00192 0.00083 0.00418
Sn4 -0.01446 -0.01683 -0.01092

F11 moved by 0.00505 0.01412 0.00000
B1 0.00017 0.00076 -0.00577
B2 0.00315 0.00483 -0.00123
B3 0.00194 -0.00237 0.01920
B4 -0.00692 -0.00372 0.00625
O1 0.00061 0.00094 -0.00019
O2 -0.00273 -0.00458 -0.00722
F1 -0.00211 -0.00069 0.00332
F2 -0.00128 -0.00010 0.00333
F3 -0.00140 0.00287 0.00433
F4 0.00107 0.00383 0.00388
F5 0.00075 -0.00381 0.00336
F6 -0.00044 -0.00321 0.00340
F7 0.00089 -0.00132 0.00387
F8 0.00158 -0.00280 0.00012
F9 0.00515 0.01306 -0.00639
F10 0.00229 0.01084 -0.01611
F11 -0.04912 -0.08433 -0.03505
F12 0.01410 -0.00655 -0.00254
F13 0.00464 0.00592 0.00099
F14 0.00080 0.00513 -0.00279
F15 0.00176 0.01180 -0.01254
F16 0.00074 -0.00338 -0.00141
Sn1 0.00097 -0.00344 -0.00840
Sn2 -0.00038 0.00051 -0.00956
Sn3 0.00239 0.03204 0.03408
Sn4 0.02140 0.02777 0.02305

F11 moved by -0.00505 -0.01412 0.00000
B1 0.00042 -0.00404 0.00451
B2 -0.00153 -0.00400 0.00059
B3 -0.00423 0.00181 -0.01866
B4 0.00646 0.00536 -0.00273
O1 -0.00111 -0.00028 -0.00206
O2 0.00151 0.00964 0.00527
F1 0.00014 0.00089 -0.00033
F2 0.00208 0.00168 -0.00295
F3 0.00090 -0.00263 -0.00190
F4 0.00246 -0.00228 -0.00277
F5 -0.00133 0.00416 -0.00280
F6 -0.00262 0.00425 -0.00357
F7 -0.00269 0.00070 -0.00156
F8 0.00149 -0.00169 -0.00017
F9 -0.00616 -0.01231 0.00688
F10 0.00183 -0.01097 0.01140
F11 0.04065 0.08131 0.03264
F12 -0.01523 0.00729 0.00155
F13 -0.00389 -0.00395 -0.00092
F14 -0.00185 -0.00577 0.00456
F15 -0.00503 -0.01102 0.01237
F16 0.00322 -0.00019 0.00072
Sn1 -0.00032 0.00137 0.00463
Sn2 -0.00230 0.00437 0.00399
Sn3 -0.00043 -0.03744 -0.03356
Sn4 -0.01243 -0.02628 -0.01514

F11 moved by 0.00139 0.00023 0.01493
B1 0.00014 0.00307 -0.01211
B2 -0.00014 0.00139 -0.00905
B3 -0.00133 0.00371 0.01159
B4 -0.00460 0.00229 0.00039
O1 0.00138 -0.00114 0.00323
O2 0.00285 0.00033 0.00913
F1 -0.00304 -0.00024 0.00699
F2 -0.00275 -0.00055 0.00631
F3 -0.00152 0.00317 0.00592
F4 0.00105 0.00432 0.00538
F5 0.00128 -0.00223 0.00428
F6 -0.00281 -0.00359 0.01282
F7 0.00217 -0.00183 0.00598
F8 0.00267 -0.00403 0.00231
F9 -0.00060 -0.00087 -0.00404
F10 0.00822 -0.00178 -0.01174
F11 -0.02033 -0.03575 -0.10130
F12 0.00384 -0.00307 -0.00686
F13 0.00283 0.00335 0.00200
F14 0.00157 0.00325 -0.00041
F15 -0.00876 -0.00288 -0.00480
F16 0.00654 -0.00506 0.00119
Sn1 0.00068 -0.00232 -0.01239
Sn2 -0.00044 0.00167 -0.01444
Sn3 0.00390 0.03275 0.06206
Sn4 0.00719 0.00601 0.03755

F11 moved by -0.00139 -0.00023 -0.01493
B1 0.00045 -0.00626 0.01084
B2 0.00187 -0.00045 0.00854
B3 -0.00108 -0.00437 -0.01127
B4 0.00406 -0.00056 0.00328
O1 -0.00190 0.00176 -0.00553
O2 -0.00424 0.00476 -0.01175
F1 0.00108 0.00043 -0.00407
F2 0.00354 0.00212 -0.00592
F3 0.00102 -0.00295 -0.00352
F4 0.00249 -0.00280 -0.00429
F5 -0.00188 0.00254 -0.00372
F6 -0.00038 0.00461 -0.01263
F7 -0.00398 0.00120 -0.00367
F8 0.00037 -0.00043 -0.00240
F9 -0.00017 0.00218 0.00427
F10 -0.00394 0.00147 0.00728
F11 0.01398 0.03516 0.10066
F12 -0.00475 0.00371 0.00609
F13 -0.00207 -0.00139 -0.00198
F14 -0.00263 -0.00392 0.00221
F15 0.00535 0.00340 0.00505
F16 -0.00243 0.00141 -0.00186
Sn1 -0.00003 0.00025 0.00868
Sn2 -0.00225 0.00321 0.00892
Sn3 -0.00243 -0.04006 -0.06292
Sn4 -0.00004 -0.00504 -0.03029

F12 moved by 0.01500 -0.00001 -0.00005
B1 0.00050 -0.00185 0.00194
B2 0.00380 0.00182 0.00316
B3 -0.00800 -0.00405 -0.00580
B4 0.00262 -0.00011 0.00208
O1 -0.00103 0.00049 -0.00246
O2 0.00281 0.00997 -0.00607
F1 -0.00071 -0.00002 -0.00035
F2 0.00123 0.00115 -0.00129
F3 0.00031 -0.00111 -0.00024
F4 0.00213 -0.00075 -0.00116
F5 -0.00004 -0.00118 0.00127
F6 -0.00185 0.00125 -0.00139
F7 -0.00176 0.00006 -0.00027
F8 0.00105 -0.00216 -0.00052
F9 -0.00005 -0.00172 0.00187
F10 0.00315 -0.00119 0.00003
F11 0.03740 -0.00069 -0.00136
F12 -0.09754 0.01764 0.02274
F13 -0.00020 0.00060 -0.00047
F14 0.00255 0.00057 0.00255
F15 0.00339 -0.00629 0.00302
F16 0.00041 -0.00015 -0.00321
Sn1 -0.00002 -0.00039 0.00113
Sn2 -0.00193 0.00321 0.00049
Sn3 0.04422 -0.02033 -0.02206
Sn4 0.00758 0.00519 0.00639

F12 moved by -0.01500 0.00001 0.00005
B1 0.00010 -0.00140 -0.00314
B2 -0.00211 -0.00096 -0.00364
B3 0.00558 0.00336 0.00618
B4 -0.00304 0.00181 0.00153
O1 0.00050 0.00014 0.00017
O2 -0.00400 -0.00476 0.00382
F1 -0.00123 0.00022 0.00325
F2 -0.00041 0.00044 0.00163
F3 -0.00079 0.00130 0.00260
F4 0.00142 0.00224 0.00221
F5 -0.00057 0.00154 -0.00074
F6 -0.00124 -0.00020 0.00124
F7 -0.00006 -0.00067 0.00254
F8 0.00199 -0.00230 0.00044
F9 -0.00079 0.00289 -0.00148
F10 0.00111 0.00086 -0.00454
F11 -0.04489 -0.00242 -0.00233
F12 0.09122 -0.01587 -0.02241
F13 0.00096 0.00130 0.00048
F14 -0.00362 -0.00126 -0.00078
F15 -0.00674 0.00679 -0.00274
F16 0.00362 -0.00339 0.00243
Sn1 0.00066 -0.00165 -0.00477
Sn2 -0.00076 0.00168 -0.00593
Sn3 -0.03599 0.01459 0.02314
Sn4 -0.00089 -0.00431 0.00082

F12 moved by 0.00505 0.01412 0.00000
B1 0.00026 -0.00010 -0.00372
B2 0.00387 0.00416 -0.00074
B3 0.00305 -0.00655 0.00620
B4 -0.00166 -0.00492 0.00682
O1 -0.00028 0.00119 -0.00167
O2 0.00595 0.00101 -0.00763
F1 -0.00228 -0.00080 0.00314
F2 -0.00059 0.00012 0.00215
F3 -0.00101 0.00273 0.00419
F4 0.00105 0.00327 0.00303
F5 -0.00081 -0.00314 0.00304
F6 -0.00119 -0.00132 0.00185
F7 0.00018 -0.00100 0.00277
F8 0.00165 -0.00279 0.00056
F9 -0.00180 0.00599 -0.00594
F10 0.00271 0.00294 -0.00402
F11 0.00849 -0.00787 -0.00509
F12 -0.01621 -0.06388 -0.03230
F13 0.00059 0.00534 0.00071
F14 -0.00072 0.00472 0.00031
F15 -0.00914 0.00860 -0.00383
F16 0.00208 -0.00203 -0.00619
Sn1 0.00119 -0.00399 -0.00661
Sn2 -0.00098 0.00099 -0.00872
Sn3 0.00419 0.01674 0.00760
Sn4 0.00143 0.04058 0.04407

F12 moved by -0.00505 -0.01412 0.00000
B1 0.00034 -0.00315 0.00242
B2 -0.00217 -0.00326 0.00012
B3 -0.00542 0.00598 -0.00557
B4 0.00114 0.00659 -0.00325
O1 -0.00023 -0.00054 -0.00059
O2 -0.00703 0.00407 0.00535
F1 0.00030 0.00099 -0.00016
F2 0.00137 0.00146 -0.00174
F3 0.00051 -0.00247 -0.00174
F4 0.00248 -0.00171 -0.00191
F5 0.00020 0.00346 -0.00244
F6 -0.00189 0.00234 -0.00196
F7 -0.00197 0.00038 -0.00045
F8 0.00141 -0.00170 -0.00061
F9 0.00104 -0.00472 0.00624
F10 0.00155 -0.00325 -0.00057
F11 -0.01553 0.00406 0.00047
F12 0.01608 0.06302 0.02948
F13 0.00016 -0.00339 -0.00067
F14 -0.00035 -0.00541 0.00140
F15 0.00550 -0.00793 0.00399
F16 0.00195 -0.00154 0.00550
Sn1 -0.00053 0.00190 0.00280
Sn2 -0.00169 0.00387 0.00311
Sn3 -0.00218 -0.02075 -0.00453
Sn4 0.00499 -0.03831 -0.03471

F12 moved by 0.00139 0.00023 0.01493
B1 0.00003 -0.00170 -0.00782
B2 0.00383 0.00542 -0.01011
B3 0.00012 0.00270 0.01116
B4 -0.00519 0.00104 -0.00082
O1 0.00160 0.00047 0.00267
O2 -0.00640 -0.00397 0.00209
F1 -0.00375 -0.00091 0.00729
F2 -0.00142 0.00030 0.00431
F3 -0.00115 0.00351 0.00609
F4 0.00076 0.00404 0.00486
F5 -0.00354 -0.00190 0.00958
F6 -0.00113 -0.00119 0.00286
F7 0.00097 -0.00102 0.00463
F8 0.00213 -0.00458 0.00221
F9 0.00236 0.00230 -0.00280
F10 0.00429 0.00092 -0.00891
F11 -0.00143 -0.00344 -0.00867
F12 0.01355 -0.04120 -0.08924
F13 0.00058 0.00368 0.00214
F14 -0.00048 0.00181 0.00042
F15 -0.00319 -0.00170 -0.00778
F16 0.00243 -0.00540 0.00901
Sn1 0.00124 -0.00280 -0.01179
Sn2 -0.00110 0.00102 -0.01352
Sn3 -0.00478 0.00750 0.02802
Sn4 -0.00031 0.03510 0.06408

F12 moved by -0.00139 -0.00023 -0.01493
B1 0.00056 -0.00158 0.00651
B2 -0.00225 -0.00464 0.00944
B3 -0.00249 -0.00334 -0.01061
B4 0.00461 0.00068 0.00442
O1 -0.00208 0.00018 -0.00490
O2 0.00526 0.00900 -0.00414
F1 0.00179 0.00111 -0.00430
F2 0.00220 0.00128 -0.00390
F3 0.00064 -0.00325 -0.00363
F4 0.00277 -0.00247 -0.00372
F5 0.00308 0.00226 -0.00934
F6 -0.00196 0.00222 -0.00299
F7 -0.00276 0.00039 -0.00229
F8 0.00093 0.00012 -0.00226
F9 -0.00314 -0.00105 0.00309
F10 0.00000 -0.00123 0.00431
F11 -0.00579 -0.00022 0.00393
F12 -0.01375 0.03919 0.08583
F13 0.00017 -0.00172 -0.00209
F14 -0.00057 -0.00248 0.00134
F15 -0.00026 0.00212 0.00797
F16 0.00154 0.00164 -0.00928
Sn1 -0.00057 0.00072 0.00794
Sn2 -0.00156 0.00385 0.00788
Sn3 0.00700 -0.01140 -0.02489
Sn4 0.00667 -0.03139 -0.05432

F13 moved by 0.01500 -0.00001 -0.00005
B1 -0.00228 -0.01320 -0.00068
B2 0.00097 0.00013 -0.00148
B3 -0.00044 -0.00076 -0.00247
B4 0.11271 0.08877 0.00159
O1 0.02414 0.04537 0.03151
O2 -0.00049 0.00378 0.00007
F1 -0.00147 0.00001 0.00249
F2 0.00005 0.00235 0.00165
F3 -0.00074 0.00088 0.00233
F4 0.00209 -0.00006 -0.00362
F5 -0.00031 0.00023 0.00055
F6 -0.00060 0.00628 -0.00278
F7 0.00161 0.00084 0.00233
F8 0.00153 -0.00225 0.00013
F9 0.03501 0.04058 -0.03745
F10 0.00186 0.00056 0.00031
F11 -0.00038 0.00146 -0.00024
F12 -0.00093 0.00077 -0.00019
F13 -0.16837 -0.15136 0.00050
F14 -0.00056 -0.00078 0.00175
F15 -0.00139 -0.00018 0.00149
F16 -0.00941 -0.02214 0.00221
Sn1 0.00379 0.00113 0.00116
Sn2 -0.00074 0.00393 -0.00294
Sn3 0.00052 -0.00473 0.00302
Sn4 0.00385 -0.00164 -0.00122

F13 moved by -0.01500 0.00001 0.00005
B1 0.00285 0.01004 -0.00051
B2 0.00069 0.00073 0.00088
B3 -0.00194 0.00011 0.00303
B4 -0.11150 -0.08052 0.00177
O1 -0.02462 -0.04390 -0.03326
O2 -0.00075 0.00124 -0.00215
F1 -0.00050 0.00018 0.00050
F2 0.00074 -0.00076 -0.00125
F3 0.00024 -0.00062 0.00010
F4 0.00145 0.00162 0.00472
F5 -0.00026 0.00009 0.00002
F6 -0.00247 -0.00529 0.00265
F7 -0.00343 -0.00148 -0.00004
F8 0.00154 -0.00223 -0.00019
F9 -0.03542 -0.03823 0.03679
F10 0.00243 -0.00089 -0.00488
F11 -0.00699 -0.00522 -0.00444
F12 0.00022 -0.00009 -0.00069
F13 0.16650 0.14571 -0.00013
F14 -0.00048 0.00013 0.00002
F15 -0.00208 0.00065 -0.00128
F16 0.01355 0.01774 -0.00280
Sn1 -0.00296 -0.00330 -0.00467
Sn2 -0.00193 0.00094 -0.00264
Sn3 0.00177 0.00085 0.00002
Sn4 0.00336 0.00248 0.00841

F13 moved by 0.00505 0.01412 0.00000
B1 -0.00035 -0.02374 -0.00539
B2 0.00051 0.00001 0.00031
B3 -0.00034 -0.00062 -0.00185
B4 0.11437 0.22612 -0.00374
O1 0.04593 0.04814 0.04736
O2 -0.00077 0.00418 -0.00092
F1 -0.00049 0.00049 0.00068
F2 -0.00095 0.00395 0.00323
F3 0.00048 -0.00348 -0.00046
F4 0.00011 -0.00259 -0.00262
F5 -0.00025 0.00048 0.00010
F6 -0.00047 0.01318 -0.00482
F7 0.00316 0.00281 0.00532
F8 0.00146 -0.00234 -0.00022
F9 0.04700 0.02949 -0.04091
F10 0.00181 -0.00073 0.00024
F11 -0.00202 0.00394 0.00044
F12 -0.00086 0.00498 0.00216
F13 -0.20516 -0.37419 0.00554
F14 -0.00061 -0.00066 0.00144
F15 -0.00150 -0.00048 0.00057
F16 -0.00923 0.07717 -0.01300
Sn1 0.00492 0.01146 0.00505
Sn2 -0.00156 0.00563 -0.00417
Sn3 0.00076 -0.00717 0.00558
Sn4 0.00407 -0.01604 0.00009

F13 moved by -0.00505 -0.01412 0.00000
B1 0.00097 0.02057 0.00409
B2 0.00115 0.00085 -0.00087
B3 -0.00200 -0.00005 0.00242
B4 -0.09878 -0.19543 0.00582
O1 -0.04531 -0.04672 -0.04857
O2 -0.00048 0.00085 -0.00118
F1 -0.00147 -0.00029 0.00227
F2 0.00171 -0.00236 -0.00280
F3 -0.00098 0.00369 0.00287
F4 0.00340 0.00413 0.00364
F5 -0.00033 -0.00015 0.00046
F6 -0.00267 -0.01253 0.00487
F7 -0.00489 -0.00343 -0.00296
F8 0.00160 -0.00214 0.00015
F9 -0.04682 -0.02789 0.04028
F10 0.00248 0.00043 -0.00478
F11 -0.00537 -0.00778 -0.00521
F12 0.00017 -0.00428 -0.00304
F13 0.18811 0.34436 -0.00414
F14 -0.00045 0.00002 0.00032
F15 -0.00199 0.00095 -0.00040
F16 0.01279 -0.07849 0.01193
Sn1 -0.00417 -0.01366 -0.00866
Sn2 -0.00112 -0.00072 -0.00138
Sn3 0.00155 0.00331 -0.00248
Sn4 0.00293 0.01673 0.00735

F13 moved by 0.00139 0.00023 0.01493
B1 0.00083 -0.01352 -0.00194
B2 0.00048 0.00082 -0.00867
B3 0.00084 -0.00127 -0.00803
B4 0.01423 0.01138 0.07647
O1 0.03628 0.04923 0.01785
O2 0.00073 0.00268 0.00429
F1 -0.00278 -0.00028 0.00607
F2 -0.00015 0.00108 0.00183
F3 -0.00142 0.00323 0.00516
F4 0.00333 0.00357 0.00990
F5 0.00028 -0.00008 0.00286
F6 -0.00180 0.00331 -0.00337
F7 0.00198 0.00131 0.00362
F8 0.00207 -0.00346 0.00232
F9 -0.03627 -0.02917 0.01078
F10 0.00191 0.00136 0.00550
F11 -0.00369 -0.00037 -0.00010
F12 -0.00088 0.00137 0.00180
F13 -0.01775 -0.01240 -0.09903
F14 -0.00047 -0.00176 0.00433
F15 -0.00148 0.00036 0.00149
F16 0.00092 -0.01468 -0.01299
Sn1 -0.00207 0.00145 -0.00689
Sn2 -0.00102 0.00041 -0.01108
Sn3 0.00117 -0.00039 -0.00636
Sn4 0.00475 -0.00421 0.00418

F13 moved by -0.00139 -0.00023 -0.01493
B1 -0.00018 0.01039 0.00070
B2 0.00118 0.00005 0.00802
B3 -0.00327 0.00064 0.00860
B4 -0.01542 -0.01081 -0.07298
O1 -0.03602 -0.04779 -0.02006
O2 -0.00196 0.00231 -0.00635
F1 0.00080 0.00046 -0.00306
F2 0.00096 0.00047 -0.00148
F3 0.00089 -0.00293 -0.00269
F4 0.00021 -0.00197 -0.00846
F5 -0.00086 0.00040 -0.00227
F6 -0.00128 -0.00229 0.00323
F7 -0.00379 -0.00195 -0.00132
F8 0.00099 -0.00103 -0.00236
F9 0.03581 0.03065 -0.01017
F10 0.00231 -0.00173 -0.01030
F11 -0.00364 -0.00341 -0.00457
F12 0.00017 -0.00065 -0.00263
F13 0.01797 0.01517 0.09829
F14 -0.00057 0.00112 -0.00256
F15 -0.00197 0.00009 -0.00125
F16 0.00317 0.01037 0.01253
Sn1 0.00281 -0.00367 0.00328
Sn2 -0.00165 0.00440 0.00547
Sn3 0.00113 -0.00346 0.00930
Sn4 0.00222 0.00517 0.00307

F14 moved by 0.01500 -0.00001 -0.00005
B1 -0.00027 -0.00156 -0.00215
B2 0.00116 -0.00239 -0.00051
B3 0.06107 0.00913 -0.00539
B4 -0.00035 0.00139 0.00086
O1 0.00000 0.00040 -0.00046
O2 -0.01065 0.02274 -0.00569
F1 -0.00087 -0.00036 0.00140
F2 -0.00031 0.00053 0.00115
F3 -0.00010 0.00048 -0.00053
F4 0.00139 0.00180 0.00141
F5 0.00056 0.00125 -0.00019
F6 -0.00133 0.00002 0.00079
F7 0.00017 -0.00072 0.00260
F8 0.00724 0.00242 0.00314
F9 -0.00057 0.00066 0.00030
F10 0.00611 0.01672 -0.04108
F11 -0.00400 -0.00030 -0.00018
F12 0.00272 -0.00092 -0.00064
F13 0.00033 0.00090 0.00005
F14 -0.08634 -0.01144 0.00609
F15 0.01996 -0.03520 0.04334
F16 0.00214 -0.00252 0.00005
Sn1 0.00062 -0.00105 -0.00246
Sn2 -0.00028 0.00199 -0.00309
Sn3 0.00204 -0.00540 0.00227
Sn4 -0.00041 0.00142 -0.00110

F14 moved by -0.01500 0.00001 0.00005
B1 0.00088 -0.00170 0.00091
B2 0.00032 0.00327 -0.00033
B3 -0.06322 -0.00841 0.00474
B4 -0.00015 0.00032 0.00277
O1 -0.00052 0.00024 -0.00184
O2 0.00972 -0.01704 0.00355
F1 -0.00109 0.00056 0.00163
F2 0.00112 0.00106 -0.00079
F3 -0.00041 -0.00026 0.00295
F4 0.00215 -0.00027 -0.00032
F5 -0.00108 -0.00088 0.00081
F6 -0.00175 0.00102 -0.00094
F7 -0.00199 0.00011 -0.00032
F8 -0.00427 -0.00717 -0.00334
F9 -0.00024 0.00061 -0.00004
F10 -0.00139 -0.01703 0.03663
F11 -0.00332 -0.00337 -0.00442
F12 -0.00343 0.00167 -0.00020
F13 0.00042 0.00104 -0.00004
F14 0.08443 0.00962 -0.00370
F15 -0.02334 0.03510 -0.04244
F16 0.00186 -0.00104 -0.00076
Sn1 0.00003 -0.00101 -0.00127
Sn2 -0.00239 0.00288 -0.00249
Sn3 0.00030 0.00136 0.00077
Sn4 0.00738 -0.00068 0.00846

F14 moved by 0.00505 0.01412 0.00000
B1 0.00115 -0.00175 0.00228
B2 -0.00926 -0.00681 -0.01806
B3 0.02831 0.17234 -0.09097
B4 0.00065 0.00138 0.00461
O1 -0.00100 -0.00010 -0.00318
O2 0.01244 0.09438 -0.01566
F1 -0.00135 0.00148 0.00552
F2 0.00143 0.00146 -0.00136
F3 -0.00078 -0.00271 -0.00293
F4 0.00215 -0.00168 -0.00127
F5 0.00552 0.01088 0.00219
F6 -0.00187 0.00121 -0.00146
F7 -0.00251 0.00047 -0.00119
F8 0.00668 -0.00037 0.00522
F9 -0.00029 0.00017 -0.00088
F10 0.01450 0.00330 -0.04095
F11 -0.00301 0.00389 0.00168
F12 0.00156 0.00474 0.00143
F13 -0.00007 0.00076 -0.00128
F14 -0.03872 -0.26325 0.16215
F15 -0.02241 0.00718 -0.02096
F16 0.00169 -0.00069 -0.00114
Sn1 0.00035 0.00095 0.00072
Sn2 0.00172 0.00341 0.00578
Sn3 0.00047 -0.02382 0.00033
Sn4 0.00266 -0.00684 0.00937

F14 moved by -0.00505 -0.01412 0.00000
B1 -0.00056 -0.00150 -0.00358
B2 0.01086 0.00731 0.01759
B3 -0.03038 -0.18677 0.10544
B4 -0.00114 0.00034 -0.00108
O1 0.00050 0.00074 0.00095
O2 -0.01399 -0.09229 0.01421
F1 -0.00059 -0.00126 -0.00257
F2 -0.00065 0.00012 0.00177
F3 0.00028 0.00291 0.00543
F4 0.00139 0.00322 0.00238
F5 -0.00603 -0.01022 -0.00177
F6 -0.00121 -0.00018 0.00134
F7 0.00072 -0.00110 0.00352
F8 -0.00376 -0.00409 -0.00536
F9 -0.00054 0.00109 0.00120
F10 -0.01000 -0.00318 0.03637
F11 -0.00429 -0.00750 -0.00623
F12 -0.00225 -0.00390 -0.00217
F13 0.00082 0.00118 0.00132
F14 0.03772 0.27816 -0.17453
F15 0.01882 -0.00618 0.02087
F16 0.00232 -0.00288 0.00045
Sn1 0.00030 -0.00303 -0.00452
Sn2 -0.00439 0.00162 -0.01139
Sn3 0.00175 0.01986 0.00244
Sn4 0.00433 0.00750 -0.00206

F14 moved by 0.00139 0.00023 0.01493
B1 -0.00116 -0.00127 -0.00843
B2 0.00634 -0.00480 0.01335
B3 -0.00182 -0.10649 0.15782
B4 -0.00241 0.00045 -0.00680
O1 0.00175 0.00059 0.00463
O2 -0.00544 0.00100 -0.02227
F1 -0.00065 -0.00006 -0.00062
F2 -0.00182 -0.00019 0.00420
F3 0.00005 0.00287 0.01443
F4 0.00094 0.00407 0.00408
F5 -0.00299 -0.00322 -0.00285
F6 -0.00089 -0.00121 0.00366
F7 0.00221 -0.00167 0.00608
F8 0.00403 0.00496 -0.00018
F9 -0.00084 0.00127 0.00247
F10 -0.03368 -0.03522 0.06051
F11 -0.00476 -0.00518 -0.00328
F12 0.00162 -0.00088 -0.00105
F13 0.00123 0.00124 0.00334
F14 -0.00392 0.17716 -0.24448
F15 0.03456 -0.04023 0.03557
F16 0.00300 -0.00426 0.00207
Sn1 0.00029 -0.00397 -0.01143
Sn2 -0.00392 0.00572 -0.01352
Sn3 0.00365 -0.00041 0.01120
Sn4 0.00465 0.00970 -0.00849

F14 moved by -0.00139 -0.00023 -0.01493
B1 0.00179 -0.00200 0.00724
B2 -0.00480 0.00567 -0.01434
B3 -0.00131 0.09434 -0.15043
B4 0.00190 0.00124 0.01051
O1 -0.00228 0.00005 -0.00697
O2 0.00439 0.00500 0.02001
F1 -0.00136 0.00025 0.00368
F2 0.00264 0.00179 -0.00385
F3 -0.00051 -0.00265 -0.01248
F4 0.00261 -0.00257 -0.00300
F5 0.00247 0.00363 0.00352
F6 -0.00221 0.00226 -0.00383
F7 -0.00406 0.00107 -0.00385
F8 -0.00109 -0.00961 0.00017
F9 0.00005 0.00001 -0.00227
F10 0.03668 0.03372 -0.06333
F11 -0.00260 0.00138 -0.00147
F12 -0.00230 0.00154 0.00012
F13 -0.00048 0.00071 -0.00334
F14 0.00391 -0.16508 0.23803
F15 -0.03724 0.03969 -0.03496
F16 0.00100 0.00070 -0.00281
Sn1 0.00038 0.00195 0.00775
Sn2 0.00130 -0.00088 0.00803
Sn3 -0.00130 -0.00340 -0.00805
Sn4 0.00242 -0.00881 0.01589

F15 moved by 0.01500 -0.00001 -0.00005
B1 0.00012 -0.00038 -0.00501
B2 -0.00459 0.00185 -0.01478
B3 0.13340 -0.00868 0.04149
B4 -0.00276 0.00279 0.00121
O1 0.00046 -0.00010 0.00054
O2 0.04256 0.03598 0.03979
F1 -0.00203 -0.00016 0.00600
F2 -0.00064 0.00040 0.00244
F3 -0.00043 0.00192 0.00443
F4 0.00117 0.00246 0.00266
F5 0.00262 0.00367 0.00302
F6 -0.00077 -0.00116 0.00255
F7 0.00032 -0.00096 0.00331
F8 0.00473 -0.00444 0.00030
F9 0.00016 0.00128 -0.00099
F10 0.11279 -0.01669 -0.02480
F11 -0.00276 0.00146 -0.00953
F12 0.00467 -0.00926 -0.00218
F13 0.00072 0.00111 0.00022
F14 0.02115 -0.02967 0.03502
F15 -0.31260 0.02172 -0.07916
F16 0.00306 -0.00731 0.00097
Sn1 0.00097 -0.00251 -0.00716
Sn2 -0.00253 0.00282 -0.00946
Sn3 0.00032 -0.00615 0.01080
Sn4 -0.00007 0.01001 -0.00167

F15 moved by -0.01500 0.00001 0.00005
B1 0.00048 -0.00288 0.00375
B2 0.00628 -0.00103 0.01420
B3 -0.15718 0.01087 -0.05079
B4 0.00224 -0.00110 0.00239
O1 -0.00097 0.00075 -0.00282
O2 -0.04441 -0.03164 -0.04277
F1 0.00007 0.00036 -0.00306
F2 0.00143 0.00119 -0.00206
F3 -0.00007 -0.00168 -0.00201
F4 0.00237 -0.00092 -0.00155
F5 -0.00322 -0.00337 -0.00246
F6 -0.00231 0.00220 -0.00269
F7 -0.00212 0.00033 -0.00100
F8 -0.00167 -0.00004 -0.00038
F9 -0.00098 -0.00002 0.00125
F10 -0.11054 0.01750 0.02129
F11 -0.00456 -0.00518 0.00487
F12 -0.00543 0.00988 0.00136
F13 0.00003 0.00084 -0.00019
F14 -0.02210 0.02946 -0.03376
F15 0.33277 -0.02479 0.08963
F16 0.00096 0.00374 -0.00167
Sn1 -0.00031 0.00043 0.00341
Sn2 -0.00014 0.00205 0.00389
Sn3 0.00195 0.00221 -0.00786
Sn4 0.00748 -0.00916 0.00903

F15 moved by 0.00505 0.01412 0.00000
B1 0.00037 -0.00229 -0.00022
B2 -0.00168 0.00253 -0.01188
B3 0.04697 0.05254 0.01162
B4 0.00141 0.00077 -0.00027
O1 -0.00026 0.00029 -0.00056
O2 0.04425 0.02199 0.03819
F1 -0.00140 0.00008 0.00357
F2 0.00065 0.00108 -0.00004
F3 -0.00023 -0.00028 0.00060
F4 0.00183 0.00029 0.00031
F5 0.00181 0.00372 0.00242
F6 -0.00163 0.00088 -0.00057
F7 -0.00120 -0.00006 0.00076
F8 0.00349 -0.00538 0.00102
F9 -0.00087 0.00287 0.00325
F10 0.01775 -0.01496 -0.00262
F11 0.00199 0.00856 -0.00820
F12 -0.00473 0.00752 -0.00239
F13 0.00010 0.00044 0.00026
F14 -0.02642 0.00809 -0.02248
F15 -0.08847 -0.08280 -0.00609
F16 0.00157 -0.00134 -0.00026
Sn1 0.00028 -0.00016 -0.00180
Sn2 -0.00086 0.00171 -0.00069
Sn3 0.00166 -0.01637 0.00007
Sn4 0.00366 0.01026 -0.00401

F15 moved by -0.00505 -0.01412 0.00000
B1 0.00023 -0.00097 -0.00107
B2 0.00332 -0.00168 0.01127
B3 -0.04949 -0.05231 -0.01117
B4 -0.00187 0.00095 0.00381
O1 -0.00024 0.00035 -0.00169
O2 -0.04650 -0.01695 -0.04120
F1 -0.00056 0.00012 -0.00060
F2 0.00014 0.00050 0.00043
F3 -0.00027 0.00052 0.00184
F4 0.00170 0.00126 0.00080
F5 -0.00239 -0.00340 -0.00186
F6 -0.00145 0.00015 0.00045
F7 -0.00060 -0.00057 0.00156
F8 -0.00045 0.00091 -0.00108
F9 0.00004 -0.00155 -0.00287
F10 -0.01243 0.01456 -0.00211
F11 -0.00957 -0.01255 0.00392
F12 0.00419 -0.00697 0.00161
F13 0.00065 0.00150 -0.00023
F14 0.02533 -0.00903 0.02423
F15 0.08516 0.08300 0.00696
F16 0.00243 -0.00221 -0.00043
Sn1 0.00038 -0.00191 -0.00197
Sn2 -0.00184 0.00317 -0.00491
Sn3 0.00068 0.01242 0.00299
Sn4 0.00344 -0.00932 0.01132

F15 moved by 0.00139 0.00023 0.01493
B1 0.00004 0.00030 -0.00936
B2 0.00113 -0.00270 -0.01696
B3 0.02335 -0.00455 0.07778
B4 -0.00463 0.00336 -0.00170
O1 0.00132 -0.00037 0.00299
O2 0.04635 0.03490 0.02362
F1 -0.00345 0.00024 0.00783
F2 -0.00171 0.00013 0.00469
F3 -0.00061 0.00315 0.00677
F4 0.00071 0.00360 0.00473
F5 0.00178 0.00483 0.00333
F6 -0.00024 -0.00245 0.00500
F7 0.00144 -0.00145 0.00526
F8 0.00047 -0.00360 0.00627
F9 0.00077 0.00284 0.00028
F10 -0.00310 0.00416 -0.02024
F11 -0.00762 -0.01320 -0.00748
F12 0.00285 -0.00553 -0.00875
F13 0.00179 0.00099 0.00128
F14 0.04322 -0.03971 0.03517
F15 -0.11281 0.02410 -0.14586
F16 0.00364 -0.01051 0.00214
Sn1 0.00117 -0.00305 -0.01230
Sn2 -0.00226 0.00439 -0.01514
Sn3 0.00113 -0.00398 0.02110
Sn4 0.00528 0.00411 0.02953

F15 moved by -0.00139 -0.00023 -0.01493
B1 0.00055 -0.00351 0.00797
B2 0.00048 0.00353 0.01612
B3 -0.03133 0.00462 -0.07897
B4 0.00406 -0.00159 0.00531
O1 -0.00182 0.00100 -0.00522
O2 -0.04833 -0.03029 -0.02548
F1 0.00147 -0.00005 -0.00477
F2 0.00248 0.00144 -0.00425
F3 0.00010 -0.00286 -0.00427
F4 0.00281 -0.00201 -0.00358
F5 -0.00235 -0.00449 -0.00273
F6 -0.00281 0.00344 -0.00506
F7 -0.00321 0.00081 -0.00290
F8 0.00268 -0.00091 -0.00637
F9 -0.00155 -0.00148 0.00003
F10 0.00851 -0.00462 0.01516
F11 0.00022 0.00928 0.00270
F12 -0.00357 0.00621 0.00775
F13 -0.00102 0.00095 -0.00125
F14 -0.04533 0.04007 -0.03379
F15 0.11506 -0.02379 0.14698
F16 0.00039 0.00675 -0.00281
Sn1 -0.00050 0.00093 0.00840
Sn2 -0.00041 0.00049 0.00943
Sn3 0.00113 0.00011 -0.01790
Sn4 0.00232 -0.00402 -0.02051

F16 moved by 0.01500 -0.00001 -0.00005
B1 -0.00609 -0.01160 -0.00297
B2 0.00084 0.00048 -0.00244
B3 -0.00119 -0.00027 -0.00168
B4 0.14749 -0.09601 0.02478
O1 0.03308 -0.02648 0.03735
O2 -0.00034 0.00307 0.00047
F1 -0.00149 -0.00004 0.00280
F2 0.00020 0.00187 0.00144
F3 -0.00044 0.00010 0.00255
F4 0.00136 0.00115 0.00136
F5 -0.00021 0.00012 0.00094
F6 0.00400 0.00366 0.00111
F7 0.00277 0.00073 -0.00046
F8 0.00164 -0.00249 0.00051
F9 0.05553 -0.04116 -0.03144
F10 0.00095 -0.00082 -0.00081
F11 -0.00022 -0.00437 0.00180
F12 -0.00196 0.00101 0.00017
F13 -0.01126 -0.00625 0.00005
F14 -0.00038 -0.00071 0.00188
F15 -0.00067 -0.00061 0.00167
F16 -0.23050 0.15631 -0.02466
Sn1 0.00082 0.00594 -0.00506
Sn2 -0.00072 0.00188 -0.00455
Sn3 -0.00019 -0.00546 0.00046
Sn4 0.00699 0.01993 -0.00528

F16 moved by -0.01500 0.00001 0.00005
B1 0.00680 0.00834 0.00167
B2 0.00082 0.00038 0.00183
B3 -0.00121 -0.00038 0.00222
B4 -0.14012 0.08620 -0.01877
O1 -0.03326 0.02642 -0.03872
O2 -0.00090 0.00196 -0.00254
F1 -0.00048 0.00023 0.00018
F2 0.00058 -0.00029 -0.00105
F3 -0.00007 0.00014 -0.00010
F4 0.00218 0.00039 -0.00025
F5 -0.00037 0.00020 -0.00036
F6 -0.00707 -0.00251 -0.00109
F7 -0.00457 -0.00136 0.00283
F8 0.00142 -0.00199 -0.00057
F9 -0.05513 0.04096 0.03068
F10 0.00332 0.00049 -0.00375
F11 -0.00724 0.00077 -0.00663
F12 0.00123 -0.00031 -0.00095
F13 0.01170 0.00886 -0.00016
F14 -0.00067 0.00006 -0.00010
F15 -0.00276 0.00105 -0.00141
F16 0.22569 -0.14706 0.02163
Sn1 -0.00014 -0.00796 0.00132
Sn2 -0.00196 0.00299 -0.00105
Sn3 0.00253 0.00156 0.00261
Sn4 -0.00029 -0.01916 0.01253

F16 moved by 0.00505 0.01412 0.00000
B1 0.00049 0.01056 -0.00138
B2 0.00092 0.00051 0.00318
B3 0.00243 -0.00060 0.00375
B4 -0.01551 0.10009 -0.01155
O1 -0.01533 -0.00671 -0.01276
O2 -0.00164 0.00135 -0.00336
F1 -0.00035 0.00015 -0.00025
F2 0.00076 -0.00045 -0.00099
F3 -0.00003 -0.00029 -0.00007
F4 0.00154 0.00024 -0.00153
F5 -0.00045 -0.00001 -0.00072
F6 0.00396 0.00159 0.00603
F7 -0.00195 -0.00259 -0.00029
F8 0.00139 -0.00172 -0.00104
F9 -0.02183 0.00069 0.01165
F10 0.00446 0.00167 -0.00457
F11 -0.00554 -0.00329 -0.00371
F12 0.00062 -0.00025 -0.00370
F13 -0.02184 0.08168 -0.01113
F14 -0.00119 0.00091 -0.00111
F15 -0.00666 0.00228 -0.00718
F16 0.06530 -0.18304 0.02591
Sn1 0.00260 -0.00641 0.00374
Sn2 -0.00129 0.00293 0.00113
Sn3 0.00059 0.00165 0.00172
Sn4 0.00858 -0.00095 0.00823

F16 moved by -0.00505 -0.01412 0.00000
B1 0.00016 -0.01347 0.00016
B2 0.00074 0.00036 -0.00370
B3 -0.00474 -0.00005 -0.00307
B4 0.02035 -0.10262 0.01606
O1 0.01423 0.00795 0.00992
O2 0.00038 0.00363 0.00122
F1 -0.00160 0.00005 0.00319
F2 0.00005 0.00200 0.00134
F3 -0.00048 0.00056 0.00248
F4 0.00201 0.00132 0.00262
F5 -0.00013 0.00032 0.00127
F6 -0.00683 -0.00056 -0.00594
F7 0.00015 0.00192 0.00254
F8 0.00167 -0.00275 0.00096
F9 0.02037 0.00128 -0.01099
F10 -0.00013 -0.00196 -0.00009
F11 -0.00183 -0.00053 -0.00102
F12 -0.00133 0.00089 0.00281
F13 0.02348 -0.08233 0.01164
F14 0.00012 -0.00152 0.00282
F15 0.00308 -0.00177 0.00720
F16 -0.06649 0.18435 -0.02762
Sn1 -0.00198 0.00413 -0.00750
Sn2 -0.00138 0.00191 -0.00662
Sn3 0.00171 -0.00544 0.00128
Sn4 -0.00155 0.00232 -0.00097

F16 moved by 0.00139 0.00023 0.01493
B1 -0.00136 -0.01247 -0.00465
B2 0.00060 0.00081 -0.00706
B3 -0.00158 -0.00019 -0.00428
B4 0.02286 -0.01858 0.07571
O1 0.04466 -0.03071 0.02665
O2 0.00038 0.00204 0.00294
F1 -0.00216 0.00002 0.00485
F2 -0.00119 0.00144 0.00319
F3 -0.00071 0.00010 0.00348
F4 0.00151 0.00150 0.00281
F5 0.00015 -0.00002 0.00260
F6 0.00177 0.00478 -0.00062
F7 -0.00108 0.00125 0.00760
F8 0.00194 -0.00340 0.00176
F9 -0.02677 0.01789 -0.00378
F10 0.00113 0.00007 -0.00030
F11 -0.00175 -0.00380 -0.00062
F12 -0.00321 -0.00468 0.00883
F13 0.00140 -0.01209 -0.01305
F14 -0.00011 -0.00133 0.00336
F15 -0.00040 -0.00019 0.00249
F16 -0.04046 0.04491 -0.09763
Sn1 0.00155 0.00611 -0.00599
Sn2 -0.00147 0.00331 -0.01098
Sn3 0.00194 -0.00180 -0.00491
Sn4 0.00238 0.00504 0.00762

F16 moved by -0.00139 -0.00023 -0.01493
B1 0.00203 0.00926 0.00345
B2 0.00105 0.00005 0.00647
B3 -0.00081 -0.00046 0.00483
B4 -0.02364 0.02034 -0.07269
O1 -0.04409 0.03069 -0.02854
O2 -0.00161 0.00298 -0.00503
F1 0.00019 0.00018 -0.00188
F2 0.00198 0.00013 -0.00282
F3 0.00021 0.00014 -0.00106
F4 0.00203 0.00005 -0.00171
F5 -0.00072 0.00035 -0.00204
F6 -0.00477 -0.00372 0.00049
F7 -0.00083 -0.00186 -0.00515
F8 0.00113 -0.00108 -0.00183
F9 0.02582 -0.01647 0.00447
F10 0.00315 -0.00040 -0.00427
F11 -0.00566 0.00014 -0.00410
F12 0.00261 0.00560 -0.01014
F13 -0.00076 0.01466 0.01284
F14 -0.00094 0.00068 -0.00159
F15 -0.00307 0.00065 -0.00226
F16 0.04387 -0.04880 0.09720
Sn1 -0.00085 -0.00820 0.00229
Sn2 -0.00121 0.00157 0.00541
Sn3 0.00034 -0.00203 0.00793
Sn4 0.00458 -0.00447 -0.00028

Sn1 moved by 0.01500 -0.00001 -0.00005
B1 0.00237 0.00359 -0.00628
B2 0.00353 0.00076 -0.00393
B3 -0.00184 -0.00073 0.00014
B4 -0.00756 -0.01391 0.00521
O1 0.01241 -0.00369 0.00561
O2 -0.00053 0.00283 -0.00007
F1 0.00078 -0.00028 0.00080
F2 -0.00071 0.00173 0.00120
F3 0.00982 -0.00179 0.00081
F4 0.02085 -0.00531 -0.00323
F5 -0.00040 0.00007 0.00041
F6 -0.00105 -0.00028 0.00188
F7 -0.00127 0.00048 0.00128
F8 0.00012 -0.00230 0.00080
F9 0.00128 0.00138 -0.00080
F10 0.00186 -0.00038 -0.00227
F11 -0.00310 -0.00137 -0.00201
F12 -0.00069 0.00141 0.00052
F13 0.00359 0.00456 -0.00283
F14 -0.00024 -0.00041 0.00084
F15 -0.00108 -0.00006 0.00091
F16 0.00247 0.00046 0.00077
Sn1 -0.04534 0.02686 0.01247
Sn2 0.00122 -0.01144 -0.01455
Sn3 0.00141 -0.00222 0.00107
Sn4 0.00212 0.00003 0.00126

Sn1 moved by -0.01500 0.00001 0.00005
B1 -0.00186 -0.00734 0.00480
B2 -0.00167 0.00002 0.00330
B3 -0.00053 0.00008 0.00045
B4 0.00740 0.01576 -0.00139
O1 -0.01293 0.00438 -0.00783
O2 -0.00073 0.00219 -0.00200
F1 -0.00287 0.00044 0.00234
F2 0.00148 -0.00003 -0.00073
F3 -0.01066 0.00189 0.00138
F4 -0.02281 0.00817 0.00537
F5 -0.00023 0.00023 0.00016
F6 -0.00215 0.00141 -0.00206
F7 -0.00045 -0.00118 0.00107
F8 0.00290 -0.00212 -0.00094
F9 -0.00211 -0.00013 0.00101
F10 0.00243 0.00005 -0.00232
F11 -0.00423 -0.00238 -0.00267
F12 0.00000 -0.00071 -0.00140
F13 -0.00313 -0.00263 0.00277
F14 -0.00083 -0.00022 0.00092
F15 -0.00240 0.00052 -0.00072
F16 0.00148 -0.00403 -0.00151
Sn1 0.05185 -0.03050 -0.01773
Sn2 -0.00366 0.01695 0.00958
Sn3 0.00087 -0.00165 0.00201
Sn4 0.00487 0.00080 0.00611

Sn1 moved by 0.00505 0.01412 0.00000
B1 0.01111 0.07050 0.00630
B2 0.01460 -0.00189 -0.01683
B3 -0.00120 -0.00478 0.00159
B4 -0.02353 -0.00573 -0.03767
O1 0.00068 0.03414 -0.00425
O2 -0.00059 0.00315 0.00413
F1 -0.00861 -0.00030 0.01513
F2 0.00173 -0.01418 -0.00361
F3 0.01032 0.03919 0.03917
F4 0.00017 0.02354 0.00706
F5 -0.00362 -0.00436 0.00209
F6 -0.00398 -0.02017 0.00265
F7 -0.00564 -0.01318 -0.00080
F8 -0.00157 0.00234 0.00088
F9 -0.00103 0.00226 0.01058
F10 0.00292 0.00124 -0.00287
F11 -0.00410 -0.00389 -0.00334
F12 0.00012 -0.00246 -0.00179
F13 0.00362 0.01409 0.00107
F14 -0.00045 0.00165 -0.00196
F15 -0.00291 0.00150 -0.00140
F16 0.00872 -0.00863 0.00633
Sn1 0.01094 -0.13998 -0.04227
Sn2 -0.01258 0.02082 0.01021
Sn3 0.00087 0.00235 0.00018
Sn4 0.00403 0.00279 0.00942

Sn1 moved by -0.00505 -0.01412 0.00000
B1 -0.01096 -0.07363 -0.00804
B2 -0.01305 0.00282 0.01631
B3 -0.00118 0.00416 -0.00103
B4 0.02283 0.00706 0.04101
O1 -0.00145 -0.02962 0.00055
O2 -0.00064 0.00185 -0.00624
F1 0.00669 0.00041 -0.01222
F2 -0.00086 0.01581 0.00391
F3 -0.01091 -0.03717 -0.03395
F4 0.00375 -0.02191 -0.00582
F5 0.00304 0.00468 -0.00153
F6 0.00101 0.02130 -0.00269
F7 0.00384 0.01259 0.00307
F8 0.00467 -0.00683 -0.00091
F9 0.00023 -0.00094 -0.01024
F10 0.00136 -0.00157 -0.00171
F11 -0.00323 0.00014 -0.00131
F12 -0.00083 0.00316 0.00092
F13 -0.00284 -0.01197 -0.00112
F14 -0.00060 -0.00229 0.00374
F15 -0.00056 -0.00105 0.00161
F16 -0.00473 0.00508 -0.00697
Sn1 -0.00998 0.13246 0.03751
Sn2 0.01002 -0.01647 -0.01558
Sn3 0.00142 -0.00624 0.00283
Sn4 0.00298 -0.00184 -0.00211

Sn1 moved by 0.00139 0.00023 0.01493
B1 -0.00836 -0.01486 -0.05124
B2 -0.00665 -0.00429 0.03244
B3 0.00038 0.00072 0.02132
B4 -0.00087 -0.03014 0.02659
O1 0.00794 0.00041 0.02936
O2 -0.00502 0.00361 -0.01824
F1 0.00420 0.00164 -0.00286
F2 -0.00584 -0.00061 0.02239
F3 0.01171 0.04238 0.06956
F4 -0.00847 0.01303 0.02722
F5 0.00095 0.00357 -0.00738
F6 -0.00043 -0.00074 0.00961
F7 0.00829 -0.00364 0.01845
F8 0.00044 -0.00168 -0.00609
F9 0.00495 0.00429 -0.01166
F10 0.00582 -0.00044 -0.01238
F11 -0.00635 -0.00776 -0.01250
F12 0.00252 -0.00561 -0.01042
F13 0.00351 0.00767 -0.00577
F14 -0.00111 0.00268 -0.00875
F15 -0.00700 0.00221 -0.00975
F16 -0.00105 0.00537 -0.00414
Sn1 0.01082 -0.05088 -0.14445
Sn2 -0.01525 0.02996 -0.00546
Sn3 0.00085 -0.00306 0.02452
Sn4 0.00403 0.00615 0.02960

Sn1 moved by -0.00139 -0.00023 -0.01493
B1 0.00895 0.01146 0.05003
B2 0.00814 0.00507 -0.03285
B3 -0.00275 -0.00135 -0.02075
B4 0.00048 0.03262 -0.02285
O1 -0.00864 0.00099 -0.03217
O2 0.00378 0.00142 0.01613
F1 -0.00627 -0.00159 0.00632
F2 0.00662 0.00212 -0.02194
F3 -0.01191 -0.03803 -0.06271
F4 0.01227 -0.01132 -0.02622
F5 -0.00148 -0.00319 0.00795
F6 -0.00266 0.00184 -0.00985
F7 -0.01008 0.00302 -0.01610
F8 0.00263 -0.00284 0.00605
F9 -0.00577 -0.00308 0.01188
F10 -0.00154 0.00012 0.00782
F11 -0.00097 0.00405 0.00786
F12 -0.00323 0.00632 0.00955
F13 -0.00296 -0.00582 0.00558
F14 0.00007 -0.00335 0.01052
F15 0.00352 -0.00175 0.00994
F16 0.00502 -0.00897 0.00335
Sn1 -0.01012 0.04349 0.13688
Sn2 0.01245 -0.02496 -0.00052
Sn3 0.00145 -0.00086 -0.02153
Sn4 0.00302 -0.00545 -0.02239

Sn2 moved by 0.01500 -0.00001 -0.00005
B1 0.04024 -0.00637 -0.01031
B2 0.00039 0.00739 -0.00501
B3 -0.00180 -0.00742 0.00427
B4 -0.00209 0.00107 0.00025
O1 -0.00368 0.00085 0.00212
O2 0.00012 0.00311 0.00008
F1 -0.00157 0.00327 0.00256
F2 -0.00378 0.00538 0.00521
F3 0.01295 -0.00603 0.00241
F4 0.01288 -0.00134 -0.00120
F5 -0.00210 -0.00445 0.00111
F6 -0.00672 0.00191 0.00115
F7 -0.01698 0.00284 -0.00509
F8 0.00760 -0.00778 0.00143
F9 -0.00062 0.00049 0.00137
F10 0.00297 0.00049 -0.00349
F11 -0.00337 -0.00092 -0.00141
F12 -0.00096 0.00099 -0.00010
F13 0.00098 0.00053 0.00032
F14 0.00059 0.00251 -0.00183
F15 -0.00291 0.00116 -0.00068
F16 0.00264 -0.00198 -0.00050
Sn1 0.00262 -0.01424 -0.01614
Sn2 -0.04336 0.02218 0.02071
Sn3 0.00277 -0.00326 -0.00051
Sn4 0.00320 -0.00041 0.00329

Sn2 moved by -0.01500 0.00001 0.00005
B1 -0.03962 0.00334 0.00881
B2 0.00118 -0.00610 0.00437
B3 -0.00059 0.00670 -0.00368
B4 0.00154 0.00061 0.00327
O1 0.00323 -0.00021 -0.00428
O2 -0.00135 0.00189 -0.00215
F1 -0.00040 -0.00302 0.00038
F2 0.00502 -0.00357 -0.00524
F3 -0.00896 0.00509 -0.00045
F4 -0.00905 0.00293 0.00239
F5 0.00161 0.00464 -0.00055
F6 0.00364 -0.00087 -0.00131
F7 0.01494 -0.00344 0.00728
F8 -0.00449 0.00300 -0.00138
F9 -0.00021 0.00078 -0.00104
F10 0.00132 -0.00081 -0.00109
F11 -0.00395 -0.00280 -0.00322
F12 0.00022 -0.00023 -0.00073
F13 -0.00020 0.00141 -0.00028
F14 -0.00151 -0.00317 0.00363
F15 -0.00056 -0.00071 0.00091
F16 0.00139 -0.00160 -0.00018
Sn1 -0.00224 0.01161 0.01173
Sn2 0.03568 -0.01604 -0.02467
Sn3 -0.00039 -0.00066 0.00351
Sn4 0.00380 0.00121 0.00394

Sn2 moved by 0.00505 0.01412 0.00000
B1 0.01445 -0.01595 -0.04062
B2 -0.01992 0.05649 -0.00033
B3 -0.00144 0.00338 -0.00476
B4 -0.00288 -0.00366 0.00034
O1 0.00298 0.01391 0.00527
O2 0.00153 -0.00679 -0.00010
F1 0.00605 -0.01126 -0.00310
F2 -0.00772 0.01215 0.01423
F3 -0.00912 0.01741 0.00282
F4 0.01422 0.03289 0.02435
F5 -0.00558 -0.01656 -0.00319
F6 -0.00408 -0.00622 0.01035
F7 -0.00068 0.00549 0.00468
F8 0.01734 -0.01626 0.00474
F9 0.00006 0.00133 0.00029
F10 0.00160 -0.00047 -0.00121
F11 -0.00404 -0.00331 -0.00270
F12 0.00016 -0.00113 -0.00172
F13 0.00198 0.00349 -0.00196
F14 -0.00057 0.00161 0.00316
F15 -0.00177 -0.00034 0.00164
F16 0.00170 -0.00115 0.00044
Sn1 -0.01215 0.01818 0.02022
Sn2 0.00302 -0.08551 -0.04165
Sn3 0.00142 -0.00128 0.00603
Sn4 0.00347 0.00355 0.00277

Sn2 moved by -0.00505 -0.01412 0.00000
B1 -0.01333 0.01254 0.03916
B2 0.02189 -0.05596 0.00016
B3 -0.00090 -0.00372 0.00534
B4 0.00237 0.00537 0.00328
O1 -0.00352 -0.01328 -0.00753
O2 -0.00290 0.01179 -0.00224
F1 -0.00807 0.01160 0.00603
F2 0.00890 -0.00982 -0.01429
F3 0.00855 -0.01726 -0.00060
F4 -0.01077 -0.03368 -0.02598
F5 0.00497 0.01703 0.00368
F6 0.00092 0.00728 -0.01049
F7 -0.00138 -0.00606 -0.00250
F8 -0.01457 0.01092 -0.00459
F9 -0.00087 -0.00006 -0.00002
F10 0.00268 0.00010 -0.00338
F11 -0.00328 -0.00041 -0.00197
F12 -0.00088 0.00187 0.00085
F13 -0.00122 -0.00156 0.00198
F14 -0.00046 -0.00241 -0.00127
F15 -0.00170 0.00075 -0.00145
F16 0.00232 -0.00242 -0.00116
Sn1 0.01278 -0.01995 -0.02409
Sn2 -0.00598 0.09286 0.03944
Sn3 0.00093 -0.00279 -0.00295
Sn4 0.00354 -0.00275 0.00457

Sn2 moved by 0.00139 0.00023 0.01493
B1 0.01456 -0.00776 0.02768
B2 0.02078 -0.00252 -0.01417
B3 -0.00008 -0.01504 0.02487
B4 0.00073 0.00165 0.03200
O1 -0.00436 -0.00598 -0.01922
O2 -0.00318 0.00525 -0.00486
F1 -0.00785 -0.00373 0.01945
F2 -0.00917 -0.00487 0.01511
F3 -0.01134 0.01376 0.03384
F4 0.01097 0.03531 0.05309
F5 -0.00630 -0.00392 0.00253
F6 -0.00453 0.00744 -0.01165
F7 -0.00616 -0.00287 0.01445
F8 -0.00394 0.00508 0.00482
F9 0.00472 0.00128 -0.01489
F10 0.00651 0.00192 -0.01308
F11 -0.00612 -0.00810 -0.01362
F12 0.00276 -0.00703 -0.01133
F13 0.00027 -0.00042 -0.00825
F14 -0.00074 0.00921 -0.01021
F15 -0.00854 0.00495 -0.01170
F16 0.00028 0.00294 -0.00846
Sn1 -0.01163 0.01602 -0.00416
Sn2 0.01758 -0.04699 -0.14000
Sn3 -0.00107 0.00477 0.02724
Sn4 0.00585 -0.00039 0.03050

Sn2 moved by -0.00139 -0.00023 -0.01493
B1 -0.01423 0.00475 -0.02888
B2 -0.01916 0.00347 0.01319
B3 -0.00230 0.01409 -0.02416
B4 -0.00123 0.00001 -0.02842
O1 0.00380 0.00667 0.01692
O2 0.00202 -0.00021 0.00294
F1 0.00583 0.00392 -0.01639
F2 0.01063 0.00695 -0.01540
F3 0.01076 -0.01366 -0.03140
F4 -0.00768 -0.03711 -0.05483
F5 0.00572 0.00419 -0.00183
F6 0.00147 -0.00642 0.01143
F7 0.00384 0.00275 -0.01338
F8 0.00703 -0.00968 -0.00472
F9 -0.00551 0.00000 0.01513
F10 -0.00222 -0.00221 0.00846
F11 -0.00121 0.00434 0.00894
F12 -0.00347 0.00770 0.01043
F13 0.00047 0.00240 0.00825
F14 -0.00026 -0.00975 0.01197
F15 0.00503 -0.00444 0.01186
F16 0.00371 -0.00651 0.00776
Sn1 0.01239 -0.01822 0.00081
Sn2 -0.01988 0.05424 0.13857
Sn3 0.00331 -0.00852 -0.02415
Sn4 0.00116 0.00123 -0.02309

Sn3 moved by 0.01500 -0.00001 -0.00005
B1 -0.00022 -0.00235 -0.00056
B2 -0.00721 -0.01436 0.00278
B3 0.00158 0.00536 -0.00594
B4 0.00221 0.00129 -0.00186
O1 -0.00018 0.00071 -0.00026
O2 0.01217 -0.00200 0.00574
F1 0.00071 0.00075 0.00068
F2 -0.00005 0.00046 0.00035
F3 -0.00082 0.00066 0.00149
F4 0.00156 0.00183 0.00145
F5 0.00245 0.00384 -0.00273
F6 -0.00130 0.00066 -0.00048
F7 -0.00043 -0.00046 0.00167
F8 0.00216 0.00006 0.00117
F9 0.00153 0.00044 -0.00066
F10 0.00031 0.00059 -0.00051
F11 -0.00078 -0.00155 0.00033
F12 0.03655 -0.00975 -0.00920
F13 -0.00026 0.00076 0.00012
F14 0.00029 -0.00125 0.00323
F15 -0.00254 0.00102 0.00013
F16 0.00064 -0.00188 0.00057
Sn1 0.00059 -0.00142 -0.00226
Sn2 0.00021 0.00211 -0.00521
Sn3 -0.06774 0.02326 0.01425
Sn4 0.01859 -0.00877 -0.00433

Sn3 moved by -0.01500 0.00001 0.00005
B1 0.00082 -0.00090 -0.00072
B2 0.00923 0.01538 -0.00312
B3 -0.00405 -0.00650 0.00632
B4 -0.00253 0.00034 0.00541
O1 -0.00034 -0.00006 -0.00198
O2 -0.01342 0.00707 -0.00778
F1 -0.00269 -0.00058 0.00223
F2 0.00085 0.00113 0.00003
F3 0.00034 -0.00043 0.00092
F4 0.00198 -0.00029 -0.00036
F5 -0.00331 -0.00354 0.00322
F6 -0.00179 0.00037 0.00036
F7 -0.00137 -0.00017 0.00064
F8 0.00084 -0.00453 -0.00128
F9 -0.00247 0.00081 0.00108
F10 0.00396 -0.00079 -0.00401
F11 -0.00659 -0.00220 -0.00503
F12 -0.04375 0.01229 0.01002
F13 0.00100 0.00117 -0.00009
F14 -0.00146 0.00071 -0.00154
F15 -0.00085 -0.00063 0.00012
F16 0.00334 -0.00165 -0.00134
Sn1 0.00005 -0.00065 -0.00147
Sn2 -0.00295 0.00275 -0.00036
Sn3 0.07711 -0.02928 -0.01349
Sn4 -0.01191 0.01018 0.01220

Sn3 moved by 0.00505 0.01412 0.00000
B1 0.00006 -0.00586 0.00095
B2 -0.02256 -0.00489 -0.04060
B3 0.00931 0.07319 0.00732
B4 0.01329 -0.00095 -0.01439
O1 -0.00022 0.00091 0.00381
O2 0.00025 0.03634 -0.00342
F1 -0.00179 0.00164 0.01197
F2 0.00159 0.00237 -0.00090
F3 0.00077 -0.00206 -0.00013
F4 0.00185 -0.00184 -0.00062
F5 0.00344 0.01333 0.00159
F6 -0.00141 0.00242 -0.00281
F7 -0.00191 0.00081 -0.00007
F8 0.00812 -0.00931 0.00672
F9 -0.00789 0.00025 0.01367
F10 0.00381 -0.01547 -0.00660
F11 -0.00500 0.03480 0.03413
F12 -0.00301 0.02130 0.00650
F13 -0.00246 -0.00339 0.00180
F14 -0.00335 -0.02131 0.00377
F15 -0.00597 -0.01245 -0.00130
F16 -0.00173 0.00290 0.00032
Sn1 0.00015 0.00322 -0.00309
Sn2 -0.00203 0.00358 0.00280
Sn3 0.00121 -0.13714 -0.03768
Sn4 0.01551 0.01759 0.01628

Sn3 moved by -0.00505 -0.01412 0.00000
B1 0.00054 0.00262 -0.00224
B2 0.02402 0.00538 0.03973
B3 -0.01209 -0.07373 -0.00716
B4 -0.01388 0.00270 0.01803
O1 -0.00028 -0.00028 -0.00609
O2 -0.00176 -0.02734 -0.00006
F1 -0.00016 -0.00141 -0.00892
F2 -0.00080 -0.00079 0.00128
F3 -0.00126 0.00229 0.00258
F4 0.00168 0.00336 0.00172
F5 -0.00400 -0.01283 -0.00110
F6 -0.00167 -0.00139 0.00269
F7 0.00011 -0.00144 0.00239
F8 -0.00507 0.00486 -0.00671
F9 0.00711 0.00095 -0.01344
F10 0.00054 0.01516 0.00196
F11 -0.00197 -0.03676 -0.03600
F12 0.00277 -0.02053 -0.00727
F13 0.00321 0.00534 -0.00178
F14 0.00242 0.02076 -0.00192
F15 0.00248 0.01297 0.00139
F16 0.00578 -0.00648 -0.00100
Sn1 0.00051 -0.00530 -0.00070
Sn2 -0.00069 0.00142 -0.00837
Sn3 0.00089 0.12771 0.03969
Sn4 -0.00839 -0.01726 -0.00873

Sn3 moved by 0.00139 0.00023 0.01493
B1 0.00114 -0.00020 0.02086
B2 -0.00105 -0.03075 0.02340
B3 -0.01096 -0.01159 -0.05089
B4 -0.00764 -0.00393 0.03528
O1 -0.00472 0.00135 -0.01872
O2 0.00786 0.00258 0.02959
F1 0.00445 0.00367 -0.00999
F2 0.00526 0.00109 -0.01109
F3 0.00159 -0.00607 -0.00911
F4 0.00338 -0.00521 -0.00922
F5 0.00107 0.00719 -0.00561
F6 -0.00197 0.00348 -0.00967
F7 -0.00590 0.00112 -0.00786
F8 -0.00077 0.00465 -0.00371
F9 0.00526 0.00289 -0.00507
F10 -0.00276 -0.00025 0.01868
F11 -0.00546 0.03736 0.06278
F12 -0.01922 0.01426 0.02710
F13 0.00176 0.00465 -0.00797
F14 0.00027 -0.00210 0.01066
F15 0.00748 -0.00480 0.01882
F16 0.00075 -0.00113 -0.00658
Sn1 -0.00004 -0.00228 0.02114
Sn2 -0.00311 0.00781 0.02286
Sn3 0.00785 -0.05009 -0.13769
Sn4 0.01552 0.02628 0.00198

Sn3 moved by -0.00139 -0.00023 -0.01493
B1 -0.00054 -0.00304 -0.02213
B2 0.00285 0.03240 -0.02381
B3 0.00855 0.01080 0.05152
B4 0.00696 0.00555 -0.03150
O1 0.00422 -0.00069 0.01643
O2 -0.00926 0.00316 -0.03218
F1 -0.00642 -0.00355 0.01290
F2 -0.00446 0.00050 0.01148
F3 -0.00208 0.00634 0.01156
F4 0.00014 0.00675 0.01032
F5 -0.00183 -0.00696 0.00596
F6 -0.00110 -0.00247 0.00954
F7 0.00409 -0.00175 0.01017
F8 0.00378 -0.00915 0.00356
F9 -0.00616 -0.00174 0.00583
F10 0.00704 -0.00014 -0.02321
F11 -0.00104 -0.03722 -0.06317
F12 0.01863 -0.01336 -0.02812
F13 -0.00097 -0.00265 0.00800
F14 -0.00134 0.00154 -0.00901
F15 -0.01093 0.00524 -0.01855
F16 0.00328 -0.00250 0.00590
Sn1 0.00071 0.00017 -0.02493
Sn2 0.00047 -0.00305 -0.02850
Sn3 -0.00613 0.04114 0.13700
Sn4 -0.00843 -0.02535 0.00493

Sn4 moved by 0.01500 -0.00001 -0.00005
B1 0.00057 -0.00508 0.00205
B2 0.00049 0.00085 0.00126
B3 0.02801 -0.01021 -0.00287
B4 0.00048 -0.00410 -0.00007
O1 0.00034 0.00088 -0.00039
O2 -0.00490 0.00372 -0.00190
F1 -0.00051 0.00013 0.00049
F2 0.00103 0.00123 -0.00084
F3 -0.00003 -0.00072 0.00018
F4 0.00227 -0.00019 -0.00036
F5 -0.00074 0.00027 -0.00027
F6 -0.00306 0.00226 -0.00100
F7 -0.00193 0.00052 0.00000
F8 0.00157 -0.00198 -0.00083
F9 -0.00066 -0.00037 0.00190
F10 -0.00963 0.00217 0.00676
F11 0.01400 0.00794 -0.00127
F12 0.00384 -0.00318 -0.00446
F13 0.00055 0.00143 0.00126
F14 -0.00444 0.00017 0.00240
F15 -0.00569 0.00176 0.00167
F16 0.00575 0.00214 -0.00184
Sn1 -0.00100 -0.00004 -0.00138
Sn2 -0.00163 0.00249 -0.00052
Sn3 0.01627 0.00496 0.01170
Sn4 -0.04094 -0.00706 -0.01169

Sn4 moved by -0.01500 0.00001 0.00005
B1 0.00001 0.00163 -0.00323
B2 0.00112 0.00001 -0.00193
B3 -0.02987 0.00964 0.00308
B4 -0.00109 0.00618 0.00356
O1 -0.00083 -0.00023 -0.00186
O2 0.00366 0.00132 -0.00007
F1 -0.00147 0.00006 0.00255
F2 -0.00022 0.00037 0.00119
F3 -0.00048 0.00101 0.00230
F4 0.00125 0.00177 0.00149
F5 0.00019 0.00004 0.00085
F6 0.00001 -0.00113 0.00076
F7 0.00010 -0.00113 0.00230
F8 0.00151 -0.00250 0.00078
F9 -0.00014 0.00175 -0.00162
F10 0.01394 -0.00251 -0.01119
F11 -0.02659 -0.01338 -0.00424
F12 -0.00459 0.00390 0.00362
F13 0.00002 0.00037 -0.00122
F14 0.00332 -0.00080 -0.00062
F15 0.00183 -0.00121 -0.00178
F16 -0.00156 -0.00597 0.00121
Sn1 0.00173 -0.00209 -0.00244
Sn2 -0.00104 0.00235 -0.00511
Sn3 -0.01436 -0.00936 -0.00927
Sn4 0.05358 0.00991 0.02089

Sn4 moved by 0.00505 0.01412 0.00000
B1 0.00089 0.00061 -0.00509
B2 -0.00095 -0.00388 -0.00044
B3 -0.00466 -0.01159 -0.03282
B4 -0.02739 0.05309 0.00463
O1 0.00295 -0.00831 0.00074
O2 0.00320 0.01545 0.00320
F1 -0.00023 0.00087 0.00065
F2 -0.00012 0.00066 0.00109
F3 0.00035 -0.00230 -0.00016
F4 0.00247 -0.00140 -0.00106
F5 0.00078 0.00295 -0.00193
F6 -0.00279 0.00288 0.00172
F7 -0.00131 -0.00040 0.00240
F8 0.00091 -0.00142 0.00048
F9 0.00719 -0.01351 -0.00506
F10 -0.00647 0.00338 0.01203
F11 0.01903 0.02226 0.00113
F12 0.00592 0.03609 0.02751
F13 -0.00150 -0.01445 -0.00360
F14 -0.00086 -0.00766 0.01016
F15 0.00587 0.00734 0.00348
F16 0.02155 -0.00921 0.00222
Sn1 -0.00046 0.00166 0.00381
Sn2 -0.00220 0.00587 -0.00272
Sn3 -0.00264 0.02119 0.02986
Sn4 -0.01950 -0.10017 -0.05221

Sn4 moved by -0.00505 -0.01412 0.00000
B1 -0.00028 -0.00361 0.00383
B2 0.00259 0.00476 -0.00014
B3 0.00283 0.01075 0.03323
B4 0.02692 -0.05171 -0.00053
O1 -0.00355 0.00896 -0.00324
O2 -0.00447 -0.01045 -0.00528
F1 -0.00174 -0.00068 0.00232
F2 0.00092 0.00089 -0.00072
F3 -0.00086 0.00258 0.00260
F4 0.00106 0.00297 0.00216
F5 -0.00135 -0.00264 0.00250
F6 -0.00027 -0.00197 -0.00176
F7 -0.00048 -0.00027 -0.00011
F8 0.00216 -0.00305 -0.00054
F9 -0.00793 0.01480 0.00521
F10 0.01063 -0.00342 -0.01647
F11 -0.02877 -0.02678 -0.00656
F12 -0.00607 -0.03723 -0.03073
F13 0.00224 0.01658 0.00357
F14 -0.00027 0.00706 -0.00839
F15 -0.00966 -0.00676 -0.00355
F16 -0.01772 0.00447 -0.00256
Sn1 0.00115 -0.00393 -0.00756
Sn2 -0.00047 -0.00102 -0.00283
Sn3 0.00472 -0.02485 -0.02705
Sn4 0.02868 0.10452 0.06257

Sn4 moved by 0.00139 0.00023 0.01493
B1 0.00071 -0.01187 0.02180
B2 0.00078 0.00127 0.02933
B3 0.02947 -0.01042 0.02561
B4 0.02190 -0.00438 -0.01059
O1 -0.00312 0.00248 -0.00529
O2 -0.00678 -0.00285 -0.01857
F1 0.00440 0.00066 -0.01328
F2 0.00574 0.00328 -0.01129
F3 0.00173 -0.00668 -0.01037
F4 0.00344 -0.00671 -0.01000
F5 -0.00133 -0.00125 -0.00800
F6 -0.00166 0.00781 -0.00948
F7 -0.00637 0.00316 -0.00881
F8 0.00043 0.00208 -0.00816
F9 -0.00761 -0.00388 0.01868
F10 -0.00779 -0.00084 0.00962
F11 0.01358 0.01406 0.03016
F12 0.00339 0.03957 0.05657
F13 -0.00443 -0.00138 0.00117
F14 -0.00565 0.00736 -0.01074
F15 -0.00760 -0.00523 0.02477
F16 -0.00618 0.00640 0.00429
Sn1 -0.00217 0.00611 0.02440
Sn2 -0.00162 0.00164 0.02430
Sn3 -0.00581 0.01518 0.00213
Sn4 -0.01744 -0.05559 -0.14827

Sn4 moved by -0.00139 -0.00023 -0.01493
B1 -0.00012 0.00842 -0.02303
B2 0.00089 -0.00044 -0.02990
B3 -0.03229 0.01003 -0.02502
B4 -0.02246 0.00612 0.01381
O1 0.00269 -0.00185 0.00320
O2 0.00553 0.00792 0.01644
F1 -0.00634 -0.00046 0.01621
F2 -0.00494 -0.00166 0.01165
F3 -0.00221 0.00690 0.01277
F4 0.00009 0.00820 0.01107
F5 0.00074 0.00161 0.00853
F6 -0.00141 -0.00672 0.00937
F7 0.00456 -0.00374 0.01110
F8 0.00261 -0.00655 0.00809
F9 0.00676 0.00518 -0.01832
F10 0.01247 0.00073 -0.01461
F11 -0.02121 -0.01808 -0.03479
F12 -0.00347 -0.04226 -0.06031
F13 0.00517 0.00329 -0.00101
F14 0.00463 -0.00801 0.01243
F15 0.00328 0.00677 -0.02688
F16 0.01023 -0.01016 -0.00482
Sn1 0.00276 -0.00803 -0.02810
Sn2 -0.00106 0.00325 -0.02978
Sn3 0.00808 -0.01918 0.00128
Sn4 0.02503 0.05872 0.16060
```

### The modes' shifts

Each relaxed mode's eigenvector was applied to the two cells' dynamical matrices, which gives its frequency in each to first order and keeps the modes paired. The bulk modulus from the two cells is 0.5048/0.02400 = 21.0 GPa. For the highest mode the slope is (1140.01 − 1140.81)/0.5048 = -1.59 cm⁻¹ per GPa, and its Grüneisen parameter, the modulus times the slope over the frequency, is 21.0 × -1.59/1140.4 = -0.03. An error bar is half the difference between the slopes from squeezing and from stretching, so it holds both the noise and the curvature.

| cm⁻¹ | Symmetry | Squeezed | Stretched | Slope (cm⁻¹ per GPa) | Grüneisen parameter | Kinetic energy and motion |
| --- | --- | --- | --- | --- | --- | --- |
| 32.21 | A | 32.53 | 32.01 | 1.04 ± 0.18 | 0.68 | Sn 79%, F 17% |
| 44.33 | A | 45.13 | 43.65 | 2.94 ± 0.08 | 1.39 | Sn 69%, F 29% |
| 58.13 | A | 58.38 | 58.06 | 0.64 ± 0.36 | 0.23 | Sn 64%, F 29% |
| 61.19 | A | 61.11 | 61.46 | -0.70 ± 0.41 | -0.24 | Sn 72%, F 23% |
| 65.76 | A | 66.60 | 65.19 | 2.81 ± 0.42 | 0.90 | Sn 47%, F 43% |
| 70.71 | A | 72.01 | 69.56 | 4.84 ± 0.07 | 1.44 | Sn 57%, F 36% |
| 74.85 | A | 75.56 | 74.42 | 2.27 ± 0.44 | 0.64 | F 59%, Sn 32% |
| 81.47 | A | 84.27 | 79.15 | 10.14 ± 0.46 | 2.62 | F 83%; turns B₂OF₆ groups |
| 82.32 | A | 83.93 | 80.94 | 5.91 ± 0.19 | 1.51 | Sn 47%, F 46% |
| 84.78 | A | 86.73 | 83.15 | 7.09 ± 0.31 | 1.76 | F 62%, Sn 30% |
| 90.10 | A | 88.53 | 92.03 | -6.92 ± 1.03 | -1.62 | Sn 66%, F 28% |
| 98.40 | A | 99.40 | 97.68 | 3.41 ± 0.39 | 0.73 | F 62%, Sn 33% |
| 101.67 | A | 102.36 | 101.25 | 2.21 ± 0.45 | 0.46 | F 55%, Sn 37% |
| 109.01 | A | 112.01 | 106.55 | 10.80 ± 0.59 | 2.08 | F 70%, O 16%; bends B₂OF₆ groups |
| 109.38 | A | 110.36 | 108.64 | 3.41 ± 0.32 | 0.66 | F 49%, Sn 37% |
| 114.22 | A | 116.54 | 112.24 | 8.51 ± 0.28 | 1.57 | F 74%, Sn 20% |
| 119.45 | A | 122.36 | 116.78 | 11.07 ± 0.06 | 1.95 | F 87% |
| 123.99 | A | 125.41 | 122.80 | 5.16 ± 0.22 | 0.88 | F 77%, Sn 20% |
| 127.92 | A | 130.02 | 126.23 | 7.51 ± 0.47 | 1.23 | F 78% |
| 135.71 | A | 137.93 | 133.74 | 8.29 ± 0.10 | 1.28 | F 82% |
| 138.30 | A | 140.27 | 136.63 | 7.22 ± 0.26 | 1.10 | F 85%; turns B₂OF₆ groups |
| 142.65 | A | 144.33 | 141.15 | 6.30 ± 0.04 | 0.93 | F 61%, Sn 34% |
| 148.77 | A | 149.64 | 148.10 | 3.05 ± 0.25 | 0.43 | F 77% |
| 169.89 | A | 169.71 | 170.22 | -1.01 ± 0.35 | -0.12 | Sn 65%, F 33% |
| 172.16 | A | 170.38 | 174.21 | -7.58 ± 0.91 | -0.93 | F 79%, Sn 15% |
| 177.64 | A | 176.59 | 178.78 | -4.34 ± 0.40 | -0.51 | F 75%, Sn 16% |
| 187.25 | A | 185.04 | 189.68 | -9.18 ± 0.85 | -1.03 | F 86% |
| 188.75 | A | 188.80 | 188.82 | -0.03 ± 0.24 | 0.00 | F 72%, Sn 18%; bends B₂OF₆ groups |
| 203.21 | A | 204.39 | 202.04 | 4.66 ± 0.20 | 0.48 | F 92% |
| 211.60 | A | 210.45 | 212.77 | -4.60 ± 0.27 | -0.46 | F 78%, Sn 18% |
| 221.51 | A | 219.80 | 223.29 | -6.92 ± 0.48 | -0.66 | F 74%, Sn 22% |
| 241.74 | A | 241.56 | 241.94 | -0.75 ± 0.09 | -0.07 | F 94% |
| 249.35 | A | 248.20 | 250.59 | -4.73 ± 0.40 | -0.40 | F 90% |
| 293.09 | A | 294.89 | 291.50 | 6.72 ± 0.10 | 0.48 | F 96%; bends B₂OF₆ groups |
| 295.82 | A | 297.45 | 294.30 | 6.24 ± 0.07 | 0.44 | F 97%; bends B₂OF₆ groups |
| 300.09 | A | 301.38 | 298.94 | 4.82 ± 0.06 | 0.34 | F 96%; bends B₂OF₆ groups |
| 306.14 | A | 307.47 | 304.90 | 5.08 ± 0.06 | 0.35 | F 96%; bends B₂OF₆ groups |
| 312.75 | A | 314.33 | 311.39 | 5.82 ± 0.17 | 0.39 | F 96%; bends B₂OF₆ groups |
| 314.79 | A | 316.55 | 313.21 | 6.60 ± 0.07 | 0.44 | F 96%; bends B₂OF₆ groups |
| 318.27 | A | 319.86 | 316.90 | 5.86 ± 0.18 | 0.39 | F 97%; bends B₂OF₆ groups |
| 329.02 | A | 329.91 | 328.15 | 3.50 ± 0.15 | 0.22 | F 95% |
| 346.36 | A | 346.57 | 346.12 | 0.90 ± 0.12 | 0.05 | F 94%; stretches Sn–F |
| 353.52 | A | 353.24 | 353.77 | -1.05 ± 0.01 | -0.06 | F 95%; stretches Sn–F |
| 369.41 | A | 368.24 | 370.63 | -4.74 ± 0.31 | -0.27 | F 92%; stretches Sn–F |
| 380.43 | A | 380.89 | 380.06 | 1.64 ± 0.11 | 0.09 | F 76%, O 23%; bends B₂OF₆ groups |
| 384.08 | A | 384.28 | 383.95 | 0.65 ± 0.09 | 0.04 | F 75%, O 24%; bends B₂OF₆ groups |
| 411.70 | A | 410.44 | 413.01 | -5.09 ± 0.31 | -0.26 | F 84%; stretches Sn–F |
| 448.22 | A | 448.90 | 447.55 | 2.67 ± 0.11 | 0.13 | F 82%; bends B₂OF₆ groups |
| 453.86 | A | 454.38 | 453.35 | 2.05 ± 0.09 | 0.09 | F 83%; bends B₂OF₆ groups |
| 480.16 | A | 481.43 | 478.92 | 4.97 ± 0.19 | 0.22 | F 88%; bends B₂OF₆ groups |
| 483.32 | A | 484.12 | 482.54 | 3.12 ± 0.12 | 0.14 | F 90%; bends B₂OF₆ groups |
| 487.72 | A | 488.64 | 486.81 | 3.63 ± 0.15 | 0.16 | F 92%; bends B₂OF₆ groups |
| 490.77 | A | 491.76 | 489.77 | 3.95 ± 0.21 | 0.17 | F 92%; bends B₂OF₆ groups |
| 542.74 | A | 543.15 | 542.35 | 1.58 ± 0.03 | 0.06 | F 62%, O 34%; bends B₂OF₆ groups |
| 543.85 | A | 544.28 | 543.46 | 1.62 ± 0.01 | 0.06 | F 62%, O 34%; bends B₂OF₆ groups |
| 575.67 | A | 575.73 | 575.59 | 0.28 ± 0.05 | 0.01 | F 66%, B 18%, O 16%; bends B₂OF₆ groups |
| 580.48 | A | 580.53 | 580.41 | 0.23 ± 0.05 | 0.01 | F 68%, O 17%, B 15%; bends B₂OF₆ groups |
| 624.30 | A | 625.23 | 623.30 | 3.82 ± 0.30 | 0.13 | F 67%, O 27%; bends B₂OF₆ groups |
| 626.66 | A | 627.39 | 625.83 | 3.08 ± 0.36 | 0.10 | F 66%, O 27%; bends B₂OF₆ groups |
| 734.01 | A | 734.52 | 733.43 | 2.16 ± 0.28 | 0.06 | F 60%, O 37%; stretches B–O symmetrically |
| 737.61 | A | 738.16 | 736.98 | 2.35 ± 0.26 | 0.07 | F 61%, O 36%; stretches B–O symmetrically |
| 800.37 | A | 801.90 | 798.69 | 6.35 ± 0.60 | 0.17 | F 58%, B 29%; stretches B–F symmetrically |
| 818.95 | A | 820.39 | 817.38 | 5.97 ± 0.56 | 0.15 | F 57%, B 24%, O 19%; stretches B–F symmetrically |
| 919.97 | A | 922.47 | 917.08 | 10.67 ± 1.28 | 0.24 | B 80%, F 18%; stretches B–F out of phase |
| 930.10 | A | 931.75 | 928.29 | 6.85 ± 0.65 | 0.15 | B 79%, F 18%; stretches B–F out of phase |
| 985.01 | A | 983.31 | 986.67 | -6.65 ± 0.24 | -0.14 | B 80%, F 19%; stretches B–F out of phase |
| 990.50 | A | 989.35 | 991.61 | -4.47 ± 0.14 | -0.09 | B 79%, F 18%; stretches B–F out of phase |
| 1033.22 | A | 1033.09 | 1033.24 | -0.31 ± 0.23 | -0.01 | B 79%, F 17%; stretches B–F out of phase |
| 1036.97 | A | 1038.46 | 1035.41 | 6.05 ± 0.41 | 0.12 | B 72%; stretches B–F out of phase |
| 1043.57 | A | 1045.29 | 1041.67 | 7.17 ± 0.72 | 0.14 | B 74%; stretches B–F out of phase |
| 1046.27 | A | 1046.30 | 1046.09 | 0.41 ± 0.30 | 0.01 | B 74%; stretches B–F |
| 1054.49 | A | 1054.92 | 1053.83 | 2.15 ± 0.58 | 0.04 | B 69%, O 21%; stretches B–F |
| 1081.57 | A | 1083.06 | 1079.74 | 6.57 ± 1.00 | 0.13 | B 58%, O 38%; stretches B–O out of phase |
| 1106.73 | A | 1106.83 | 1106.58 | 0.50 ± 0.17 | 0.01 | B 80%; stretches B–F out of phase |
| 1140.44 | A | 1140.01 | 1140.81 | -1.59 ± 0.05 | -0.03 | B 78%; stretches B–F out of phase |

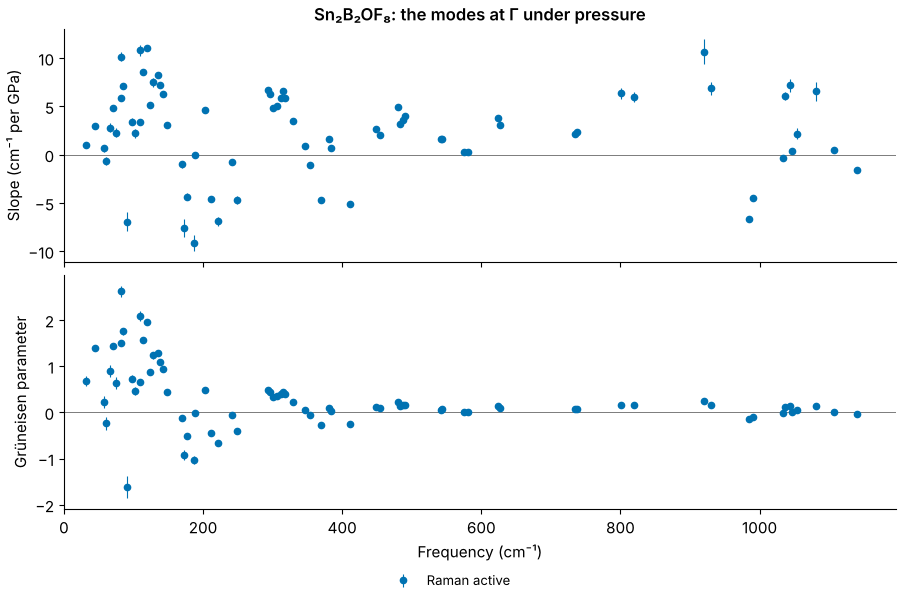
The slope with pressure (top) and the Grüneisen parameter (bottom) of each mode at Γ of polymorph S4 of Sn2B2OF8. An error bar is half the difference between the slopes from squeezing and from stretching.

The error bars are numerical, and rounded up. They leave out the functional's own error, which is usually the larger, and all effects of temperature.


```
Our DFT code, r²SCAN+rVV10, the forces in the squeezed cell: 26 atoms (P1 at rest), 6×4×2 k-points, 500 eV, 3 s (median of 157 runs) on one NVIDIA GB200 GPU
Our DFT code, r²SCAN+rVV10, the forces in the stretched cell: 26 atoms (P1 at rest), 6×4×2 k-points, 500 eV, 3 s (median of 157 runs) on one NVIDIA GB200 GPU
```

## Thermal expansion and heat capacity of polymorph S4

The phonons here are calculated in the learned interatomic potential that was used for the structure search.

A harmonic crystal doesn't expand. A real one does because its frequencies change with strain, so that straining it can lower the phonons' free energy at the cost of some elastic energy. Two routes are taken. The first expands to first order about the static structure, which gives every direction. The second finds the least of the free energy over several volumes, which also gives the bulk modulus against temperature, but it keeps the static shape of the cell at each volume. Neither includes the change of frequency that the phonons' own amplitudes bring.

### Polymorph S4

The structure (P1, 26 atoms) was taken from DFT and relaxed again in the learned potential, since phonons need a structure at rest in the forces that are used. Its volume went from 12.586 to 13.142 Å³ per atom, a change of 4.4%, and the furthest that an atom moved within the cell was 0.164 Å. The conventional cell is then a = 4.675, b = 6.733 and c = 11.584 Å, with α = 87.6°, β = 86.3° and γ = 70.0°.

The force constants come from moving each of the 26 atoms of the primitive cell by ±0.02 Å along three axes, in a supercell of 2496 atoms. On a mesh of 14×10×6 wave vectors, which avoids Γ, the frequencies reach 37.00 THz and average 12.18 THz. As interpolated, the lowest is imaginary, at 0.13i THz, and the 0.01% of the modes that are imaginary or under 0.1 THz are left out of every sum.

The softest interpolated modes were calculated again in supercells that hold their wave vectors, which are given in the conventional cell's reciprocal axes.

| q | Atoms in the supercell | Lowest mode as interpolated (THz) | Calculated directly (THz) |
| --- | --- | --- | --- |
| (0, 1/14, 1/14) | 364 | 0.18i | 0.21 |

The mesh's modes are spread as follows, per atom of the crystal. Each mode is divided among the elements by their shares of its kinetic energy.

| Frequency (THz) | All | B | O | F | Sn |
| --- | --- | --- | --- | --- | --- |
| 0.00 to 1.23 | 0.1010 | 0.0037 | 0.0031 | 0.0303 | 0.0639 |
| 1.23 to 2.47 | 0.3509 | 0.0148 | 0.0096 | 0.1531 | 0.1734 |
| 2.47 to 3.70 | 0.3390 | 0.0112 | 0.0165 | 0.2280 | 0.0834 |
| 3.70 to 4.93 | 0.2064 | 0.0067 | 0.0106 | 0.1393 | 0.0498 |
| 4.93 to 6.17 | 0.1704 | 0.0041 | 0.0064 | 0.1171 | 0.0429 |
| 6.17 to 7.40 | 0.1397 | 0.0031 | 0.0047 | 0.1186 | 0.0134 |
| 7.40 to 8.63 | 0.0843 | 0.0006 | 0.0002 | 0.0730 | 0.0105 |
| 8.63 to 9.87 | 0.2894 | 0.0079 | 0.0009 | 0.2701 | 0.0106 |
| 9.87 to 11.10 | 0.0700 | 0.0005 | 0.0006 | 0.0648 | 0.0041 |
| 11.10 to 12.33 | 0.1333 | 0.0012 | 0.0189 | 0.1085 | 0.0047 |
| 12.33 to 13.57 | 0.0556 | 0.0016 | 0.0031 | 0.0479 | 0.0030 |
| 13.57 to 14.80 | 0.1656 | 0.0127 | 0.0082 | 0.1439 | 0.0007 |
| 14.80 to 16.03 | 0.0480 | 0.0040 | 0.0003 | 0.0436 | 0.0001 |
| 16.03 to 17.27 | 0.0769 | 0.0028 | 0.0259 | 0.0482 | 0.0001 |
| 17.27 to 18.50 | 0.0769 | 0.0130 | 0.0126 | 0.0512 | 0.0001 |
| 18.50 to 19.73 | 0.0769 | 0.0049 | 0.0197 | 0.0522 | 0.0002 |
| 22.20 to 23.43 | 0.0769 | 0.0020 | 0.0302 | 0.0446 | 0.0001 |
| 23.43 to 24.67 | 0.0582 | 0.0156 | 0.0092 | 0.0335 | 0.0000 |
| 24.67 to 25.90 | 0.0187 | 0.0043 | 0.0037 | 0.0106 | 0.0000 |
| 28.37 to 29.60 | 0.0588 | 0.0455 | 0.0025 | 0.0107 | 0.0001 |
| 29.60 to 30.83 | 0.0240 | 0.0189 | 0.0008 | 0.0043 | 0.0000 |
| 30.83 to 32.07 | 0.1591 | 0.1134 | 0.0242 | 0.0214 | 0.0001 |
| 32.07 to 33.30 | 0.1281 | 0.0978 | 0.0115 | 0.0187 | 0.0001 |
| 33.30 to 34.54 | 0.0352 | 0.0267 | 0.0040 | 0.0044 | 0.0000 |
| 34.54 to 35.77 | 0.0459 | 0.0363 | 0.0030 | 0.0066 | 0.0000 |
| 35.77 to 37.00 | 0.0105 | 0.0083 | 0.0006 | 0.0015 | 0.0000 |

#### Heat capacity and entropy

With x = hν/kT, a mode adds k·x²eˣ/(eˣ − 1)² to the heat capacity, k[x/(eˣ − 1) − ln(1 − e⁻ˣ)] to the entropy, and hν/2 + kT ln(1 − e⁻ˣ) to the free energy. These are averaged over the mesh, and given per atom. The mean square frequency is 254.73 THz², which corresponds to a Debye temperature of (h/k)·√(5⟨ν²⟩/3) = 989 K.

| T (K) | Free energy (meV) | Energy (meV) | Entropy (k) | Cv (k) | Cv (J/(g K)) |
| --- | --- | --- | --- | --- | --- |
| 0 | 75.53 | 75.53 | 0.0000 | 0.0000 | 0.0000 |
| 30 | 75.41 | 75.83 | 0.1644 | 0.3316 | 0.0839 |
| 40 | 75.21 | 76.19 | 0.2822 | 0.4917 | 0.1244 |
| 50 | 74.92 | 76.67 | 0.4074 | 0.6335 | 0.1604 |
| 75 | 73.70 | 78.37 | 0.7219 | 0.9248 | 0.2341 |
| 100 | 71.82 | 80.62 | 1.0212 | 1.1598 | 0.2936 |
| 125 | 69.31 | 83.34 | 1.3018 | 1.3573 | 0.3436 |
| 150 | 66.22 | 86.45 | 1.5645 | 1.5253 | 0.3861 |
| 200 | 58.43 | 93.62 | 2.0420 | 1.7945 | 0.4542 |
| 250 | 48.70 | 101.82 | 2.4656 | 2.0017 | 0.5067 |
| 300 | 37.25 | 110.81 | 2.8457 | 2.1664 | 0.5484 |
| 350 | 24.23 | 120.44 | 3.1900 | 2.2992 | 0.5820 |
| 400 | 9.80 | 130.59 | 3.5043 | 2.4068 | 0.6092 |
| 450 | −5.93 | 141.16 | 3.7930 | 2.4943 | 0.6313 |
| 500 | −22.85 | 152.06 | 4.0596 | 2.5656 | 0.6494 |
| 600 | −59.94 | 174.66 | 4.5374 | 2.6724 | 0.6764 |
| 700 | −100.88 | 198.02 | 4.9552 | 2.7460 | 0.6951 |
| 800 | −145.21 | 221.93 | 5.3255 | 2.7983 | 0.7083 |
| 900 | −192.56 | 246.21 | 5.6574 | 2.8364 | 0.7180 |
| 1000 | −242.62 | 270.78 | 5.9578 | 2.8649 | 0.7252 |

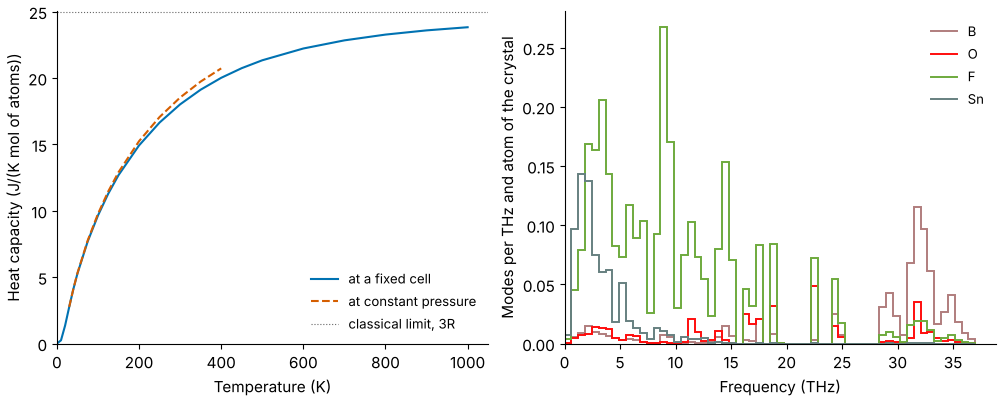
The lattice's heat capacity in S4 (left), and the density of the phonons from which it comes, divided among the elements by their shares of each mode's kinetic energy (right). The curve at constant pressure ends before the strain from warming passes 1.7% in the mean or 3% in one direction.

#### Stiffness

The cell was strained by ±0.6% in each of the six Voigt directions, with shears as engineering strains, and its atoms were relaxed each time. x, y and z are the Cartesian axes in which the conventional cell's unit vectors are a = (1.000, 0.003, −0.002), b = (0.340, 0.940, −0.004), c = (0.066, 0.026, 0.997). Stresses are in GPa, and positive in tension.

| Strain | xx | yy | zz | yz | xz | xy | Energy (meV/atom) | Largest shift (Å) |
| --- | --- | --- | --- | --- | --- | --- | --- | --- |
| +xx | 0.173 | 0.044 | 0.046 | −0.007 | 0.039 | −0.003 | 0.043 | 0.019 |
| −xx | −0.200 | −0.047 | −0.050 | 0.005 | −0.041 | 0.002 | 0.048 | 0.020 |
| +yy | 0.043 | 0.282 | 0.113 | −0.079 | 0.010 | 0.012 | 0.071 | 0.014 |
| −yy | −0.049 | −0.310 | −0.120 | 0.084 | −0.010 | −0.014 | 0.079 | 0.013 |
| +zz | 0.043 | 0.113 | 0.275 | −0.042 | 0.020 | −0.005 | 0.073 | 0.019 |
| −zz | −0.052 | −0.121 | −0.297 | 0.045 | −0.021 | 0.005 | 0.072 | 0.019 |
| +yz | −0.007 | −0.083 | −0.045 | 0.105 | −0.004 | 0.007 | 0.030 | 0.012 |
| −yz | 0.007 | 0.080 | 0.040 | −0.107 | 0.004 | −0.008 | 0.030 | 0.012 |
| +xz | 0.039 | 0.009 | 0.019 | −0.004 | 0.053 | 0.001 | 0.013 | 0.010 |
| −xz | −0.043 | −0.011 | −0.022 | 0.004 | −0.054 | −0.001 | 0.013 | 0.010 |
| +xy | −0.003 | 0.010 | −0.007 | 0.007 | 0.000 | 0.073 | 0.018 | 0.010 |
| −xy | 0.001 | −0.015 | 0.005 | −0.008 | −0.001 | −0.073 | 0.022 | 0.010 |

Each column of the stiffness is the difference between two such stresses over 0.012. So C₁₁ = (0.173 − (−0.200))/0.012 = 31.1 GPa. Making the matrix symmetric and giving it the relaxed structure's symmetry changes no entry by more than 0.2 GPa.

| C (GPa) | xx | yy | zz | yz | xz | xy |
| --- | --- | --- | --- | --- | --- | --- |
| xx | 31.1 | 7.6 | 8.0 | −1.1 | 6.8 | −0.4 |
| yy | 7.6 | 49.3 | 19.5 | −13.6 | 1.7 | 2.1 |
| zz | 8.0 | 19.5 | 47.6 | −7.1 | 3.4 | −0.9 |
| yz | −1.1 | −13.6 | −7.1 | 17.7 | −0.6 | 1.3 |
| xz | 6.8 | 1.7 | 3.4 | −0.6 | 9.0 | 0.1 |
| xy | −0.4 | 2.1 | −0.9 | 1.3 | 0.1 | 12.1 |

Its least eigenvalue is 7.0 GPa, so it resists every strain. Its inverse is the compliance S, and one over the sum of S's upper left nine entries is the static bulk modulus under even pressure, 16.1 GPa.

#### Grüneisen parameters

The force constants were calculated again in each of the twelve strained cells. A mode with eigenvector e and angular frequency ω then has γᵢ = −⟨e|∂D/∂εᵢ|e⟩/(2ω²) = −∂ln ω/∂εᵢ, where D is the dynamical matrix, and its volume parameter is the mean of γ along x, y and z. The optical modes at Γ are these. Modes within 0.005 THz share their mean. No separate long-range electric term is added to the phonons, so the splitting of longitudinal from transverse optical modes is missing at Γ and rough near it.

| Mode | THz | Mostly | γ xx | γ yy | γ zz | γ volume |
| --- | --- | --- | --- | --- | --- | --- |
| 4 | 0.93 | Sn 74% | 2.11 | 2.20 | 1.14 | 1.82 |
| 5 | 1.23 | Sn 66% | 2.90 | 2.47 | 4.86 | 3.41 |
| 6 | 1.69 | F 52% | 1.59 | 1.71 | 3.92 | 2.41 |
| 7 | 1.83 | F 50% | 0.41 | 2.32 | 2.18 | 1.63 |
| 8 | 1.92 | F 64% | 2.46 | 2.06 | 3.87 | 2.80 |
| 9 | 1.97 | Sn 74% | −1.12 | 1.43 | 1.39 | 0.57 |
| 10 | 2.16 | F 48% | 0.93 | 1.81 | 2.26 | 1.67 |
| 11 | 2.17 | F 68% | 1.02 | 1.45 | 3.57 | 2.01 |
| 12 | 2.28 | F 60% | 0.99 | 1.60 | 2.04 | 1.54 |
| 13 | 2.36 | F 46% | 0.23 | 1.76 | 4.19 | 2.06 |
| 14 | 2.66 | F 58% | 1.12 | 1.68 | 1.98 | 1.59 |
| 15 | 2.92 | F 78% | 0.95 | 0.63 | 1.21 | 0.93 |
| 16 | 3.04 | F 64% | 1.22 | 0.94 | 1.23 | 1.13 |
| 17 | 3.07 | F 47% | 0.88 | 0.37 | 0.19 | 0.48 |
| 18 | 3.13 | F 65% | 0.47 | 0.86 | 1.29 | 0.87 |
| 19 | 3.21 | F 89% | 1.57 | 2.56 | 1.95 | 2.02 |
| 20 | 3.35 | Sn 56% | −0.56 | 0.43 | 0.81 | 0.22 |
| 21 | 3.53 | F 81% | 1.51 | 1.18 | 2.54 | 1.74 |
| 22 | 3.68 | F 62% | 0.35 | 1.36 | 1.35 | 1.02 |
| 23 | 3.84 | F 76% | 0.52 | 1.61 | 2.31 | 1.48 |
| 24 | 4.07 | F 75% | −0.11 | 0.74 | 0.92 | 0.52 |
| 25 | 4.16 | F 54% | 2.21 | 0.57 | 0.70 | 1.16 |
| 26 | 4.39 | F 74% | 0.30 | 0.04 | 1.05 | 0.47 |
| 27 | 5.21 | Sn 62% | −0.04 | −0.34 | 0.29 | −0.03 |
| 28 | 5.27 | F 65% | 0.40 | −0.17 | 0.22 | 0.15 |
| 29 | 5.51 | F 84% | 0.20 | 0.44 | 0.19 | 0.28 |
| 30 | 5.82 | F 74% | 0.40 | 0.18 | 0.01 | 0.20 |
| 31 | 5.94 | F 91% | 0.04 | 0.57 | 1.17 | 0.59 |
| 32 | 6.35 | F 83% | −1.48 | 0.39 | 0.43 | −0.22 |
| 33 | 6.48 | F 87% | −1.38 | 0.27 | 0.36 | −0.25 |
| 34 | 6.90 | F 79% | 0.24 | 0.44 | 0.75 | 0.48 |
| 35 | 7.40 | F 94% | −1.08 | 0.16 | 0.44 | −0.16 |
| 36 | 7.82 | F 77% | −1.25 | −0.17 | 0.08 | −0.45 |
| 37 | 8.67 | F 97% | 0.57 | 0.21 | 0.45 | 0.41 |
| 38 | 8.84 | F 96% | 0.48 | 0.38 | 0.40 | 0.42 |
| 39 | 8.99 | F 96% | 0.33 | 0.14 | 0.20 | 0.22 |
| 40 | 9.21 | F 95% | 0.27 | 0.25 | 0.56 | 0.36 |
| 41 | 9.26 | F 96% | 0.34 | 0.25 | 0.54 | 0.38 |
| 42 | 9.42 | F 95% | 0.27 | 0.26 | 0.36 | 0.29 |
| 43 | 9.53 | F 96% | 0.20 | 0.18 | 0.53 | 0.30 |
| 44 | 9.92 | F 94% | 0.56 | 0.07 | 0.28 | 0.30 |
| 45 | 10.41 | F 96% | 0.18 | 0.10 | 0.81 | 0.37 |
| 46 | 10.89 | F 91% | −0.63 | −0.22 | −0.16 | −0.33 |
| 47 | 11.42 | F 90% | −0.28 | −0.03 | 0.48 | 0.06 |
| 48 | 11.61 | F 75% | −0.13 | 0.13 | 0.25 | 0.08 |
| 49 | 11.73 | F 75% | −0.17 | 0.10 | 0.30 | 0.08 |
| 50 | 12.80 | F 84% | −0.46 | −0.07 | 0.33 | −0.07 |
| 51 | 13.68 | F 83% | 0.21 | 0.10 | 0.02 | 0.11 |
| 52 | 13.86 | F 84% | 0.18 | 0.09 | 0.01 | 0.09 |
| 53 | 14.54 | F 88% | 0.35 | 0.12 | −0.02 | 0.15 |
| 54 | 14.68 | F 89% | 0.29 | 0.17 | 0.04 | 0.17 |
| 55 | 14.78 | F 91% | 0.07 | 0.17 | 0.18 | 0.14 |
| 56 | 14.89 | F 92% | 0.11 | 0.23 | 0.25 | 0.20 |
| 57 | 16.54 | F 62% | −0.06 | 0.12 | 0.27 | 0.11 |
| 58 | 16.57 | F 61% | −0.05 | 0.10 | 0.25 | 0.10 |
| 59 | 17.61 | F 66% | 0.03 | 0.01 | 0.02 | 0.02 |
| 60 | 17.77 | F 68% | 0.04 | −0.02 | 0.00 | 0.01 |
| 61 | 19.03 | F 67% | 0.31 | 0.10 | −0.02 | 0.13 |
| 62 | 19.12 | F 67% | 0.24 | 0.08 | 0.01 | 0.11 |
| 63 | 22.40 | F 58% | 0.07 | 0.14 | 0.13 | 0.11 |
| 64 | 22.48 | F 59% | 0.04 | 0.15 | 0.17 | 0.12 |
| 65 | 24.40 | F 58% | 0.30 | 0.21 | 0.07 | 0.19 |
| 66 | 24.92 | F 57% | 0.24 | 0.19 | 0.07 | 0.17 |
| 67 | 28.48 | B 78% | 0.45 | 0.34 | 0.17 | 0.32 |
| 68 | 28.88 | B 80% | 0.27 | 0.34 | 0.27 | 0.29 |
| 69 | 30.80 | B 78% | −0.07 | 0.21 | −0.16 | −0.01 |
| 70 | 30.88 | B 77% | −0.04 | −0.06 | −0.04 | −0.05 |
| 71 | 31.60 | B 56% | 0.09 | 0.28 | 0.38 | 0.25 |
| 72 | 32.06 | B 78% | −0.01 | −0.09 | 0.05 | −0.02 |
| 73 | 32.14 | B 81% | 0.02 | 0.17 | 0.19 | 0.13 |
| 74 | 32.35 | B 78% | −0.13 | 0.05 | 0.04 | −0.01 |
| 75 | 32.44 | B 74% | 0.01 | 0.05 | 0.06 | 0.04 |
| 76 | 33.00 | B 66% | 0.04 | 0.16 | 0.26 | 0.15 |
| 77 | 34.08 | B 81% | −0.04 | −0.14 | −0.05 | −0.08 |
| 78 | 35.27 | B 78% | −0.02 | −0.02 | −0.04 | −0.03 |

Over the whole mesh, with the branches numbered by frequency at each wave vector:

| Branch | Range (THz) | Mean γ | Its standard deviation | Heat capacity at 300 K (k) | Mostly |
| --- | --- | --- | --- | --- | --- |
| 1 | 0.13i to 1.25 | 3.29 | 1.45 | 0.993 | Sn 62% |
| 2 | 0.10 to 1.41 | 2.93 | 0.66 | 0.995 | Sn 62% |
| 3 | 0.28 to 1.46 | 2.70 | 0.51 | 0.997 | Sn 63% |
| 4 | 0.81 to 1.70 | 2.68 | 0.47 | 0.996 | Sn 66% |
| 5 | 1.03 to 1.78 | 2.85 | 0.38 | 0.995 | Sn 64% |
| 6 | 1.42 to 1.89 | 2.53 | 0.35 | 0.994 | Sn 61% |
| 7 | 1.69 to 2.04 | 2.21 | 0.40 | 0.993 | Sn 48% |
| 8 | 1.82 to 2.17 | 1.99 | 0.41 | 0.992 | Sn 47% |
| 9 | 1.97 to 2.25 | 1.67 | 0.49 | 0.991 | Sn 49% |
| 10 | 2.03 to 2.39 | 1.63 | 0.34 | 0.990 | F 57% |
| 11 | 2.17 to 2.44 | 1.68 | 0.26 | 0.989 | F 59% |
| 12 | 2.23 to 2.63 | 1.64 | 0.36 | 0.987 | F 56% |
| 13 | 2.34 to 2.74 | 1.52 | 0.30 | 0.986 | F 57% |
| 14 | 2.57 to 2.93 | 1.33 | 0.30 | 0.984 | F 57% |
| 15 | 2.77 to 3.06 | 1.11 | 0.18 | 0.982 | F 68% |
| 16 | 2.86 to 3.15 | 1.07 | 0.21 | 0.981 | F 70% |
| 17 | 3.03 to 3.25 | 1.34 | 0.30 | 0.979 | F 75% |
| 18 | 3.09 to 3.34 | 1.43 | 0.23 | 0.978 | F 76% |
| 19 | 3.22 to 3.61 | 1.27 | 0.28 | 0.976 | F 76% |
| 20 | 3.30 to 3.79 | 0.99 | 0.44 | 0.974 | F 63% |
| 21 | 3.47 to 3.88 | 0.86 | 0.39 | 0.971 | F 63% |
| 22 | 3.62 to 3.98 | 0.98 | 0.30 | 0.969 | F 60% |
| 23 | 3.69 to 4.19 | 1.27 | 0.18 | 0.967 | F 63% |
| 24 | 4.01 to 4.40 | 0.72 | 0.18 | 0.963 | F 72% |
| 25 | 4.16 to 4.52 | 0.98 | 0.09 | 0.960 | F 67% |
| 26 | 4.40 to 4.96 | 0.61 | 0.16 | 0.954 | F 78% |
| 27 | 5.06 to 5.34 | 0.14 | 0.13 | 0.944 | F 68% |
| 28 | 5.26 to 5.49 | 0.08 | 0.06 | 0.941 | Sn 54% |
| 29 | 5.52 to 5.84 | 0.38 | 0.10 | 0.934 | F 80% |
| 30 | 5.74 to 5.96 | 0.41 | 0.16 | 0.930 | F 80% |
| 31 | 5.95 to 6.36 | 0.48 | 0.17 | 0.922 | F 80% |
| 32 | 6.32 to 6.59 | 0.29 | 0.32 | 0.916 | F 80% |
| 33 | 6.53 to 7.06 | 0.43 | 0.25 | 0.904 | F 91% |
| 34 | 6.90 to 7.33 | 0.60 | 0.17 | 0.900 | F 88% |
| 35 | 7.42 to 8.32 | −0.26 | 0.17 | 0.874 | F 91% |
| 36 | 7.85 to 8.60 | −0.03 | 0.18 | 0.863 | F 80% |
| 37 | 8.56 to 8.88 | 0.28 | 0.09 | 0.851 | F 93% |
| 38 | 8.84 to 8.95 | 0.34 | 0.06 | 0.847 | F 94% |
| 39 | 8.94 to 9.08 | 0.28 | 0.06 | 0.844 | F 94% |
| 40 | 9.03 to 9.23 | 0.29 | 0.05 | 0.840 | F 94% |
| 41 | 9.10 to 9.30 | 0.35 | 0.05 | 0.838 | F 94% |
| 42 | 9.24 to 9.51 | 0.22 | 0.12 | 0.831 | F 92% |
| 43 | 9.43 to 9.70 | 0.23 | 0.07 | 0.826 | F 94% |
| 44 | 9.60 to 10.01 | 0.26 | 0.04 | 0.819 | F 94% |
| 45 | 10.42 to 10.78 | −0.02 | 0.20 | 0.793 | F 92% |
| 46 | 10.67 to 11.37 | −0.11 | 0.12 | 0.775 | F 89% |
| 47 | 11.40 to 11.71 | 0.07 | 0.03 | 0.758 | F 80% |
| 48 | 11.55 to 11.90 | 0.05 | 0.06 | 0.753 | F 78% |
| 49 | 11.73 to 12.37 | 0.06 | 0.04 | 0.741 | F 85% |
| 50 | 12.32 to 13.01 | −0.05 | 0.06 | 0.720 | F 88% |
| 51 | 13.46 to 13.75 | 0.12 | 0.01 | 0.685 | F 82% |
| 52 | 13.59 to 13.92 | 0.10 | 0.02 | 0.679 | F 82% |
| 53 | 14.30 to 14.56 | 0.10 | 0.03 | 0.653 | F 89% |
| 54 | 14.44 to 14.71 | 0.13 | 0.03 | 0.648 | F 89% |
| 55 | 14.75 to 14.86 | 0.13 | 0.01 | 0.640 | F 91% |
| 56 | 14.81 to 15.16 | 0.15 | 0.01 | 0.634 | F 91% |
| 57 | 16.51 to 16.71 | 0.10 | 0.01 | 0.573 | F 63% |
| 58 | 16.55 to 16.74 | 0.10 | 0.01 | 0.572 | F 63% |
| 59 | 17.56 to 17.73 | 0.02 | 0.01 | 0.536 | F 66% |
| 60 | 17.66 to 17.81 | 0.02 | 0.01 | 0.532 | F 67% |
| 61 | 18.75 to 19.03 | 0.12 | 0.01 | 0.492 | F 68% |
| 62 | 18.84 to 19.12 | 0.10 | 0.01 | 0.488 | F 68% |
| 63 | 22.37 to 22.57 | 0.11 | 0.01 | 0.376 | F 58% |
| 64 | 22.43 to 22.63 | 0.12 | 0.01 | 0.374 | F 58% |
| 65 | 24.30 to 24.89 | 0.19 | 0.01 | 0.319 | F 57% |
| 66 | 24.48 to 25.10 | 0.17 | 0.01 | 0.313 | F 57% |
| 67 | 28.49 to 29.41 | 0.31 | 0.01 | 0.213 | B 76% |
| 68 | 28.90 to 30.16 | 0.28 | 0.01 | 0.202 | B 79% |
| 69 | 30.76 to 31.40 | 0.00 | 0.05 | 0.174 | B 78% |
| 70 | 30.90 to 31.62 | 0.04 | 0.13 | 0.170 | B 71% |
| 71 | 31.55 to 32.04 | 0.20 | 0.08 | 0.164 | B 65% |
| 72 | 31.65 to 32.15 | 0.16 | 0.09 | 0.161 | B 70% |
| 73 | 31.92 to 32.30 | 0.01 | 0.04 | 0.157 | B 78% |
| 74 | 32.18 to 32.56 | 0.05 | 0.06 | 0.152 | B 77% |
| 75 | 32.45 to 33.15 | 0.03 | 0.06 | 0.147 | B 75% |
| 76 | 32.91 to 34.23 | 0.03 | 0.08 | 0.139 | B 73% |
| 77 | 33.92 to 35.79 | −0.02 | 0.03 | 0.122 | B 79% |
| 78 | 34.54 to 37.00 | −0.05 | 0.03 | 0.113 | B 80% |

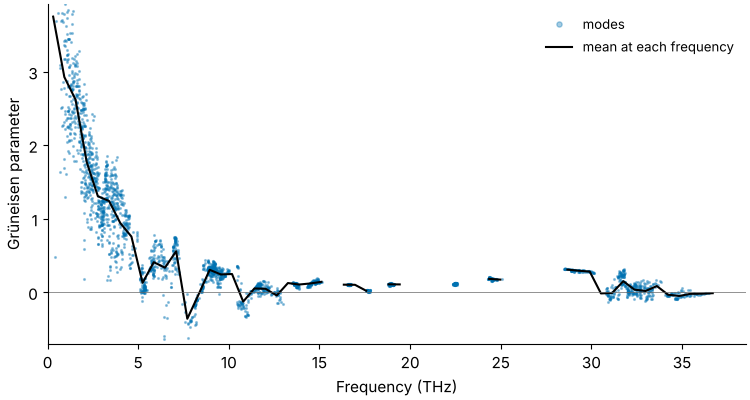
The volume Grüneisen parameters of 2,500 modes of S4 picked at random from the mesh, of which 11 lie outside the plot. A positive one softens as the crystal swells. Modes with a negative one hold 7.3% of the heat capacity at 300 K.

#### Expansion to first order

Warming at a fixed cell builds up a thermal pressure, positive in compression, whose slope with temperature is Σ c·γᵢ/V over the modes, where c is a mode's heat capacity. Letting the cell yield turns that into α = S·Σ c·γ/V. At 300 K, Cv = 2.1664 k per atom and V = 13.142 Å³ per atom, so Cv/V = 2.2759 MPa/K.

| Direction | γ, weighted by heat capacity | Thermal pressure's slope (MPa/K) | α (10⁻⁶/K) |
| --- | --- | --- | --- |
| xx | 0.745 | 1.696 | 53.50 |
| yy | 0.761 | 1.733 | 15.46 |
| zz | 1.054 | 2.399 | 39.71 |
| yz | −0.199 | −0.452 | 4.99 |
| xz | −0.009 | −0.020 | −59.75 |
| xy | −0.114 | −0.260 | −19.40 |

The first three add up to a volume coefficient of 108.7×10⁻⁶/K, and the shears are engineering strains. The tensor's principal values are 10.9, 19.2, 78.6×10⁻⁶/K. Zero-point motion alone swells the static cell by 0.93% in volume. The heat capacity at constant pressure adds T·V·α·C·α, which is 0.0619 k per atom at 300 K.

| T (K) | γ = αBV/Cv | α along a (10⁻⁶/K) | along b | along c | α volume | Volume over the static one (%) | Cp (J/(K mol of atoms)) |
| --- | --- | --- | --- | --- | --- | --- | --- |
| 30 | 2.042 | 22.08 | 7.49 | 11.65 | 44.31 | 0.984 | 2.765 |
| 40 | 1.823 | 29.33 | 9.21 | 16.26 | 58.66 | 1.036 | 4.107 |
| 50 | 1.669 | 34.80 | 10.34 | 19.76 | 69.20 | 1.100 | 5.301 |
| 75 | 1.406 | 43.10 | 11.83 | 25.35 | 85.08 | 1.296 | 7.765 |
| 100 | 1.230 | 47.20 | 12.49 | 28.63 | 93.33 | 1.520 | 9.766 |
| 125 | 1.106 | 49.42 | 12.84 | 30.77 | 98.18 | 1.759 | 11.457 |
| 150 | 1.015 | 50.74 | 13.05 | 32.27 | 101.32 | 2.009 | 12.903 |
| 200 | 0.895 | 52.23 | 13.32 | 34.13 | 105.08 | 2.526 | 15.239 |
| 250 | 0.819 | 53.05 | 13.54 | 35.21 | 107.26 | 3.057 | 17.060 |
| 300 | 0.767 | 53.57 | 13.72 | 35.90 | 108.67 | 3.597 | 18.527 |
| 350 | 0.729 | 53.92 | 13.89 | 36.36 | 109.67 | 4.143 | 19.729 |
| 400 | 0.701 | 54.18 | 14.03 | 36.70 | 110.39 | 4.694 | 20.722 |

Under 30 K the mesh is too coarse for the few modes that count. By 450 K the strain from warming has passed 1.7% in the mean or 3% in one direction, and a theory of first order gives no value.

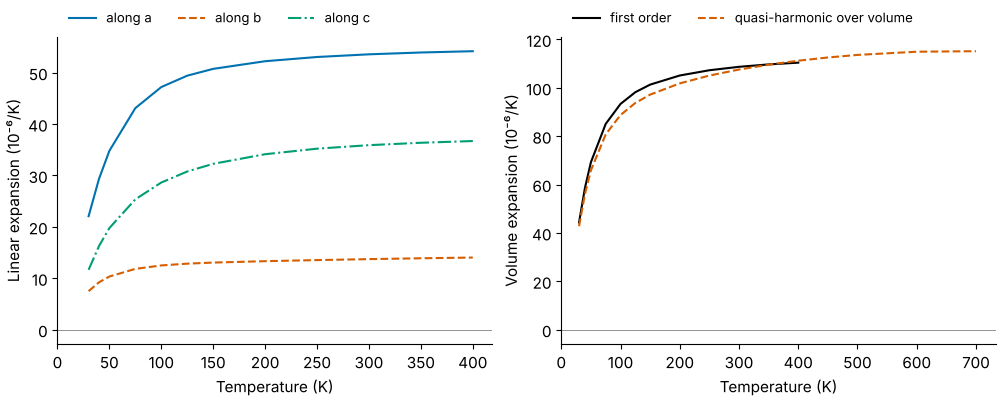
The coefficients of thermal expansion of S4, along the conventional cell's axes to first order (left) and of its volume (right). The first-order curves end before the strain from warming passes 1.7% in the mean or 3% in one direction. The quasi-harmonic curve ends where its least free energy leaves the volumes in the fit, or at 1,000 K.

#### The quasi-harmonic approximation over volume

At each of these volumes the cell's shape and the atoms were relaxed in the static potential, and the phonons were calculated again. Energies are in meV per atom, the static one being measured from the static minimum.

| Change (%) | Volume (Å³/atom) | Static energy | Static pressure (GPa) | Lowest mode (THz) | Mean (THz) | Phonons' free energy at 0 K | 300 K | 600 K | 900 K | In the fit |
| --- | --- | --- | --- | --- | --- | --- | --- | --- | --- | --- |
| −3.5 | 12.682 | 0.92 | 0.670 | 0.09i | 12.242 | 75.95 | 38.72 | −57.13 | −188.38 | yes |
| −2.0 | 12.880 | 0.29 | 0.361 | 0.08i | 12.213 | 75.76 | 38.07 | −58.37 | −190.22 | yes |
| −1.0 | 13.011 | 0.07 | 0.172 | 0.13i | 12.196 | 75.66 | 37.70 | −59.08 | −191.28 | yes |
| 0.0 | 13.142 | 0.00 | 0.000 | 0.14i | 12.176 | 75.53 | 37.24 | −59.96 | −192.59 | yes |
| 1.0 | 13.274 | 0.06 | −0.147 | 0.19i | 12.156 | 75.41 | 36.74 | −60.92 | −194.01 | yes |
| 2.0 | 13.405 | 0.24 | −0.284 | 0.15i | 12.140 | 75.31 | 36.35 | −61.66 | −195.10 | yes |
| 3.5 | 13.602 | 0.70 | −0.462 | 0.19i | 12.117 | 75.16 | 35.71 | −62.91 | −196.97 | yes |
| 5.0 | 13.800 | 1.37 | −0.616 | 0.17i | 12.097 | 75.04 | 35.20 | −63.90 | −198.45 | yes |
| 7.0 | 14.062 | 2.53 | −0.798 | 0.21i | 12.072 | 74.89 | 34.53 | −65.18 | −200.34 | yes |
| 9.5 | 14.391 | 4.36 | −0.977 | 0.22i | 12.044 | 74.71 | 33.68 | −66.82 | −202.78 | yes |

Modes that are imaginary or under 0.1 THz are left out of the sums, and take their entropy with them. So the fit uses the longest run of volumes round the static one in which a real lowest mode keeps a third of its frequency, the share that is left out changes by under 0.05%, the cell relaxed, and the results lie on smooth curves.

The static energy is fitted by a third-order Birch–Murnaghan curve, which gives the calculated pressures within 0.02 GPa, and the phonons' free energy by a parabola, which misses it at 300 K by at most 0.071 meV per atom. Their sum F is least at the equilibrium volume. There B = V·∂²F/∂V², α = (∂s/∂V)/B with s the entropy, and Cp = Cv + T·V·B·α².

| T (K) | Volume (Å³/atom) | B (GPa) | α volume (10⁻⁶/K) | The same to first order | Cp (J/(K mol of atoms)) |
| --- | --- | --- | --- | --- | --- |
| 0 | 13.2608 | 15.4 | 0.0 | 0.0 | 0.000 |
| 50 | 13.2821 | 15.2 | 65.9 | 69.2 | 5.351 |
| 75 | 13.3069 | 15.0 | 80.7 | 85.1 | 7.795 |
| 100 | 13.3351 | 14.8 | 88.7 | 93.3 | 9.777 |
| 125 | 13.3659 | 14.6 | 93.7 | 98.2 | 11.450 |
| 150 | 13.3979 | 14.4 | 97.2 | 101.3 | 12.879 |
| 200 | 13.4645 | 14.0 | 101.8 | 105.1 | 15.184 |
| 250 | 13.5346 | 13.6 | 105.1 | 107.3 | 16.975 |
| 300 | 13.6068 | 13.2 | 107.5 | 108.7 | 18.414 |
| 350 | 13.6807 | 12.9 | 109.5 | 109.7 | 19.586 |
| 400 | 13.7567 | 12.5 | 111.2 | 110.4 | 20.547 |
| 450 | 13.8336 | 12.2 | 112.5 | none | 21.338 |
| 500 | 13.9122 | 11.9 | 113.6 | none | 21.992 |
| 600 | 14.0723 | 11.3 | 114.9 | none | 22.992 |
| 700 | 14.2351 | 10.8 | 115.1 | none | 23.701 |

By 800 K the least free energy has left the volumes in the fit, and no value is given.

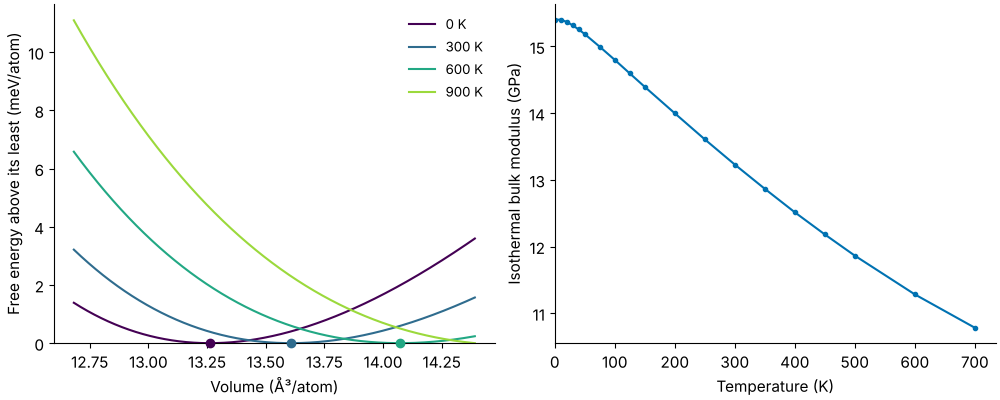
The fitted quasi-harmonic free energy of S4 against volume, each curve measured from its own lowest value, with a dot on each minimum that lies inside the range (left). The bulk modulus is the curvature at the minimum (right).

#### Error bars

The first-order calculation was repeated with a supercell of 1196 atoms, a mesh of 10×6×4 and strains of ±1.0%. Its lowest mode is 0.15 THz. At 300 K the two runs give the following.

| Run | α along a (10⁻⁶/K) | along b | along c | α volume | γ = αBV/Cv | Static B (GPa) | Cp (J/(K mol of atoms)) | Entropy (J/(K mol of atoms)) |
| --- | --- | --- | --- | --- | --- | --- | --- | --- |
| Main | 53.57 | 13.72 | 35.90 | 108.67 | 0.77 | 16.06 | 18.53 | 23.66 |
| Repeated | 44.02 | 14.04 | 42.88 | 106.77 | 0.75 | 16.04 | 18.54 | 23.69 |

The fit over volume was repeated without an outer volume.

| Fit | B (GPa) | α volume (10⁻⁶/K) |
| --- | --- | --- |
| All volumes | 13.23 | 107.55 |
| Without the smallest | 13.46 | 106.28 |
| Without the largest | 13.04 | 109.23 |

The potential was tested against r²SCAN+rVV10 in a cell of 26 atoms of S4, at rest and with every atom moved at random by about 0.06 Å along each axis, one way and then the opposite way. The part of the forces that changes sign is harmonic, and the part that keeps its sign is anharmonic.

| Part | DFT's rms force (eV/Å) | The potential's over DFT's, by least squares | Rms miss |
| --- | --- | --- | --- |
| Harmonic | 1.4125 | 1.04 | 5% |
| Anharmonic | 0.4819 | 1.05 | 5% |

Scaling each set of constants to match DFT gives a further row. The expansion goes as the cubic constants over the square of the harmonic ones, γ as their plain ratio, B as the harmonic ones, and the entropy as −1.5R times their logarithm.

| Value | Source | Arithmetic | Change |
| --- | --- | --- | --- |
| Volume expansion, first order (10⁻⁶/K) | supercell, mesh and strain | 106.77 − 108.67 | −1.90 |
| Volume expansion, first order (10⁻⁶/K) | the two theories | 107.55 − 108.67 | −1.12 |
| Volume expansion, first order (10⁻⁶/K) | the potential against DFT | 108.67 × (1.04²/1.05 − 1) | 3.27 |
| Volume expansion, quasi-harmonic over volume (10⁻⁶/K) | the two theories | 108.67 − 107.55 | 1.12 |
| Volume expansion, quasi-harmonic over volume (10⁻⁶/K) | the fit's range | 109.23 − 107.55 | 1.68 |
| Volume expansion, quasi-harmonic over volume (10⁻⁶/K) | the potential against DFT | 107.55 × (1.04²/1.05 − 1) | 3.24 |
| Grüneisen parameter, αBV/Cv | supercell, mesh and strain | 0.75 − 0.77 | −0.02 |
| Grüneisen parameter, αBV/Cv | the two theories | −1.12 × 0.0071, which is BV/Cv in 10⁶ K | −0.01 |
| Grüneisen parameter, αBV/Cv | the potential against DFT | 0.77 × (1.04/1.05 − 1) | −0.01 |
| Cp (J/(K mol of atoms)) | supercell, mesh and strain | 18.54 − 18.53 | 0.01 |
| Cp (J/(K mol of atoms)) | the expansion's bar | 2 × 3.94/108.67 × 0.51, which is Cp − Cv | 0.04 |
| Vibrational entropy (J/(K mol of atoms)) | supercell, mesh and strain | 23.69 − 23.66 | 0.03 |
| Vibrational entropy (J/(K mol of atoms)) | the potential against DFT | 1.5R × ln 1.04 | 0.49 |
| Static bulk modulus (GPa) | supercell, mesh and strain | 16.04 − 16.06 | −0.02 |
| Static bulk modulus (GPa) | the potential against DFT | 16.06 × (1/1.04 − 1) | −0.62 |
| Bulk modulus, quasi-harmonic over volume (GPa) | the fit's range | 13.46 − 13.23 | 0.23 |
| Bulk modulus, quasi-harmonic over volume (GPa) | the potential against DFT | 13.23 × (1/1.04 − 1) | −0.51 |

A value's bar is the root of the sum of the squares of its changes, and at least one in the last place that is printed.

### The polymorph's values

| At 300 K | Value | Error bar | The bar covers |
| --- | --- | --- | --- |
| Volume expansion, first order (10⁻⁶/K) | 108.7 | ±3.9 | supercell, mesh and strain; the two theories; the potential against DFT |
| Volume expansion, quasi-harmonic over volume (10⁻⁶/K) | 107.5 | ±3.8 | the two theories; the fit's range; the potential against DFT |
| Grüneisen parameter, αBV/Cv | 0.77 | ±0.02 | supercell, mesh and strain; the two theories; the potential against DFT |
| Cp (J/(K mol of atoms)) | 18.53 | ±0.04 | supercell, mesh and strain; the expansion's bar |
| Vibrational entropy (J/(K mol of atoms)) | 23.66 | ±0.49 | supercell, mesh and strain; the potential against DFT |
| Static bulk modulus (GPa) | 16.1 | ±0.6 | supercell, mesh and strain; the potential against DFT |
| Bulk modulus, quasi-harmonic over volume (GPa) | 13.2 | ±0.6 | the fit's range; the potential against DFT |
| Cp (J/(g K)) | 0.564 | ±0.001 | supercell, mesh and strain; the expansion's bar |
| Debye temperature of the hot limit, from the mean square frequency (K) | 989 | not calculated | nothing |

The linear expansion of S4 at 300 K, to first order and in 10⁻⁶/K, is:

| Run | Along a | Along b | Along c | Least principal value | Middle | Greatest |
| --- | --- | --- | --- | --- | --- | --- |
| Main | 53.6 | 13.7 | 35.9 | 10.9 | 19.2 | 78.6 |
| Repeated with other settings | 44.0 | 14.0 | 42.9 | 11.7 | 19.1 | 76.0 |

As a test, six supercells were drawn from the harmonic phonons' own distribution of displacements, with zero-point motion. This is the rms force that the harmonic constants miss in them, as a share of the whole, at the first of 100, 300 and 600 K where it passes 40%. The test's supercell is smaller than the phonons', and has harmonic constants of its own. A large share need not shift an element's mean frequency much.

| T (K) | All atoms of S4 | B | O | F | Sn |
| --- | --- | --- | --- | --- | --- |
| 600 | 44% | 32% | 39% | 50% | 52% |

No bar covers anharmonicity beyond the quasi-harmonic level or the functional's error. The test against DFT enters only as overall ratios of the forces in a fixed cell, and strains nothing, so the potential's error can be far over these bars, most of all in the bulk modulus. With the force constants interpolated between the supercell's own wave vectors, S4 has imaginary modes down to 0.18i THz, which are left out of any sum that meets them. At q = (0, 1/14, 1/14) in the conventional cell's reciprocal axes, interpolation gives 0.18i THz, and a supercell that holds that wave vector gives 0.21 THz. So that mode is an artefact of the interpolation. In S4 44% of the rms force at 600 K isn't harmonic, so its values at that temperature and above are rough. No separate long-range electric term is added to the phonons, so the splitting of longitudinal from transverse optical modes is missing at Γ and rough near it. Values above room temperature assume that the phase survives.

## Optical properties of Sn2B2OF8 in polymorph S4

It is one ordered structure, in space group P1.

#### Set-up

The cell has 26 atoms, and these vectors in Å, which fix the axes x, y and z and all fractional coordinates: a₁ = (4.5357, 0.0122, 0.0642); a₂ = (2.2192, 6.3084, -0.0169); a₃ = (0.9293, 0.2559, 11.4587). The ground state is that of r²SCAN+rVV10 in VASP, at 600 eV on a 6×4×2 mesh, with 192 valence electrons.

```
       N       E                     dE             d eps       ncg     rms          rms(c)
DAV:   1    -0.254259205388E+03   -0.25426E+03   -0.50557E+00 11696   0.265E+01    0.156E+00
DAV:   2    -0.254331515840E+03   -0.72310E-01   -0.93577E-01 13376   0.893E+00    0.115E+00
DAV:   3    -0.254340838516E+03   -0.93227E-02   -0.18067E-01 13360   0.391E+00    0.611E-01
DAV:   4    -0.254346776615E+03   -0.59381E-02   -0.18152E-02 13400   0.112E+00    0.412E-01
DAV:   5    -0.254348065070E+03   -0.12885E-02   -0.10455E-02 13192   0.909E-01    0.737E-02
DAV:   6    -0.254348090408E+03   -0.25338E-04   -0.14894E-03 13416   0.296E-01    0.369E-02
DAV:   7    -0.254348122234E+03   -0.31826E-04   -0.35842E-04 10680   0.183E-01    0.191E-02
DAV:   8    -0.254348116424E+03    0.58104E-05   -0.85349E-05  7552   0.869E-02    0.101E-02
DAV:   9    -0.254348105599E+03    0.10825E-04   -0.23080E-05  6112   0.758E-02    0.337E-03
DAV:  10    -0.254348104120E+03    0.14795E-05   -0.75265E-06  4848   0.500E-02
   1 F= -.25434810E+03 E0= -.25434810E+03  d E =-.227173E-15
```

Its density was then held while many empty bands were found on other meshes. ε₂ is the sum of the squared dipoles of all the vertical transitions at each energy, integrated by tetrahedra, and ε₁ follows from it by the Kramers–Kronig relation. This treats electrons and holes as independent, so it has no excitons, no local fields and no transitions that need a phonon. These are the optical run's main settings.

```
ENCUT = 600
NBANDS = 201
ISMEAR = -5
SIGMA = 0.03
METAGGA = R2SCAN
LUSE_VDW = True
BPARAM = 11.95
CPARAM = 0.0093
ICHARG = 11
LOPTICS = True
OMEGAMAX = 120
NEDOS = 12001
CSHIFT = 1e-06
```

#### Convergence

On the 6×4×2 mesh VASP's real part begins with the static tensor:

```
  frequency dependent      REAL DIELECTRIC FUNCTION (independent particle, no local field effects) density-density
     E(ev)        X           Y           Z          XY          YZ          ZX
    0.000000    2.783645    2.773260    2.943933   -0.005930    0.015706   -0.034484
```

On the 7×5×3 mesh VASP's real part begins with the static tensor:

```
  frequency dependent      REAL DIELECTRIC FUNCTION (independent particle, no local field effects) density-density
     E(ev)        X           Y           Z          XY          YZ          ZX
    0.000000    2.784516    2.773396    2.945627   -0.005839    0.016182   -0.034829
```

| Mesh | Distinct points | Bands | Complete to (eV) | Least direct gap (eV) | ε₁(0) along x | Along y | Along z | Mean |
| --- | --- | --- | --- | --- | --- | --- | --- | --- |
| 6×4×2 | 28 | 208 | 28.37 | 4.798 | 2.784 | 2.773 | 2.944 | 2.834 |
| 7×5×3 | 53 | 208 | 28.21 | 4.815 | 2.784 | 2.773 | 2.946 | 2.835 |

A run is complete up to its top band's lowest level, measured from the valence top. VASP rounds the number of bands up to suit its processors, so two meshes can have unlike numbers. The finer mesh is the one used from here on. As a check, the static limit was also summed directly from the dipoles at the mesh's points, as ε = 1 + (8π e²/V) Σ w r²/ΔE, where r² is the squared dipole as a mean over x, y and z, with e² = 14.400 eV Å, V = 327.24 Å³ and w each point's weight with its spins. That gives 2.837, against 2.835 from VASP. Up to 26 eV, where both runs are complete, this sum is 2.736 on the coarser mesh and 2.736 on the finer. The table shows how this sum and the oscillator strengths build up with the transitions' energy.

| Up to (eV) | ε₁(0) so far | Electrons' worth of strength |
| --- | --- | --- |
| 5 | 1.091 | 0.53 |
| 6 | 1.351 | 2.43 |
| 7 | 1.613 | 5.04 |
| 8 | 1.844 | 8.08 |
| 9 | 1.994 | 10.65 |
| 10 | 2.096 | 12.81 |
| 11 | 2.154 | 14.31 |
| 12 | 2.200 | 15.76 |
| 14 | 2.277 | 18.88 |
| 16 | 2.384 | 24.60 |
| 18 | 2.492 | 32.03 |
| 20 | 2.584 | 39.87 |
| 22 | 2.652 | 46.99 |
| 24 | 2.700 | 52.91 |
| 26 | 2.736 | 58.25 |
| 28 | 2.769 | 64.01 |
| 30 | 2.790 | 68.09 |
| all | 2.837 | 84.82 |

A complete set of bands would give about the cell's 192 electrons, so 107 are missing, all in transitions above 28.21 eV. One electron's strength at the energy ΔE adds (4π e² ħ²/mV)/ΔE² = 4.21 eV²/ΔE² to the static permittivity. So the permittivity here is too low, by at most 107 × 4.21/28.21² = 0.57, and by less as far as those transitions lie higher.

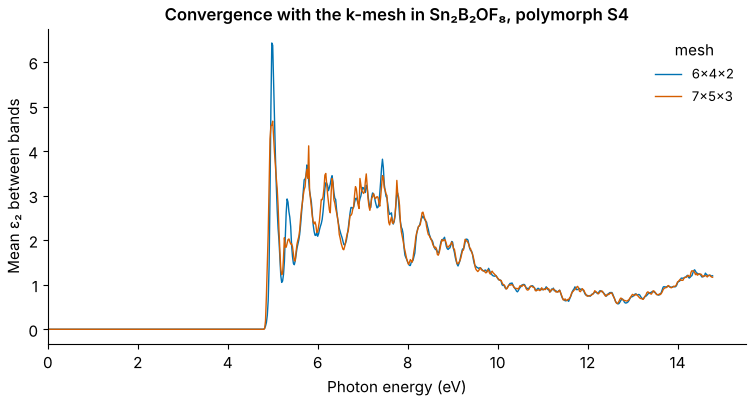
The mean ε₂ of transitions between bands on each k-mesh, as calculated, with no shift and no further smoothing.

#### The gap

The band edges were sought on the finer mesh and in a further run at the held density, at Γ and at the band edges' own points. These are VASP's levels in eV round the gap, where the edges and the least direct gap lie.

```
 k-point     2 :       0.0000   -0.5000   -0.5000
  band No.  band energies     occupation
     95       0.4493      2.00000
     96       1.0679      2.00000
     97       5.8660      0.00000
     98       6.4339      0.00000
 k-point     3 :       0.3333    0.0000    0.5000
  band No.  band energies     occupation
     95       0.6337      2.00000
     96       0.9039      2.00000
     97       5.7730      0.00000
     98       6.3241      0.00000
```

So r²SCAN+rVV10 has the valence top at (0, -0.5, -0.5) and the conduction bottom at (0.333, 0, 0.5), and its gap is 5.7730 − 1.0679 = 4.705 eV. The least direct gap is 4.798 eV, at (0, -0.5, -0.5).

A semilocal functional tends to make gaps too narrow, so the levels were calculated again in the hybrid HSE06. A gap needs fewer k-points than a spectrum does. It was run at 500 eV on a 3×2×2 mesh, with the band edges' own points added at no weight where the mesh lacks them. r²SCAN was run first with the same settings and no rVV10, to give the starting orbitals and a gap to compare with.

```
 k-point     7 :       0.0000    0.5000    0.5000
  band No.  band energies     occupation
     95       0.4614      2.00000
     96       1.0757      2.00000
     97       5.9147      0.00000
     98       6.4787      0.00000
 k-point     6 :       0.3333    0.0000    0.5000
  band No.  band energies     occupation
     95       0.6432      2.00000
     96       0.9123      2.00000
     97       5.8207      0.00000
     98       6.3705      0.00000
```

Its gap is 5.8207 − 1.0757 = 4.745 eV, and its least direct gap among these few points 4.839 eV. The hybrid then took these settings and cycles.

```
ENCUT = 500
NBANDS = 108
GGA = PE
LHFCALC = True
HFSCREEN = 0.20787
PRECFOCK = Fast
```

```
       N       E                     dE             d eps       ncg     rms          rms(c)
DAV:   1    -0.182598374516E+03   -0.18260E+03   -0.48361E+00  2970   0.118E+01    0.102E+00
DAV:   2    -0.182672080127E+03   -0.73706E-01   -0.51500E-01  3356   0.585E+00    0.924E-01
DAV:   3    -0.182676132435E+03   -0.40523E-02   -0.26738E-02  2718   0.111E+00    0.708E-01
DAV:   4    -0.182678031089E+03   -0.18987E-02   -0.59299E-03  2068   0.671E-01    0.518E-01
DAV:   5    -0.182679526665E+03   -0.14956E-02   -0.18730E-03  1328   0.638E-01    0.386E-01
DAV:   6    -0.182680476699E+03   -0.95003E-03   -0.12752E-03  1072   0.596E-01    0.287E-01
DAV:   7    -0.182681178588E+03   -0.70189E-03   -0.23687E-03  1140   0.668E-01    0.214E-01
DAV:   8    -0.182681658122E+03   -0.47953E-03   -0.12734E-03   958   0.531E-01    0.161E-01
DAV:   9    -0.182681966441E+03   -0.30832E-03   -0.76116E-04   916   0.622E-01    0.122E-01
DAV:  10    -0.182682169499E+03   -0.20306E-03   -0.65348E-04   886   0.477E-01
   1 F= -.18268217E+03 E0= -.18268217E+03  d E =-.454325E-28
```

These are its levels at every point that was run.

```
 k-point     1 :       0.0000    0.0000    0.0000
  band No.  band energies     occupation
     95      -0.2371      2.00000
     96       0.6194      2.00000
     97       6.2442      0.00000
     98       6.5545      0.00000
 k-point     2 :       0.3333    0.0000    0.0000
  band No.  band energies     occupation
     95       0.1953      2.00000
     96       0.4002      2.00000
     97       6.3101      0.00000
     98       6.4027      0.00000
 k-point     3 :       0.0000    0.5000    0.0000
  band No.  band energies     occupation
     95       0.3067      2.00000
     96       0.3196      2.00000
     97       6.2822      0.00000
     98       6.3429      0.00000
 k-point     4 :       0.3333    0.5000    0.0000
  band No.  band energies     occupation
     95       0.2332      2.00000
     96       0.5125      2.00000
     97       6.1386      0.00000
     98       6.6921      0.00000
 k-point     5 :       0.0000    0.0000    0.5000
  band No.  band energies     occupation
     95       0.2939      2.00000
     96       0.3254      2.00000
     97       6.3808      0.00000
     98       6.4643      0.00000
 k-point     6 :       0.3333    0.0000    0.5000
  band No.  band energies     occupation
     95       0.1467      2.00000
     96       0.4571      2.00000
     97       6.0495      0.00000
     98       6.6178      0.00000
 k-point     7 :       0.0000    0.5000    0.5000
  band No.  band energies     occupation
     95      -0.0735      2.00000
     96       0.6113      2.00000
     97       6.1265      0.00000
     98       6.7217      0.00000
 k-point     8 :       0.3333    0.5000    0.5000
  band No.  band energies     occupation
     95       0.3739      2.00000
     96       0.4308      2.00000
     97       6.2844      0.00000
     98       6.5031      0.00000
```

The valence top lies at Γ and the conduction bottom at (0.333, 0, 0.5), so the gap is 6.0495 − 0.6194 = 5.430 eV. Among these points the least direct gap is 5.515 eV, at (0, 0.5, 0.5). At the same settings the hybrid thus changes the gap by +0.685 eV. Those settings, with no rVV10, a lower cutoff and fewer points, take the gap from r²SCAN+rVV10's 4.705 to 4.745 eV, which no error bar here covers. Against the gap of the spectrum's own bands, HSE06's lies 5.4301 − 4.7051 = 0.7250 eV higher. Moving all their empty levels up by that puts their least direct gap at 4.798 + 0.725 = 5.52 eV.

For an error bar both were run again on a 2×2×1 mesh. First r²SCAN, then HSE06:

```
 k-point     5 :       0.0000   -0.5000   -0.5000
  band No.  band energies     occupation
     95       0.4617      2.00000
     96       1.0750      2.00000
     97       5.9161      0.00000
     98       6.4799      0.00000
 k-point     6 :       0.3333    0.0000    0.5000
  band No.  band energies     occupation
     95       0.6436      2.00000
     96       0.9126      2.00000
     97       5.8217      0.00000
     98       6.3714      0.00000
```

```
 k-point     1 :       0.0000    0.0000    0.0000
  band No.  band energies     occupation
     95      -0.2329      2.00000
     96       0.6197      2.00000
     97       6.2486      0.00000
     98       6.5576      0.00000
 k-point     6 :       0.3333    0.0000    0.5000
  band No.  band energies     occupation
     95       0.1520      2.00000
     96       0.4619      2.00000
     97       6.0485      0.00000
     98       6.6174      0.00000
```

Here the gaps are 5.8217 − 1.0750 = 4.747 eV and 6.0485 − 0.6197 = 5.429 eV, so the hybrid's change is +0.682 eV. HSE06's gaps on the two meshes differ by |5.4301 − 5.4288| = 0.0013 eV.

Heavy atoms' orbitals make up part of the band edges, so r²SCAN was also run with spinors and spin–orbit coupling, self-consistently on a 3×2×1 mesh with the band edges' own points added. These are the edges without the coupling, and then with it, where each level holds one electron.

```
 k-point     5 :       0.0000   -0.5000   -0.5000
  band No.  band energies     occupation
     95       0.4612      2.00000
     96       1.0757      2.00000
     97       5.9147      0.00000
     98       6.4787      0.00000
 k-point     6 :       0.3333    0.0000    0.5000
  band No.  band energies     occupation
     95       0.6430      2.00000
     96       0.9123      2.00000
     97       5.8208      0.00000
     98       6.3706      0.00000
```

```
 k-point     7 :       0.0000   -0.5000   -0.5000
  band No.  band energies     occupation
    189       0.4597      1.00000
    190       0.4597      1.00000
    191       1.0738      1.00000
    192       1.0738      1.00000
    193       5.8769      0.00000
    194       5.8769      0.00000
    195       6.4211      0.00000
    196       6.4211      0.00000
 k-point     8 :       0.3333    0.0000    0.5000
  band No.  band energies     occupation
    189       0.6352      1.00000
    190       0.6485      1.00000
    191       0.9091      1.00000
    192       0.9123      1.00000
    193       5.7536      0.00000
    194       5.8006      0.00000
    195       6.2659      0.00000
    196       6.3217      0.00000
```

The gap goes from 5.8208 − 1.0757 = 4.745 eV to 5.7536 − 1.0738 = 4.680 eV, a change of -0.065 eV. Added to HSE06's gap, that gives 5.36 eV. The spectrum below leaves the coupling out.

#### Which transitions are allowed

A transition's oscillator strength along an axis is f = ΔE |r|² / (ħ²/2m), with r the dipole between its two states, read from VASP's file WAVEDER. It is added up over degenerate levels, for one spin. ħ²/2m is 3.810 eV Å². Here and below, physical constants are CODATA's. V1 is the highest filled band and C1 the lowest empty one. Here a transition counts as allowed if f reaches 0.05 along some axis, as forbidden if it stays under 0.001, and as weak in between. These are the lowest at the points of the further run, among those from at most the 11 highest filled bands to at most the 7 lowest empty ones, with r²SCAN+rVV10's own energies.

At (0, -0.4, 0.333):

| ΔE (eV) | From | To | r² along x, y, z (Å²) | f along x | f along y | f along z | Kind |
| --- | --- | --- | --- | --- | --- | --- | --- |
| 4.815 | V1 (F p 42% and Sn s 39%) | C1 (Sn p 61% and F p 16%) | 0.0244, 0.2182, 1.4171 | 0.0309 | 0.2757 | 1.7909 | allowed |
| 5.266 | V1 (F p 42% and Sn s 39%) | C2 (Sn p 61% and F p 19%) | 0.0024, 0.0004, 0.0112 | 0.0033 | 0.0006 | 0.0155 | weak |
| 5.441 | V2 (F p 37%, Sn s 29%, O p 19% and Sn p 11%) | C1 (Sn p 61% and F p 16%) | 0.0014, 0.0010, 0.0012 | 0.0020 | 0.0014 | 0.0017 | weak |
| 5.669 | V1 (F p 42% and Sn s 39%) | C3 (Sn p 63% and F p 16%) | 0.0044, 0.0326, 0.0493 | 0.0066 | 0.0486 | 0.0733 | allowed |
| 5.858 | V1 (F p 42% and Sn s 39%) | C4 (Sn p 69% and F p 15%) | 0.0029, 0.0014, 0.0012 | 0.0045 | 0.0021 | 0.0018 | weak |
| 5.888 | V3 (F p 47% and Sn s 37%) | C1 (Sn p 61% and F p 16%) | 0.0000, 0.0005, 0.0034 | 0.0000 | 0.0007 | 0.0052 | weak |
| 5.892 | V2 (F p 37%, Sn s 29%, O p 19% and Sn p 11%) | C2 (Sn p 61% and F p 19%) | 0.0033, 0.1631, 0.1501 | 0.0052 | 0.2522 | 0.2321 | allowed |
| 6.091 | V4 (F p 42%, O p 28% and Sn s 23%) | C1 (Sn p 61% and F p 16%) | 0.0000, 0.0874, 0.0239 | 0.0001 | 0.1398 | 0.0382 | allowed |
| 6.217 | V5 (O p 64% and F p 30%) | C1 (Sn p 61% and F p 16%) | 0.0003, 0.0009, 0.0006 | 0.0005 | 0.0014 | 0.0009 | weak |
| 6.263 | V6 (O p 60% and F p 31%) | C1 (Sn p 61% and F p 16%) | 0.0026, 0.0104, 0.0053 | 0.0043 | 0.0170 | 0.0086 | weak |
| 6.295 | V2 (F p 37%, Sn s 29%, O p 19% and Sn p 11%) | C3 (Sn p 63% and F p 16%) | 0.0002, 0.0004, 0.0003 | 0.0004 | 0.0006 | 0.0005 | forbidden |
| 6.339 | V3 (F p 47% and Sn s 37%) | C2 (Sn p 61% and F p 19%) | 0.0135, 0.0602, 0.3845 | 0.0224 | 0.1002 | 0.6396 | allowed |

At (0, -0.5, -0.5):

| ΔE (eV) | From | To | r² along x, y, z (Å²) | f along x | f along y | f along z | Kind |
| --- | --- | --- | --- | --- | --- | --- | --- |
| 4.798 | V1 (F p 42% and Sn s 38%) | C1 (Sn p 60% and F p 16%) | 0.0210, 0.2550, 1.4178 | 0.0265 | 0.3211 | 1.7855 | allowed |
| 5.366 | V1 (F p 42% and Sn s 38%) | C2 (Sn p 60% and F p 21%) | 0.0039, 0.0002, 0.0097 | 0.0054 | 0.0003 | 0.0137 | weak |
| 5.417 | V2 (F p 37%, Sn s 29%, O p 19% and Sn p 11%) | C1 (Sn p 60% and F p 16%) | 0.0014, 0.0004, 0.0010 | 0.0019 | 0.0005 | 0.0014 | weak |
| 5.546 | V1 (F p 42% and Sn s 38%) | C3 (Sn p 63% and F p 15%) | 0.0041, 0.0186, 0.0503 | 0.0059 | 0.0271 | 0.0732 | allowed |
| 5.797 | V1 (F p 42% and Sn s 38%) | C4 (Sn p 71% and F p 13%) | 0.0004, 0.0012, 0.0007 | 0.0006 | 0.0018 | 0.0011 | weak |
| 5.886 | V3 (F p 48% and Sn s 36%) | C1 (Sn p 60% and F p 16%) | 0.0000, 0.0001, 0.0020 | 0.0000 | 0.0001 | 0.0031 | weak |
| 5.985 | V2 (F p 37%, Sn s 29%, O p 19% and Sn p 11%) | C2 (Sn p 60% and F p 21%) | 0.0040, 0.0265, 0.1523 | 0.0063 | 0.0417 | 0.2392 | allowed |
| 6.043 | V4 (F p 44%, Sn s 31% and O p 16%) | C1 (Sn p 60% and F p 16%) | 0.0003, 0.0862, 0.0164 | 0.0004 | 0.1367 | 0.0260 | allowed |
| 6.164 | V2 (F p 37%, Sn s 29%, O p 19% and Sn p 11%) | C3 (Sn p 63% and F p 15%) | 0.0001, 0.0019, 0.0000 | 0.0002 | 0.0031 | 0.0000 | weak |
| 6.201 | V5 (O p 66% and F p 30%) | C1 (Sn p 60% and F p 16%) | 0.0000, 0.0012, 0.0007 | 0.0001 | 0.0020 | 0.0011 | weak |
| 6.220 | V6 (O p 67% and F p 30%) | C1 (Sn p 60% and F p 16%) | 0.0002, 0.0041, 0.0000 | 0.0004 | 0.0068 | 0.0000 | weak |
| 6.399 | V1 (F p 42% and Sn s 38%) | C5 (Sn p 76% and F p 15%) | 0.0001, 0.1305, 0.0078 | 0.0002 | 0.2192 | 0.0131 | allowed |

At (0.333, 0, 0.5):

| ΔE (eV) | From | To | r² along x, y, z (Å²) | f along x | f along y | f along z | Kind |
| --- | --- | --- | --- | --- | --- | --- | --- |
| 4.869 | V1 (Sn s 42%, F p 36% and Sn p 11%) | C1 (Sn p 72% and F p 11%) | 0.1664, 0.0530, 0.7605 | 0.2126 | 0.0678 | 0.9719 | allowed |
| 5.139 | V2 (Sn s 40%, F p 37% and O p 11%) | C1 (Sn p 72% and F p 11%) | 0.0009, 0.0001, 0.0140 | 0.0012 | 0.0001 | 0.0189 | weak |
| 5.420 | V1 (Sn s 42%, F p 36% and Sn p 11%) | C2 (Sn p 64% and F p 16%) | 0.0108, 0.0000, 0.0471 | 0.0154 | 0.0001 | 0.0670 | allowed |
| 5.571 | V3 (F p 47% and Sn s 34%) | C1 (Sn p 72% and F p 11%) | 0.0012, 0.0006, 0.0140 | 0.0017 | 0.0009 | 0.0204 | weak |
| 5.667 | V4 (F p 48%, Sn s 29% and O p 13%) | C1 (Sn p 72% and F p 11%) | 0.3881, 0.0135, 0.0288 | 0.5773 | 0.0201 | 0.0428 | allowed |
| 5.690 | V2 (Sn s 40%, F p 37% and O p 11%) | C2 (Sn p 64% and F p 16%) | 0.0327, 0.0249, 0.4803 | 0.0489 | 0.0372 | 0.7174 | allowed |
| 5.716 | V1 (Sn s 42%, F p 36% and Sn p 11%) | C3 (Sn p 73% and F p 13%) | 0.0169, 0.0247, 0.2658 | 0.0254 | 0.0371 | 0.3987 | allowed |
| 5.805 | V1 (Sn s 42%, F p 36% and Sn p 11%) | C4 (Sn p 75% and F p 13%) | 0.0023, 0.0100, 0.0467 | 0.0035 | 0.0153 | 0.0712 | allowed |
| 5.986 | V2 (Sn s 40%, F p 37% and O p 11%) | C3 (Sn p 73% and F p 13%) | 0.0998, 0.0078, 0.0235 | 0.1569 | 0.0123 | 0.0369 | allowed |
| 6.075 | V2 (Sn s 40%, F p 37% and O p 11%) | C4 (Sn p 75% and F p 13%) | 0.4532, 0.0394, 0.0518 | 0.7226 | 0.0629 | 0.0825 | allowed |
| 6.096 | V5 (O p 60% and F p 34%) | C1 (Sn p 72% and F p 11%) | 0.0384, 0.0132, 0.0036 | 0.0614 | 0.0211 | 0.0058 | allowed |
| 6.122 | V3 (F p 47% and Sn s 34%) | C2 (Sn p 64% and F p 16%) | 0.2650, 0.0436, 0.0753 | 0.4258 | 0.0700 | 0.1210 | allowed |

At Γ:

| ΔE (eV) | From | To | r² along x, y, z (Å²) | f along x | f along y | f along z | Kind |
| --- | --- | --- | --- | --- | --- | --- | --- |
| 4.908 | V1 (F p 42% and Sn s 41%) | C1 (Sn p 63% and F p 18%) | 0.0379, 0.0701, 1.4842 | 0.0488 | 0.0903 | 1.9120 | allowed |
| 5.213 | V1 (F p 42% and Sn s 41%) | C2 (Sn p 58%, F p 18% and Sn s 13%) | 0.0025, 0.0016, 0.0407 | 0.0035 | 0.0022 | 0.0557 | allowed |
| 5.704 | V2 (F p 38%, Sn s 30%, O p 14% and Sn p 14%) | C1 (Sn p 63% and F p 18%) | 0.0014, 0.0000, 0.0009 | 0.0021 | 0.0001 | 0.0014 | weak |
| 5.742 | V1 (F p 42% and Sn s 41%) | C3 (Sn p 70% and F p 11%) | 0.0003, 0.0000, 0.0007 | 0.0004 | 0.0000 | 0.0010 | weak |
| 6.000 | V3 (F p 46% and Sn s 37%) | C1 (Sn p 63% and F p 18%) | 0.0000, 0.0000, 0.0210 | 0.0001 | 0.0000 | 0.0331 | weak |
| 6.009 | V2 (F p 38%, Sn s 30%, O p 14% and Sn p 14%) | C2 (Sn p 58%, F p 18% and Sn s 13%) | 0.0021, 0.0109, 0.0964 | 0.0033 | 0.0172 | 0.1520 | allowed |
| 6.295 | V1 (F p 42% and Sn s 41%) | C4 (Sn p 73% and F p 17%) | 0.0010, 0.4592, 0.0012 | 0.0017 | 0.7586 | 0.0019 | allowed |
| 6.297 | V4 (O p 67% and F p 29%) | C1 (Sn p 63% and F p 18%) | 0.0009, 0.0021, 0.0002 | 0.0015 | 0.0034 | 0.0003 | weak |
| 6.305 | V3 (F p 46% and Sn s 37%) | C2 (Sn p 58%, F p 18% and Sn s 13%) | 0.0067, 0.0056, 0.5794 | 0.0110 | 0.0093 | 0.9588 | allowed |
| 6.329 | V5 (O p 68% and F p 29%) | C1 (Sn p 63% and F p 18%) | 0.0038, 0.0071, 0.0021 | 0.0063 | 0.0119 | 0.0034 | weak |
| 6.442 | V1 (F p 42% and Sn s 41%) | C5 (Sn p 75% and F p 17%) | 0.0089, 0.0595, 0.0010 | 0.0151 | 0.1007 | 0.0017 | allowed |
| 6.538 | V2 (F p 38%, Sn s 30%, O p 14% and Sn p 14%) | C3 (Sn p 70% and F p 11%) | 0.0012, 0.4388, 0.0216 | 0.0020 | 0.7530 | 0.0370 | allowed |

The lowest transition, at (0, -0.5, -0.5), goes from F p 42% and Sn s 38% to Sn p 60% and F p 16%. It is allowed, with f = 1.786 along z.

#### The spectrum

These are rows of VASP's imaginary part, every 0.1 eV and then every 0.5, on the 7×5×3 mesh, from just under the gap, before any shift.

```
  frequency dependent IMAGINARY DIELECTRIC FUNCTION (independent particle, no local field effects) density-density
     E(ev)      X         Y         Z        XY        YZ        ZX
    4.500000    0.000000    0.000000    0.000000    0.000000    0.000000    0.000000
    4.600000    0.000000    0.000000    0.000000    0.000000    0.000000    0.000000
    4.700000    0.000000    0.000000    0.000000    0.000000    0.000000    0.000000
    4.800000    0.000000    0.000000    0.000000    0.000000    0.000000    0.000000
    4.900000    0.495398    0.540870    5.377497   -0.301863    1.573743   -1.293363
    5.000000    1.693555    1.028135   11.322838   -0.707849    3.078088   -3.265602
    5.100000    1.024897    0.661589    7.853433   -0.471676    2.053137   -2.094038
    5.200000    0.616567    0.197651    2.859247   -0.133136    0.549951   -0.981423
    5.300000    0.883783    0.221975    4.418103    0.017484    0.514376   -1.157650
    5.400000    1.302475    0.237888    4.163451    0.110382    0.377082   -0.998490
    5.500000    0.976663    0.307322    3.276757    0.180346    0.115255   -0.660585
    5.600000    1.928445    0.522529    4.170087    0.406406   -0.174929   -0.636961
    5.700000    3.593153    0.901992    4.922692    0.648676   -0.569944   -0.529468
    5.800000    6.130720    1.552487    6.997497    1.581475   -0.929880   -0.599613
    5.900000    3.373224    1.307510    2.519085    0.661960   -0.417281   -0.022942
    6.000000    3.573303    1.436715    1.507047    0.729326   -0.231979    0.198261
    6.100000    4.855496    2.158387    1.683712    0.818220   -0.386662    0.341870
    6.200000    4.462793    2.849038    2.426504    0.759172   -0.586442    0.459721
    6.300000    4.170376    2.593490    2.470534    0.267357   -0.631459    0.894581
    6.400000    3.172944    3.266018    1.709288    0.618388   -0.408736    0.352529
    6.500000    2.911066    2.338974    0.911952    0.419734   -0.223125    0.541190
    6.600000    2.781384    1.915902    0.868451    0.185097   -0.228280    0.389916
    6.700000    3.698636    2.324993    1.129833   -0.303193   -0.613533    1.018471
    6.800000    3.698216    3.390681    1.158210   -0.411274   -0.969381    1.117519
    6.900000    3.031141    4.278170    1.022109   -0.246577   -1.198049    0.799949
    7.000000    2.784340    5.345981    1.125317   -0.357674   -1.449747    0.846714
    7.100000    2.354595    6.031299    1.291139   -0.343065   -1.992718    0.675515
    7.200000    2.879911    4.850545    1.117408   -0.713107   -1.539632    0.627585
    7.300000    2.543509    5.080283    1.208634   -0.453488   -0.772756    0.462714
    7.400000    2.460997    5.165332    1.303259   -0.011459   -0.249186    0.414498
    7.500000    2.739407    5.232654    1.459147   -0.368907   -0.190861    0.601072
    7.600000    1.787699    3.869266    1.342141   -0.515523   -0.348344    0.279450
    7.700000    1.766059    3.929450    1.600373   -0.045193   -0.088425    0.190988
    7.800000    1.882992    5.525038    1.492641   -0.511598    0.067018    0.333351
    7.900000    1.678259    2.912025    1.353087   -0.399528   -0.271264    0.294190
    8.000000    1.578926    1.762984    1.214966   -0.138170   -0.299335    0.286548
    8.100000    1.803505    1.370081    1.321072   -0.080725   -0.130943    0.357539
    8.200000    2.854524    1.965251    1.667369   -0.244736   -0.011755    0.537664
    8.300000    3.089609    2.573241    1.711966   -0.530429    0.226767    0.395574
    8.400000    3.016574    2.534517    1.841534   -0.540368    0.181983    0.538930
    8.500000    2.430463    2.017875    1.708097   -0.254409    0.010545    0.270776
    8.600000    2.109700    1.735524    1.613938   -0.187026    0.036986    0.348613
    8.700000    2.025005    1.593376    1.489472   -0.320114    0.075117    0.192505
    8.800000    2.038865    2.135021    1.794743   -0.351844    0.153250    0.140094
    8.900000    1.663747    2.079616    1.799919   -0.181433    0.431836    0.073027
    9.000000    1.730940    2.157422    1.832181   -0.243308    0.679399   -0.035321
    9.100000    1.493709    1.565322    1.336885   -0.058561    0.267926   -0.009939
    9.200000    1.571418    1.893331    1.569362   -0.101865    0.391849   -0.169543
    9.300000    1.594224    2.394209    2.008950   -0.188858    0.963862   -0.330693
    9.400000    1.471307    2.082958    1.900589   -0.146306    0.764323   -0.366225
    9.500000    1.137956    1.585509    1.434799    0.000231    0.465011   -0.197926
    9.600000    1.230784    1.400584    1.434781    0.114012    0.192378   -0.079223
    9.700000    1.205271    1.485216    1.271477    0.084954    0.188081   -0.089595
    9.800000    1.189989    1.342833    1.431620   -0.061992    0.106326    0.042674
    9.900000    1.093717    1.332518    1.355841   -0.062475    0.017658   -0.010504
   10.000000    0.968311    1.197437    1.268434   -0.062440    0.016086   -0.021261
   10.100000    0.859411    1.063102    1.176372   -0.048367    0.068547    0.004609
   10.200000    0.814807    0.904898    0.985712   -0.012708    0.052356   -0.002765
   10.300000    0.836885    1.067946    1.098819    0.025111    0.006602    0.001961
   10.400000    0.726191    0.953143    1.076414   -0.030390    0.001598   -0.055013
   10.500000    0.714202    1.035103    1.199018   -0.013790    0.051608   -0.017840
   10.600000    0.654425    1.162352    1.141193   -0.064573    0.042562    0.028641
   10.700000    0.611185    1.068359    1.017364   -0.073323    0.044870    0.010095
   10.800000    0.665273    1.068418    1.110337   -0.078630   -0.046954    0.004530
   10.900000    0.627953    1.012544    1.021438   -0.129631   -0.000531   -0.075473
   11.000000    0.701341    0.888293    1.073923   -0.109419   -0.039683   -0.055368
   11.100000    0.853536    0.963047    0.984336   -0.086489   -0.066465   -0.085774
   11.200000    0.773654    0.894439    0.990831   -0.090195   -0.048755   -0.118245
   11.300000    0.735782    0.840907    0.911236   -0.017575   -0.029255   -0.105353
   11.400000    0.762645    0.801739    0.871681   -0.046012   -0.008786   -0.069850
   11.500000    0.609791    0.738101    0.735374    0.036220    0.086846   -0.015042
   11.600000    0.639850    0.725654    0.756117    0.016249    0.022309   -0.030872
   11.700000    0.762968    0.898239    1.010457    0.022627   -0.047245    0.010142
   11.800000    0.832490    0.913250    0.994598    0.004726   -0.009963   -0.035325
   11.900000    0.771033    0.890773    0.973538    0.013433   -0.018600   -0.035114
   12.000000    0.664424    0.742823    0.815342    0.015480    0.013419    0.029546
   12.100000    0.708634    0.791511    0.847470    0.058053    0.022314    0.048420
   12.200000    0.734229    0.897206    0.867846    0.070742    0.089492    0.023922
   12.300000    0.708084    0.899433    0.938499    0.126866    0.153617    0.014874
   12.400000    0.649458    0.835647    0.748782    0.125471    0.172437    0.050425
   12.500000    0.703030    0.947183    0.795898    0.176701    0.175886    0.130219
   12.600000    0.583806    0.818557    0.684034    0.094156    0.182639    0.099813
   12.700000    0.635862    0.649634    0.608458    0.098307    0.162859    0.082618
   12.800000    0.688100    0.609269    0.665727    0.128878    0.168783    0.091819
   12.900000    0.722155    0.563354    0.674638    0.143692    0.151579    0.136408
   13.000000    0.819213    0.684159    0.857777    0.126496    0.204521    0.141049
   13.100000    0.807563    0.700613    0.800064    0.158277    0.170573    0.089478
   13.200000    0.717375    0.625868    0.741706    0.125751    0.163891    0.074290
   13.300000    0.869119    0.632351    0.818812    0.096418    0.127537    0.063726
   13.400000    0.952864    0.651333    0.786557    0.052037    0.071079    0.013285
   13.500000    0.945289    0.671442    0.872348    0.058843    0.090273    0.056828
   13.600000    0.914750    0.621411    0.862580    0.011807    0.085530    0.026170
   13.700000    1.039212    0.772888    0.925427    0.070987    0.150867   -0.011148
   13.800000    1.037881    0.827117    1.072720    0.033827    0.232687   -0.071107
   13.900000    1.011731    0.766787    1.064033   -0.033624    0.236164   -0.082879
   14.000000    1.028433    0.852657    1.300554   -0.039470    0.291334   -0.050783
   14.100000    1.118920    0.862542    1.320671   -0.041666    0.245487    0.016054
   14.200000    1.191576    0.929935    1.386524   -0.023831    0.183398    0.065799
   14.300000    1.204060    1.074667    1.558973    0.115088    0.342177    0.128185
   14.400000    1.201307    0.976469    1.416476    0.049906    0.207188    0.050864
   14.500000    1.288335    1.031190    1.407729    0.006053    0.239766    0.059007
   14.600000    1.273537    1.010657    1.282839    0.060732    0.174646    0.094253
   14.700000    1.286755    1.089799    1.282270    0.061112    0.144090    0.064069
   15.000000    1.261046    1.147246    1.241558    0.074246    0.160789    0.024459
   15.500000    1.337941    1.350226    1.715847    0.115727    0.147653    0.085374
   16.000000    1.281934    1.235456    1.508382    0.047583    0.014420   -0.001263
   16.500000    1.432616    1.342079    1.284403    0.033089   -0.044737   -0.051571
   17.000000    1.565574    1.452139    1.378607    0.087015   -0.051734   -0.012184
   17.500000    1.632773    1.615639    1.294019    0.029103   -0.021149    0.013540
   18.000000    1.596214    1.538487    1.303469    0.033449   -0.056645   -0.045812
   18.500000    1.413301    1.533754    1.202723    0.010091    0.025786   -0.011225
   19.000000    1.421559    1.514491    1.278654   -0.055485   -0.042946    0.029647
   19.500000    1.336536    1.290325    1.449413   -0.043893   -0.090623   -0.075966
   20.000000    1.201302    1.160933    1.408037   -0.047831   -0.019975   -0.103303
   20.500000    1.172390    1.153687    1.272795   -0.098271   -0.081728   -0.053648
   21.000000    1.073213    1.075160    1.169677   -0.090430   -0.053643   -0.082756
   21.500000    0.975556    1.051908    1.173773   -0.025376   -0.074542   -0.014427
   22.000000    0.914898    0.987087    1.029854   -0.009817   -0.075057    0.001673
   22.500000    0.843617    0.933082    1.002318    0.022033   -0.114817   -0.034605
   23.000000    0.803240    0.820121    0.830798   -0.015425   -0.105361    0.001428
   23.500000    0.801239    0.756414    0.850788    0.020530   -0.053477   -0.019171
   24.000000    0.734599    0.711107    0.762255    0.013161   -0.055129   -0.000227
```

Every transition under 30 eV was moved up by the 0.725 eV that brings the gap to HSE06's, with its dipole kept, and ε₁ was found again. That takes the mean static permittivity from 2.83 to 2.70, with principal values from 2.65 to 2.80.

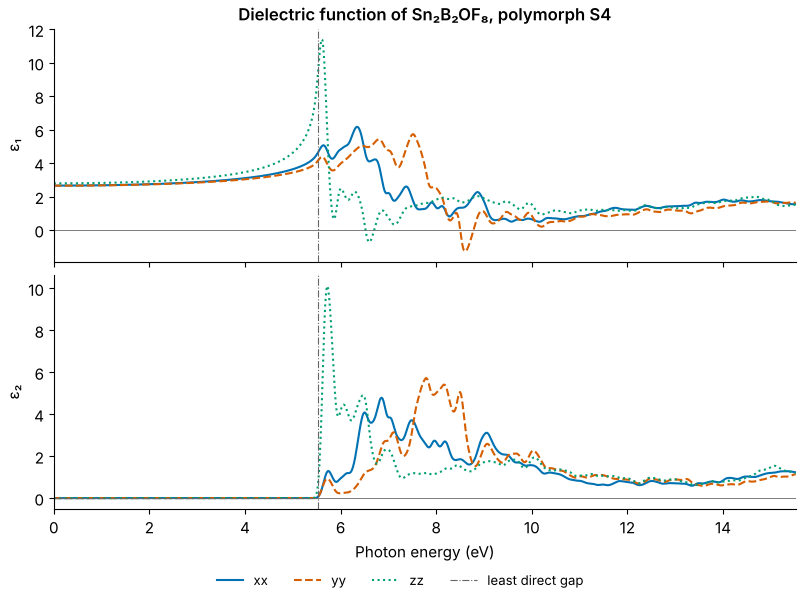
The real (top) and imaginary (bottom) diagonal parts of the dielectric tensor from independent transitions in r²SCAN+rVV10, moved up by 0.73 eV to HSE06's gap, smoothed by 0.05 eV.

The table gives the tensor that results, in the axes above, each value as a mean over 0.02 eV. The complex index is n + ik = √ε, the absorption coefficient is α = 4πk/λ, and the reflectance face on is |(√ε − 1)/(√ε + 1)|². In the table n, k and α are those of the mean of the tensor's diagonal, and R is the mean over its three principal polarisations.

| Energy (eV) | ε₁ xx | ε₁ yy | ε₁ zz | ε₁ xy | ε₁ xz | ε₁ yz | ε₂ xx | ε₂ yy | ε₂ zz | ε₂ xy | ε₂ xz | ε₂ yz | n | k | α (1/µm) | R (%) |
| --- | --- | --- | --- | --- | --- | --- | --- | --- | --- | --- | --- | --- | --- | --- | --- | --- |
| 0.0 | 2.65 | 2.65 | 2.79 | -0.01 | -0.03 | 0.01 | 0.00 | 0.00 | 0.00 | 0.00 | 0.00 | 0.00 | 1.642 | 0.000 | 0.00 | 5.9 |
| 0.5 | 2.66 | 2.65 | 2.80 | -0.01 | -0.03 | 0.01 | 0.00 | 0.00 | 0.00 | 0.00 | 0.00 | 0.00 | 1.644 | 0.000 | 0.00 | 5.9 |
| 1.0 | 2.67 | 2.67 | 2.82 | -0.01 | -0.03 | 0.01 | 0.00 | 0.00 | 0.00 | 0.00 | 0.00 | 0.00 | 1.649 | 0.000 | 0.00 | 6.0 |
| 1.5 | 2.70 | 2.69 | 2.85 | -0.01 | -0.03 | 0.02 | 0.00 | 0.00 | 0.00 | 0.00 | 0.00 | 0.00 | 1.657 | 0.000 | 0.00 | 6.1 |
| 2.0 | 2.74 | 2.72 | 2.90 | -0.01 | -0.04 | 0.02 | 0.00 | 0.00 | 0.00 | 0.00 | 0.00 | 0.00 | 1.670 | 0.000 | 0.00 | 6.3 |
| 2.5 | 2.79 | 2.77 | 2.98 | -0.01 | -0.04 | 0.02 | 0.00 | 0.00 | 0.00 | 0.00 | 0.00 | 0.00 | 1.687 | 0.000 | 0.00 | 6.5 |
| 3.0 | 2.86 | 2.83 | 3.08 | 0.00 | -0.05 | 0.03 | 0.00 | 0.00 | 0.00 | 0.00 | 0.00 | 0.00 | 1.711 | 0.000 | 0.00 | 6.9 |
| 3.5 | 2.96 | 2.92 | 3.23 | 0.00 | -0.07 | 0.04 | 0.00 | 0.00 | 0.00 | 0.00 | 0.00 | 0.00 | 1.743 | 0.000 | 0.00 | 7.3 |
| 4.0 | 3.10 | 3.03 | 3.46 | 0.00 | -0.10 | 0.05 | 0.00 | 0.00 | 0.00 | 0.00 | 0.00 | 0.00 | 1.788 | 0.000 | 0.00 | 8.0 |
| 4.5 | 3.30 | 3.19 | 3.84 | 0.00 | -0.16 | 0.09 | 0.00 | 0.00 | 0.00 | 0.00 | 0.00 | 0.00 | 1.856 | 0.000 | 0.00 | 9.0 |
| 4.6 | 3.35 | 3.23 | 3.95 | 0.00 | -0.17 | 0.10 | 0.00 | 0.00 | 0.00 | 0.00 | 0.00 | 0.00 | 1.874 | 0.000 | 0.00 | 9.2 |
| 4.7 | 3.41 | 3.27 | 4.07 | -0.01 | -0.19 | 0.12 | 0.00 | 0.00 | 0.00 | 0.00 | 0.00 | 0.00 | 1.894 | 0.000 | 0.00 | 9.5 |
| 4.8 | 3.48 | 3.32 | 4.22 | -0.01 | -0.22 | 0.14 | 0.00 | 0.00 | 0.00 | 0.00 | 0.00 | 0.00 | 1.916 | 0.000 | 0.00 | 9.8 |
| 4.9 | 3.55 | 3.37 | 4.40 | -0.01 | -0.25 | 0.16 | 0.00 | 0.00 | 0.00 | 0.00 | 0.00 | 0.00 | 1.943 | 0.000 | 0.00 | 10.2 |
| 5.0 | 3.63 | 3.43 | 4.61 | -0.01 | -0.30 | 0.20 | 0.00 | 0.00 | 0.00 | 0.00 | 0.00 | 0.00 | 1.973 | 0.000 | 0.00 | 10.6 |
| 5.1 | 3.73 | 3.50 | 4.89 | -0.02 | -0.35 | 0.24 | 0.00 | 0.00 | 0.00 | 0.00 | 0.00 | 0.00 | 2.010 | 0.000 | 0.00 | 11.1 |
| 5.2 | 3.84 | 3.58 | 5.25 | -0.02 | -0.43 | 0.31 | 0.00 | 0.00 | 0.00 | 0.00 | 0.00 | 0.00 | 2.055 | 0.000 | 0.00 | 11.8 |
| 5.3 | 3.99 | 3.68 | 5.75 | -0.04 | -0.54 | 0.41 | 0.00 | 0.00 | 0.00 | 0.00 | 0.00 | 0.00 | 2.115 | 0.000 | 0.00 | 12.6 |
| 5.4 | 4.17 | 3.81 | 6.54 | -0.07 | -0.72 | 0.58 | 0.00 | 0.00 | 0.00 | 0.00 | 0.00 | 0.00 | 2.200 | 0.000 | 0.00 | 13.7 |
| 5.5 | 4.46 | 4.01 | 8.10 | -0.14 | -1.10 | 0.96 | 0.00 | 0.00 | 0.00 | 0.00 | 0.00 | 0.00 | 2.350 | 0.000 | 0.00 | 15.4 |
| 5.6 | 5.07 | 4.51 | 12.74 | -0.38 | -2.23 | 2.18 | 0.30 | 0.31 | 3.11 | -0.17 | -0.77 | 0.91 | 2.737 | 0.227 | 12.90 | 19.4 |
| 5.7 | 5.08 | 4.05 | 7.01 | -0.04 | -1.09 | 0.41 | 1.32 | 1.02 | 11.39 | -0.70 | -2.99 | 3.13 | 2.494 | 0.918 | 53.01 | 22.0 |
| 5.8 | 4.17 | 3.54 | 1.34 | 0.44 | 0.78 | -1.37 | 1.13 | 0.78 | 8.45 | -0.53 | -2.24 | 2.33 | 1.950 | 0.886 | 52.08 | 21.6 |
| 5.9 | 4.44 | 3.63 | 0.39 | 0.62 | 0.96 | -1.78 | 0.62 | 0.23 | 3.47 | -0.22 | -1.08 | 0.78 | 1.730 | 0.416 | 24.90 | 19.0 |
| 6.0 | 4.69 | 3.97 | 2.64 | 0.49 | 0.92 | -1.13 | 1.02 | 0.22 | 4.45 | 0.02 | -1.40 | 0.49 | 1.998 | 0.475 | 28.86 | 17.1 |
| 6.1 | 5.09 | 4.18 | 1.80 | 0.52 | 1.02 | -1.27 | 1.22 | 0.26 | 4.48 | 0.08 | -1.08 | 0.48 | 1.984 | 0.500 | 30.92 | 18.3 |
| 6.2 | 5.18 | 4.46 | 1.71 | 0.56 | 1.12 | -1.32 | 0.99 | 0.29 | 3.45 | 0.15 | -0.74 | 0.17 | 1.985 | 0.397 | 24.92 | 17.0 |
| 6.3 | 6.07 | 4.75 | 2.39 | 0.56 | 1.11 | -1.33 | 1.71 | 0.48 | 3.99 | 0.38 | -0.67 | -0.09 | 2.152 | 0.478 | 30.55 | 18.1 |
| 6.4 | 6.05 | 5.02 | 1.88 | 0.55 | 1.18 | -1.18 | 3.39 | 0.80 | 4.71 | 0.59 | -0.54 | -0.47 | 2.186 | 0.679 | 44.02 | 20.3 |
| 6.5 | 4.81 | 5.06 | 0.79 | 0.36 | 1.21 | -0.89 | 4.08 | 1.20 | 5.04 | 0.84 | -0.39 | -0.71 | 2.061 | 0.834 | 54.96 | 21.8 |
| 6.6 | 3.99 | 4.94 | -0.99 | 0.07 | 1.41 | -0.41 | 3.50 | 1.29 | 2.99 | 0.63 | -0.13 | -0.50 | 1.783 | 0.728 | 48.67 | 23.6 |
| 6.7 | 4.09 | 5.14 | -0.12 | -0.11 | 1.21 | -0.49 | 3.61 | 1.39 | 1.65 | 0.80 | 0.23 | -0.23 | 1.843 | 0.601 | 40.82 | 20.8 |
| 6.8 | 4.09 | 5.49 | 0.99 | -0.15 | 1.15 | -0.68 | 4.85 | 2.05 | 1.65 | 0.82 | 0.28 | -0.35 | 2.007 | 0.710 | 48.93 | 17.7 |
| 6.9 | 2.30 | 5.10 | 1.20 | -0.48 | 0.94 | -0.55 | 5.12 | 2.88 | 2.46 | 0.86 | 0.51 | -0.65 | 1.922 | 0.908 | 63.47 | 19.5 |
| 7.0 | 2.66 | 4.71 | 0.86 | -0.75 | 1.16 | -0.51 | 3.21 | 2.47 | 2.21 | 0.61 | 0.32 | -0.46 | 1.809 | 0.727 | 51.57 | 17.1 |
| 7.1 | 1.52 | 4.35 | 0.27 | -0.46 | 0.46 | -0.23 | 3.35 | 3.39 | 1.82 | 0.65 | 0.38 | -0.44 | 1.667 | 0.856 | 61.59 | 18.1 |
| 7.2 | 1.99 | 3.50 | 0.33 | -0.80 | 0.76 | -0.31 | 2.79 | 2.68 | 1.08 | 0.46 | 0.43 | -0.27 | 1.560 | 0.701 | 51.14 | 15.7 |
| 7.3 | 2.42 | 4.25 | 1.06 | -0.96 | 0.74 | -0.61 | 2.63 | 1.88 | 0.85 | 0.27 | 0.38 | -0.19 | 1.689 | 0.529 | 39.16 | 11.4 |
| 7.4 | 2.76 | 5.11 | 1.34 | -1.08 | 1.01 | -0.91 | 3.32 | 2.15 | 1.12 | -0.11 | 0.75 | -0.47 | 1.849 | 0.593 | 44.51 | 13.3 |
| 7.5 | 1.83 | 5.85 | 1.45 | -0.72 | 0.48 | -0.94 | 3.77 | 3.07 | 1.16 | -0.41 | 1.13 | -0.89 | 1.883 | 0.709 | 53.87 | 14.6 |
| 7.6 | 1.13 | 4.96 | 1.37 | -0.44 | 0.09 | -0.46 | 3.24 | 4.65 | 1.15 | -0.31 | 0.87 | -1.37 | 1.788 | 0.843 | 64.91 | 15.3 |
| 7.7 | 1.27 | 4.26 | 1.49 | -0.38 | 0.06 | -0.08 | 2.81 | 5.43 | 1.19 | -0.42 | 0.86 | -1.57 | 1.769 | 0.888 | 69.27 | 15.2 |
| 7.8 | 1.23 | 3.40 | 1.67 | -0.38 | -0.12 | 0.03 | 2.50 | 6.49 | 1.34 | -0.33 | 0.74 | -2.06 | 1.751 | 0.983 | 77.74 | 16.4 |
| 7.9 | 1.96 | 2.57 | 1.69 | -0.61 | -0.02 | 0.86 | 2.47 | 4.72 | 1.09 | -0.45 | 0.56 | -1.56 | 1.662 | 0.830 | 66.49 | 14.6 |
| 8.0 | 1.15 | 2.57 | 1.84 | 0.05 | -0.17 | 1.26 | 2.72 | 4.95 | 1.16 | -0.59 | 0.51 | -0.92 | 1.634 | 0.901 | 73.10 | 15.7 |
| 8.1 | 1.53 | 2.06 | 1.93 | -0.02 | -0.03 | 1.21 | 2.22 | 4.98 | 1.15 | -0.08 | 0.38 | -0.40 | 1.608 | 0.866 | 71.07 | 14.6 |
| 8.2 | 1.03 | 0.88 | 1.89 | -0.45 | -0.09 | 0.60 | 2.86 | 5.43 | 1.40 | -0.23 | 0.59 | -0.09 | 1.539 | 1.050 | 87.27 | 17.9 |
| 8.3 | 0.70 | 0.30 | 1.80 | -0.16 | -0.31 | 0.67 | 1.97 | 4.10 | 1.31 | -0.57 | 0.35 | -0.43 | 1.335 | 0.921 | 77.50 | 15.9 |
| 8.4 | 1.20 | 0.96 | 1.90 | -0.03 | -0.12 | 0.72 | 1.79 | 3.75 | 1.60 | -0.05 | 0.19 | -0.13 | 1.431 | 0.832 | 70.84 | 13.7 |
| 8.5 | 1.33 | -0.05 | 1.62 | -0.18 | -0.02 | 0.47 | 1.91 | 5.86 | 1.56 | -0.56 | 0.33 | 0.09 | 1.453 | 1.070 | 92.17 | 17.1 |
| 8.6 | 1.34 | -1.45 | 1.71 | 0.09 | -0.08 | 0.40 | 1.73 | 3.28 | 1.32 | -0.45 | 0.31 | -0.26 | 1.164 | 0.907 | 79.07 | 17.7 |
| 8.7 | 1.69 | -0.84 | 1.74 | 0.17 | -0.03 | 0.56 | 1.54 | 1.98 | 1.27 | -0.20 | 0.27 | -0.31 | 1.158 | 0.690 | 60.84 | 15.5 |
| 8.8 | 2.08 | 0.16 | 1.97 | -0.04 | 0.02 | 0.68 | 1.77 | 1.46 | 1.38 | -0.06 | 0.37 | -0.13 | 1.321 | 0.583 | 51.96 | 11.9 |
| 8.9 | 2.38 | 1.15 | 2.03 | -0.22 | -0.07 | 0.70 | 2.66 | 1.78 | 1.59 | -0.21 | 0.51 | -0.05 | 1.514 | 0.665 | 59.95 | 11.4 |
| 9.0 | 1.77 | 1.16 | 1.88 | -0.28 | -0.21 | 0.66 | 2.95 | 2.39 | 1.68 | -0.43 | 0.42 | 0.16 | 1.489 | 0.786 | 71.72 | 13.0 |
| 9.1 | 0.86 | 0.52 | 1.76 | 0.11 | -0.28 | 0.38 | 3.09 | 2.65 | 1.77 | -0.62 | 0.53 | 0.25 | 1.371 | 0.912 | 84.14 | 15.2 |
| 9.2 | 0.60 | 0.36 | 1.68 | 0.25 | -0.41 | 0.35 | 2.55 | 2.12 | 1.66 | -0.29 | 0.31 | 0.08 | 1.257 | 0.839 | 78.27 | 14.6 |
| 9.3 | 0.61 | 0.53 | 1.53 | 0.10 | -0.34 | 0.43 | 2.17 | 1.79 | 1.67 | -0.17 | 0.35 | 0.06 | 1.218 | 0.770 | 72.57 | 12.8 |
| 9.4 | 0.68 | 0.88 | 1.63 | 0.02 | -0.48 | 0.58 | 2.02 | 1.54 | 1.44 | -0.29 | 0.26 | 0.02 | 1.233 | 0.676 | 64.37 | 11.1 |
| 9.5 | 0.58 | 1.09 | 1.71 | 0.18 | -0.44 | 0.62 | 2.09 | 2.11 | 1.78 | -0.40 | 0.15 | 0.13 | 1.306 | 0.762 | 73.38 | 12.9 |
| 9.6 | 0.44 | 0.86 | 1.49 | 0.24 | -0.46 | 0.71 | 1.74 | 2.05 | 1.81 | -0.21 | 0.10 | 0.36 | 1.228 | 0.760 | 73.94 | 13.5 |
| 9.7 | 0.69 | 0.72 | 1.31 | 0.21 | -0.45 | 0.42 | 1.71 | 2.22 | 1.90 | -0.25 | -0.02 | 0.72 | 1.236 | 0.787 | 77.33 | 12.8 |
| 9.8 | 0.51 | 0.50 | 1.21 | 0.29 | -0.38 | 0.16 | 1.60 | 1.74 | 1.42 | -0.08 | -0.02 | 0.35 | 1.116 | 0.711 | 70.65 | 11.6 |
| 9.9 | 0.71 | 1.08 | 1.63 | 0.12 | -0.49 | 0.50 | 1.54 | 1.74 | 1.46 | -0.06 | -0.10 | 0.32 | 1.242 | 0.635 | 63.69 | 10.0 |
| 10.0 | 0.66 | 0.92 | 1.59 | 0.13 | -0.36 | 0.45 | 1.57 | 2.42 | 1.99 | -0.16 | -0.31 | 0.93 | 1.287 | 0.774 | 78.50 | 12.1 |
| 10.1 | 0.51 | 0.34 | 1.09 | 0.23 | -0.14 | -0.07 | 1.50 | 2.13 | 1.90 | -0.14 | -0.37 | 0.75 | 1.141 | 0.809 | 82.83 | 12.7 |
| 10.2 | 0.47 | 0.11 | 0.84 | 0.31 | 0.05 | -0.39 | 1.23 | 1.80 | 1.63 | -0.09 | -0.29 | 0.67 | 1.024 | 0.758 | 78.33 | 12.2 |
| 10.3 | 0.77 | 0.37 | 1.07 | 0.26 | 0.04 | -0.40 | 1.16 | 1.39 | 1.39 | 0.07 | -0.09 | 0.28 | 1.058 | 0.620 | 64.76 | 9.5 |
| 10.4 | 0.69 | 0.50 | 1.07 | 0.08 | 0.01 | -0.22 | 1.21 | 1.45 | 1.28 | 0.08 | -0.09 | 0.18 | 1.065 | 0.617 | 65.03 | 8.7 |
| 10.5 | 0.70 | 0.49 | 1.24 | 0.03 | 0.05 | -0.23 | 1.19 | 1.39 | 1.38 | -0.05 | -0.01 | 0.13 | 1.087 | 0.608 | 64.69 | 8.7 |
| 10.6 | 0.66 | 0.57 | 1.13 | 0.07 | -0.05 | -0.19 | 1.14 | 1.33 | 1.43 | -0.05 | 0.01 | 0.02 | 1.073 | 0.605 | 65.02 | 8.5 |
| 10.7 | 0.63 | 0.48 | 1.06 | 0.09 | -0.03 | -0.07 | 0.99 | 1.26 | 1.29 | -0.07 | -0.02 | 0.01 | 1.028 | 0.575 | 62.38 | 7.9 |
| 10.8 | 0.73 | 0.55 | 0.97 | 0.11 | -0.03 | -0.02 | 0.87 | 1.09 | 1.33 | -0.06 | 0.01 | 0.02 | 1.019 | 0.538 | 58.89 | 6.9 |
| 10.9 | 0.76 | 0.67 | 1.02 | 0.15 | -0.04 | -0.08 | 0.84 | 0.93 | 1.02 | -0.04 | -0.01 | 0.08 | 1.013 | 0.460 | 50.79 | 5.2 |
| 11.0 | 0.84 | 0.81 | 1.17 | 0.10 | -0.07 | -0.11 | 0.84 | 1.07 | 1.06 | 0.02 | 0.01 | 0.05 | 1.075 | 0.461 | 51.44 | 5.1 |
| 11.1 | 0.82 | 0.78 | 1.20 | 0.05 | -0.06 | -0.03 | 0.73 | 0.99 | 1.07 | -0.02 | -0.05 | 0.00 | 1.061 | 0.438 | 49.33 | 4.6 |
| 11.2 | 0.94 | 0.95 | 1.28 | 0.07 | -0.02 | 0.00 | 0.67 | 0.99 | 1.12 | -0.03 | -0.02 | 0.03 | 1.110 | 0.418 | 47.44 | 4.1 |
| 11.3 | 0.96 | 0.97 | 1.14 | 0.02 | -0.02 | -0.04 | 0.69 | 1.12 | 1.17 | -0.04 | 0.00 | 0.07 | 1.107 | 0.448 | 51.28 | 4.6 |
| 11.4 | 1.08 | 0.90 | 1.19 | 0.07 | -0.06 | -0.05 | 0.60 | 1.06 | 0.99 | -0.09 | 0.01 | 0.05 | 1.104 | 0.399 | 46.13 | 3.9 |
| 11.5 | 1.12 | 0.83 | 1.20 | 0.06 | -0.08 | -0.07 | 0.67 | 1.10 | 1.09 | -0.07 | 0.02 | -0.04 | 1.111 | 0.429 | 49.99 | 4.5 |
| 11.6 | 1.23 | 0.83 | 1.20 | 0.06 | -0.10 | -0.01 | 0.59 | 1.02 | 1.01 | -0.09 | -0.06 | -0.01 | 1.114 | 0.392 | 46.11 | 3.9 |
| 11.7 | 1.33 | 0.85 | 1.21 | 0.12 | -0.05 | -0.01 | 0.71 | 0.96 | 1.10 | -0.12 | -0.07 | -0.04 | 1.138 | 0.405 | 47.97 | 4.2 |
| 11.8 | 1.33 | 0.94 | 1.14 | 0.14 | -0.08 | 0.01 | 0.82 | 0.92 | 0.98 | -0.08 | -0.05 | -0.06 | 1.139 | 0.398 | 47.63 | 4.0 |
| 11.9 | 1.23 | 0.94 | 1.23 | 0.14 | -0.05 | 0.07 | 0.77 | 0.86 | 0.93 | -0.08 | -0.10 | -0.06 | 1.129 | 0.377 | 45.49 | 3.7 |
| 12.0 | 1.20 | 0.91 | 1.16 | 0.20 | 0.01 | 0.06 | 0.78 | 0.87 | 0.95 | -0.05 | -0.11 | -0.02 | 1.114 | 0.389 | 47.35 | 3.9 |
| 12.1 | 1.23 | 0.91 | 1.14 | 0.16 | 0.06 | 0.11 | 0.78 | 0.90 | 0.93 | -0.04 | -0.10 | -0.05 | 1.116 | 0.390 | 47.86 | 3.9 |
| 12.2 | 1.23 | 1.01 | 1.23 | 0.20 | 0.08 | 0.10 | 0.61 | 0.67 | 0.69 | 0.01 | -0.04 | 0.09 | 1.114 | 0.295 | 36.50 | 2.4 |
| 12.3 | 1.38 | 1.15 | 1.44 | 0.14 | 0.02 | 0.04 | 0.62 | 0.70 | 0.69 | 0.03 | -0.02 | 0.01 | 1.185 | 0.282 | 35.20 | 2.4 |
| 12.4 | 1.46 | 1.26 | 1.46 | 0.15 | 0.06 | 0.04 | 0.73 | 0.83 | 0.97 | 0.02 | 0.00 | -0.03 | 1.230 | 0.344 | 43.24 | 3.4 |
| 12.5 | 1.38 | 1.11 | 1.36 | 0.12 | 0.03 | 0.11 | 0.85 | 1.01 | 1.02 | 0.00 | -0.03 | -0.06 | 1.202 | 0.399 | 50.58 | 4.1 |
| 12.6 | 1.32 | 1.12 | 1.35 | 0.15 | 0.08 | 0.08 | 0.79 | 0.92 | 1.00 | -0.01 | -0.05 | 0.01 | 1.186 | 0.381 | 48.62 | 3.8 |
| 12.7 | 1.31 | 1.05 | 1.28 | 0.17 | 0.09 | 0.14 | 0.69 | 0.79 | 0.81 | 0.00 | 0.03 | 0.03 | 1.149 | 0.331 | 42.65 | 3.0 |
| 12.8 | 1.40 | 1.20 | 1.37 | 0.18 | 0.06 | 0.14 | 0.72 | 0.76 | 0.80 | 0.05 | 0.05 | 0.04 | 1.194 | 0.318 | 41.28 | 2.9 |
| 12.9 | 1.41 | 1.21 | 1.33 | 0.18 | 0.06 | 0.24 | 0.74 | 0.90 | 0.91 | 0.07 | 0.01 | 0.03 | 1.202 | 0.355 | 46.35 | 3.5 |
| 13.0 | 1.44 | 1.19 | 1.37 | 0.18 | 0.05 | 0.18 | 0.70 | 0.90 | 0.91 | 0.12 | 0.02 | 0.14 | 1.207 | 0.347 | 45.74 | 3.4 |
| 13.1 | 1.41 | 1.13 | 1.23 | 0.14 | 0.10 | 0.14 | 0.67 | 0.85 | 0.80 | 0.12 | 0.03 | 0.15 | 1.170 | 0.332 | 44.04 | 3.0 |
| 13.2 | 1.45 | 1.17 | 1.36 | 0.10 | 0.10 | 0.13 | 0.69 | 0.89 | 0.77 | 0.16 | 0.10 | 0.15 | 1.198 | 0.327 | 43.77 | 3.0 |
| 13.3 | 1.44 | 0.96 | 1.29 | 0.03 | 0.01 | 0.07 | 0.61 | 0.87 | 0.73 | 0.12 | 0.12 | 0.17 | 1.154 | 0.319 | 42.94 | 2.8 |
| 13.4 | 1.66 | 1.07 | 1.46 | 0.08 | 0.01 | 0.09 | 0.59 | 0.62 | 0.56 | 0.09 | 0.08 | 0.15 | 1.207 | 0.244 | 33.17 | 2.2 |
| 13.5 | 1.56 | 1.14 | 1.54 | 0.07 | 0.03 | 0.07 | 0.73 | 0.62 | 0.66 | 0.13 | 0.08 | 0.16 | 1.221 | 0.275 | 37.56 | 2.6 |
| 13.6 | 1.67 | 1.25 | 1.59 | 0.05 | 0.01 | 0.06 | 0.68 | 0.55 | 0.67 | 0.14 | 0.13 | 0.15 | 1.253 | 0.253 | 34.85 | 2.6 |
| 13.7 | 1.70 | 1.35 | 1.70 | 0.03 | -0.04 | 0.06 | 0.78 | 0.67 | 0.79 | 0.12 | 0.15 | 0.20 | 1.292 | 0.290 | 40.24 | 3.3 |
| 13.8 | 1.67 | 1.32 | 1.61 | 0.02 | -0.08 | 0.00 | 0.81 | 0.72 | 0.82 | 0.15 | 0.09 | 0.19 | 1.276 | 0.306 | 42.86 | 3.3 |
| 13.9 | 1.68 | 1.32 | 1.62 | -0.04 | -0.07 | 0.00 | 0.72 | 0.62 | 0.73 | 0.14 | 0.08 | 0.15 | 1.271 | 0.273 | 38.41 | 2.9 |
| 14.0 | 1.84 | 1.44 | 1.77 | -0.04 | -0.08 | -0.01 | 0.82 | 0.61 | 0.78 | 0.09 | 0.07 | 0.13 | 1.326 | 0.278 | 39.39 | 3.4 |
| 14.1 | 1.72 | 1.45 | 1.71 | -0.05 | -0.09 | -0.02 | 0.99 | 0.65 | 0.80 | 0.07 | 0.03 | 0.09 | 1.312 | 0.310 | 44.27 | 3.6 |
| 14.2 | 1.68 | 1.46 | 1.76 | -0.02 | -0.06 | 0.03 | 0.99 | 0.69 | 0.89 | 0.04 | 0.05 | 0.09 | 1.319 | 0.325 | 46.79 | 3.8 |
| 14.3 | 1.72 | 1.54 | 1.81 | -0.04 | -0.09 | 0.07 | 0.88 | 0.62 | 0.83 | 0.03 | 0.03 | 0.10 | 1.332 | 0.292 | 42.27 | 3.6 |
| 14.4 | 1.80 | 1.67 | 1.93 | 0.00 | -0.10 | 0.11 | 1.01 | 0.73 | 0.89 | 0.06 | 0.00 | 0.13 | 1.379 | 0.317 | 46.33 | 4.3 |
| 14.5 | 1.71 | 1.60 | 1.97 | -0.06 | -0.09 | 0.11 | 1.05 | 0.83 | 1.02 | 0.05 | -0.05 | 0.21 | 1.373 | 0.351 | 51.64 | 4.6 |
| 14.6 | 1.72 | 1.59 | 1.95 | -0.06 | -0.03 | 0.06 | 1.01 | 0.77 | 1.04 | -0.01 | -0.08 | 0.23 | 1.368 | 0.343 | 50.74 | 4.4 |
| 14.7 | 1.77 | 1.68 | 2.05 | 0.01 | 0.05 | 0.04 | 1.00 | 0.81 | 1.19 | -0.06 | -0.07 | 0.26 | 1.400 | 0.357 | 53.25 | 4.9 |
| 14.8 | 1.79 | 1.66 | 1.85 | 0.03 | 0.08 | -0.07 | 1.11 | 0.87 | 1.34 | -0.04 | 0.00 | 0.27 | 1.387 | 0.399 | 59.80 | 5.4 |
| 14.9 | 1.76 | 1.69 | 1.83 | 0.08 | 0.06 | -0.05 | 1.18 | 0.93 | 1.38 | -0.03 | 0.04 | 0.18 | 1.392 | 0.418 | 63.13 | 5.6 |
| 15.0 | 1.72 | 1.73 | 1.82 | 0.13 | 0.04 | 0.02 | 1.17 | 0.99 | 1.40 | 0.05 | 0.08 | 0.25 | 1.391 | 0.427 | 64.90 | 5.7 |
| 15.1 | 1.69 | 1.55 | 1.52 | 0.01 | -0.05 | -0.14 | 1.20 | 1.06 | 1.59 | 0.09 | 0.09 | 0.29 | 1.347 | 0.476 | 72.92 | 6.3 |
| 15.2 | 1.66 | 1.63 | 1.47 | 0.00 | -0.02 | -0.15 | 1.30 | 0.99 | 1.42 | 0.05 | 0.04 | 0.25 | 1.342 | 0.462 | 71.12 | 6.0 |
| 15.3 | 1.62 | 1.60 | 1.46 | 0.08 | -0.01 | -0.16 | 1.29 | 1.02 | 1.27 | 0.02 | 0.08 | 0.16 | 1.327 | 0.449 | 69.68 | 5.6 |
| 15.4 | 1.56 | 1.68 | 1.47 | 0.03 | -0.06 | -0.17 | 1.28 | 1.02 | 1.28 | 0.06 | 0.06 | 0.14 | 1.331 | 0.448 | 69.92 | 5.7 |
| 15.5 | 1.55 | 1.63 | 1.52 | 0.00 | -0.05 | -0.15 | 1.21 | 1.14 | 1.16 | 0.05 | 0.03 | 0.10 | 1.327 | 0.441 | 69.21 | 5.4 |
| 16.0 | 1.43 | 1.61 | 1.64 | 0.03 | -0.08 | -0.16 | 1.28 | 1.15 | 1.27 | 0.08 | 0.07 | 0.09 | 1.332 | 0.463 | 75.07 | 5.9 |
| 16.5 | 1.46 | 1.48 | 1.38 | -0.03 | -0.05 | -0.11 | 1.30 | 1.35 | 1.71 | 0.06 | 0.10 | 0.09 | 1.320 | 0.550 | 91.94 | 7.2 |
| 17.0 | 1.45 | 1.39 | 1.03 | 0.01 | -0.05 | -0.18 | 1.32 | 1.48 | 1.48 | 0.06 | -0.02 | 0.00 | 1.267 | 0.563 | 96.95 | 7.3 |
| 17.5 | 1.32 | 1.33 | 1.11 | -0.03 | -0.05 | -0.16 | 1.49 | 1.44 | 1.37 | 0.12 | 0.10 | -0.04 | 1.256 | 0.571 | 101.28 | 7.3 |
| 18.0 | 1.30 | 1.24 | 1.04 | -0.06 | -0.07 | -0.04 | 1.49 | 1.43 | 1.33 | 0.05 | -0.03 | -0.09 | 1.234 | 0.574 | 104.73 | 7.3 |
| 18.5 | 1.05 | 1.12 | 1.03 | -0.06 | -0.05 | -0.05 | 1.68 | 1.67 | 1.27 | 0.06 | -0.08 | -0.08 | 1.211 | 0.635 | 119.16 | 8.5 |
| 19.0 | 0.84 | 1.02 | 1.06 | -0.09 | 0.02 | -0.04 | 1.45 | 1.53 | 1.26 | 0.05 | -0.02 | 0.02 | 1.159 | 0.608 | 117.09 | 7.9 |
| 19.5 | 0.88 | 0.90 | 1.01 | -0.11 | -0.06 | -0.03 | 1.52 | 1.48 | 1.29 | -0.03 | 0.02 | -0.02 | 1.147 | 0.622 | 122.99 | 8.2 |
| 20.0 | 0.67 | 0.59 | 0.88 | -0.10 | -0.07 | -0.07 | 1.40 | 1.34 | 1.33 | -0.09 | -0.03 | -0.09 | 1.060 | 0.640 | 129.72 | 9.1 |
| 20.5 | 0.63 | 0.67 | 0.89 | -0.06 | -0.02 | 0.00 | 1.24 | 1.18 | 1.40 | -0.06 | -0.10 | -0.05 | 1.047 | 0.607 | 126.14 | 8.2 |
| 21.0 | 0.58 | 0.57 | 0.64 | -0.03 | 0.00 | -0.04 | 1.15 | 1.14 | 1.35 | -0.07 | -0.10 | -0.02 | 0.988 | 0.614 | 130.76 | 8.7 |
| 21.5 | 0.59 | 0.62 | 0.64 | 0.01 | 0.02 | -0.04 | 1.05 | 1.11 | 1.21 | -0.07 | -0.03 | -0.05 | 0.974 | 0.576 | 125.57 | 7.9 |
| 22.0 | 0.48 | 0.53 | 0.51 | 0.09 | 0.03 | -0.06 | 1.05 | 1.09 | 1.16 | -0.07 | -0.03 | -0.02 | 0.927 | 0.593 | 132.30 | 8.9 |
| 22.5 | 0.47 | 0.50 | 0.45 | 0.03 | 0.04 | -0.09 | 0.93 | 1.08 | 1.12 | -0.01 | -0.02 | -0.07 | 0.898 | 0.580 | 132.17 | 8.9 |
| 23.0 | 0.49 | 0.42 | 0.41 | 0.05 | 0.00 | -0.01 | 0.93 | 1.00 | 1.04 | 0.00 | -0.03 | -0.11 | 0.873 | 0.568 | 132.38 | 8.9 |
| 23.5 | 0.47 | 0.38 | 0.37 | 0.02 | 0.02 | 0.02 | 0.85 | 0.88 | 0.94 | -0.02 | 0.00 | -0.13 | 0.833 | 0.534 | 127.20 | 8.6 |
| 24.0 | 0.47 | 0.39 | 0.39 | 0.04 | 0.00 | 0.06 | 0.76 | 0.73 | 0.85 | 0.01 | -0.03 | -0.07 | 0.808 | 0.485 | 117.99 | 7.8 |
| 24.5 | 0.47 | 0.47 | 0.40 | 0.01 | 0.02 | 0.04 | 0.76 | 0.72 | 0.79 | 0.00 | -0.01 | -0.05 | 0.814 | 0.466 | 115.77 | 7.2 |
| 25.0 | 0.50 | 0.50 | 0.44 | 0.01 | 0.02 | 0.07 | 0.71 | 0.67 | 0.69 | -0.01 | 0.00 | -0.04 | 0.813 | 0.424 | 107.52 | 6.3 |

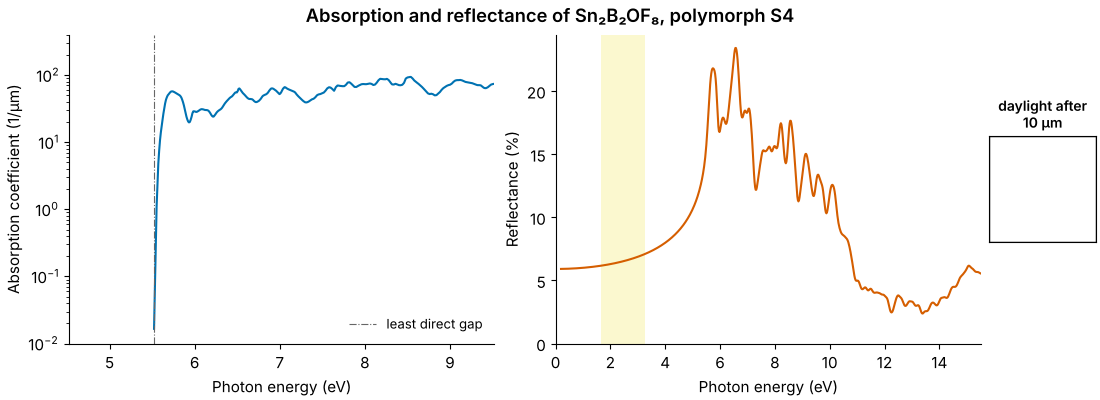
The absorption coefficient of the mean permittivity (left), and the reflectance face on as a mean over polarisations, smoothed by 0.05 eV (middle), moved up by 0.73 eV to HSE06's gap. Yellow marks the visible range. The square is the colour of daylight after 10 µm of the crystal, with no loss to reflection.

Daylight that has passed 10 µm of the crystal has the CIELAB coordinates L* 100, a* 0, b* 0, which is colourless. With no shift it has L* 100, a* 0, b* 0, which is colourless. Daylight and the eye are the CIE's standards, D65 and the observer of 1931.

These are the most prominent peaks of the mean ε₂ between bands below 16 eV, after smoothing by 0.1 eV. The shares are those of the transitions within 0.25 eV of each, by the shells on which they start and end.

| Energy (eV) | ε₂ | Largest shares |
| --- | --- | --- |
| 5.74 | 3.25 | Sn s → Sn p 27% and F p → Sn p 26% |
| 6.50 | 3.03 | F p → Sn p 27% and Sn s → Sn p 25% |
| 6.94 | 3.00 | F p → Sn p 29%, Sn s → Sn p 25% and O p → Sn p 9% |
| 7.74 | 3.08 | F p → Sn p 31%, Sn s → Sn p 23% and O p → Sn p 10% |
| 9.06 | 2.33 | F p → Sn p 46%, F p → F p 10% and Sn s → Sn p 10% |
| 12.52 | 0.87 | F p → Sn p 52% and F p → F p 13% |

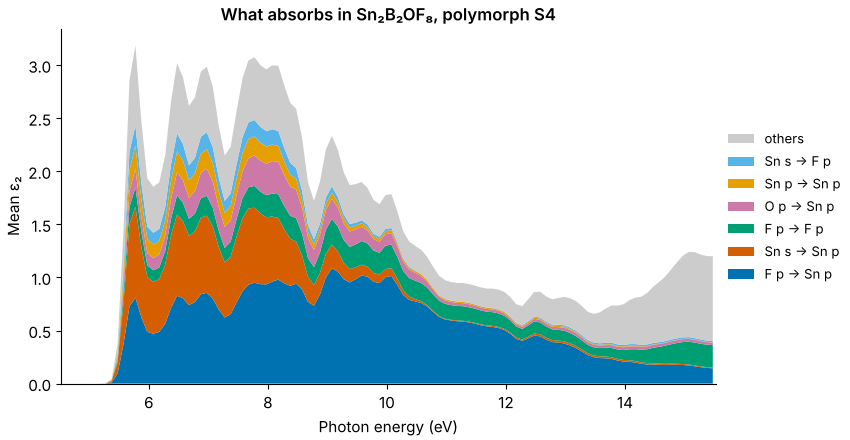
The mean ε₂, moved up by 0.73 eV to HSE06's gap, smoothed by 0.1 eV and split by the shells on which its transitions start and end. The shares are those at the coarser mesh's points, by the states' weights in the atoms' spheres.

#### Energy loss and films

A fast electron loses energy in proportion to −Im(1/ε), which peaks at a plasmon, where ε₁ passes through zero. A peak at which ε₁ stays far from zero comes from transitions between bands, and the main plasmon can lie above the range shown. Local fields, which are left out, move such peaks, and transitions above 30 eV count here only by their static part. The curve is highest near the end of its range, and isn't reliable there, since local fields can damp such a rise strongly and the calculated bands are running out.

A free-standing film of thickness d passes the share |(1 − r²) e^(iδ) / (1 − r² e^(2iδ))|² of the light, with r = (√ε − 1)/(√ε + 1) and δ = 2π √ε d/λ. The table gives it in %, for the mean permittivity.

| Wavelength (nm) | 50 nm | 200 nm | 1000 nm |
| --- | --- | --- | --- |
| 193 | 7.2 | 0.0 | 0.0 |
| 248 | 83.8 | 86.4 | 96.0 |
| 355 | 74.6 | 99.6 | 90.8 |
| 405 | 76.8 | 82.3 | 76.0 |
| 486 | 80.8 | 78.9 | 99.3 |
| 589 | 85.1 | 95.3 | 83.0 |
| 656 | 87.3 | 99.9 | 98.2 |
| 1064 | 94.3 | 80.9 | 97.3 |
| 1550 | 97.2 | 79.7 | 96.2 |
| 2500 | 98.9 | 87.3 | 84.2 |

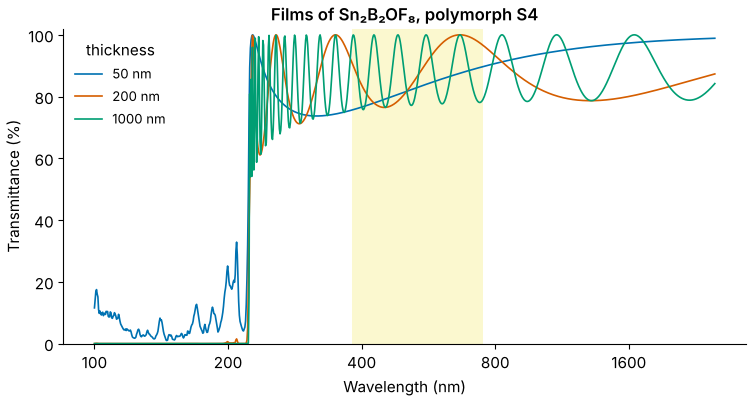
The transmittance of free-standing films of fine grains, with their interference fringes, moved up by 0.73 eV to HSE06's gap. Yellow marks the visible range.

#### Refractive index

Under the gap the principal indices are the roots of the tensor's eigenvalues, and the birefringence is the greatest less the least. The lattice's part, which lowers the index in the infrared, is left out.

| Wavelength (nm) | Least | Middle | Greatest | Mean | Birefringence |
| --- | --- | --- | --- | --- | --- |
| 248 | 1.842 | 1.887 | 2.173 | 1.967 | 0.331 |
| 355 | 1.706 | 1.716 | 1.804 | 1.742 | 0.097 |
| 405 | 1.685 | 1.692 | 1.765 | 1.714 | 0.080 |
| 486 | 1.666 | 1.670 | 1.732 | 1.689 | 0.066 |
| 589 | 1.653 | 1.655 | 1.711 | 1.673 | 0.058 |
| 656 | 1.647 | 1.650 | 1.703 | 1.667 | 0.055 |
| 1064 | 1.634 | 1.636 | 1.683 | 1.651 | 0.049 |
| 1550 | 1.630 | 1.632 | 1.677 | 1.646 | 0.047 |
| 2500 | 1.628 | 1.630 | 1.674 | 1.644 | 0.046 |
| 5000 | 1.627 | 1.629 | 1.673 | 1.643 | 0.046 |

The Abbe number is (n₅₈₉ − 1)/(n₄₈₆ − n₆₅₆) = 0.6729/0.02254 = 30. Infrared phonons and excitons, which are missing, would both lower it.

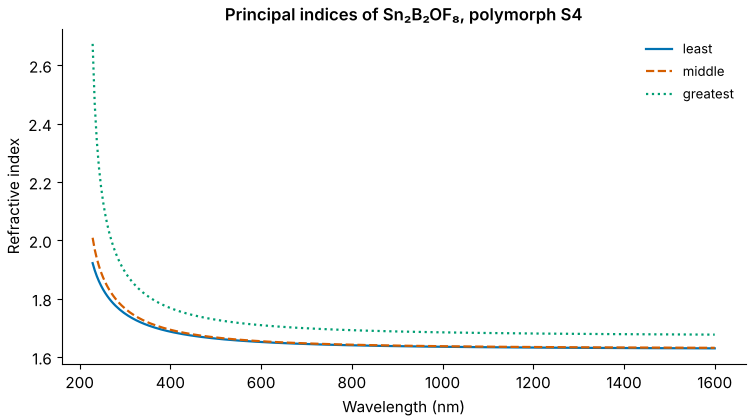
The three principal refractive indices where the crystal doesn't absorb by direct transitions, moved up by 0.73 eV to HSE06's gap. The lattice's part is left out.

Up to 4.14 eV the mean permittivity fits Sellmeier's form n² = 1.7370 + 0.9611 λ²/(λ² − 0.03286), with λ in µm, and misses by 4.6e-04 as a root mean square. From it come the group index, n − λ dn/dλ, and the dispersion of the group velocity, λ³/(2πc²) d²n/dλ². The lattice's part, which turns the dispersion negative in the infrared, is left out.

| Wavelength (nm) | Index | Group index | Dispersion (fs²/mm) |
| --- | --- | --- | --- |
| 355 | 1.743 | 2.006 | 705 |
| 405 | 1.714 | 1.890 | 491 |
| 486 | 1.689 | 1.796 | 329 |
| 589 | 1.673 | 1.739 | 234 |
| 656 | 1.667 | 1.718 | 198 |
| 1064 | 1.651 | 1.669 | 105 |
| 1550 | 1.647 | 1.655 | 69 |
| 2500 | 1.644 | 1.647 | 42 |

#### Excitons

The gap is indirect, so this is the exciton between the two band edges, and not the one that light makes directly. The band structure's run gave the edges' curvatures along x, y and z, as inverse masses in units of the free electron's: 0.231, 0.451, 1.092 for holes and 0.656, 0.436, 1.176 for electrons. Their means are 0.591 and 0.756, so the reduced mass is μ = 1/(0.591 + 0.756) = 0.742. With the electronic permittivity ε = 2.70, the hydrogen model binds an exciton by 13.606 eV × μ/ε² = 1388 meV, at a radius of 0.529 Å × ε/μ = 1.9 Å. That radius is under 8 Å, the least at which the model is trusted here, so the number only says that the exciton is tightly bound.

#### Error bars

Each value was found again from the coarser mesh's spectrum, and with the gap raised by its own error bar. Its error bar is the root of the sum of the two changes' squares. That covers the sampling of the Brillouin zone alone. The last column has each value with r²SCAN+rVV10's own gap, and so shows how much it hangs on the functional. Neither covers excitons, local fields or the lattice's motion.

|  | Finer mesh | Coarser mesh | Gap raised by its error bar | ± | With no shift |
| --- | --- | --- | --- | --- | --- |
| Mean electronic permittivity after the shift | 2.698 | 2.697 | 2.697 | 0.000 | 2.834 |
| Least principal permittivity | 2.645 | 2.645 | 2.645 | 0.000 | 2.771 |
| Greatest principal permittivity | 2.796 | 2.795 | 2.796 | 0.001 | 2.954 |
| Mean index at 589 nm | 1.6729 | 1.6727 | 1.6728 | 0.0002 | 1.7252 |
| Birefringence at 589 nm without local fields | 0.0581 | 0.0576 | 0.0581 | 0.0006 | 0.0756 |
| Abbe number | 29.9 | 29.9 | 29.9 | 0.1 | 22.7 |
| Energy at which absorption first reaches 1 per µm (eV) | 5.552 | 5.568 | 5.553 | 0.016 | 4.831 |
| Absorption 0.5 eV above the least direct gap (1/µm) | 28.24 | 34.95 | 28.29 | 6.71 | 24.56 |
| Absorption 1 eV above the least direct gap (1/µm) | 63.78 | 58.62 | 62.98 | 5.22 | 58.82 |
| Reflectance at 589 nm (%) | 6.34 | 6.34 | 6.34 | 0.00 | 7.08 |

The error bar of HSE06's gaps is the 0.0013 eV between its two meshes, and covers the mesh alone.

#### Limits

The least gap is 0.09 eV under the least direct one, and absorption between the two, which needs a phonon, is left out.

The shift rests on HSE06. Another hybrid can give another gap, which the error bars don't cover.

The exciton's radius is too small for the hydrogen model, so its binding is only a rough size.

Local fields differ between the axes, so they can change the birefringence by far more than its error bar here. A self-consistent response to a field includes them, and this spectrum doesn't.



Further known sources of error: the limited number of empty bands.

## The gap against temperature of Sn2B2OF8 in polymorph S4

Structure: S8 (P1), 26 atoms

Atoms move even at 0 K, and that moves the band edges. The shift is found here by freezing the motion. In a supercell every phonon is given its root mean square amplitude at a temperature, with a random sign, and DFT gives the levels of that one arrangement. Each pattern of signs is calculated forward and reversed, which cancels every term that is odd in the displacements, and several patterns show how much is left of the cross terms between modes. The same signs serve at every temperature. Freezing the atoms is sound between levels that lie far more than a phonon's energy apart, and is rough for closer ones.

The levels are from VASP with r²SCAN+rVV10 at a cutoff of 500 eV. The density is summed at the one wave vector (¼, ¼, ¼) of the supercell, which can split degenerate levels a little, and the wave vectors of the band edges are added with no weight. The weighted point alone sets the Fermi level, so the occupations that VASP prints at the others mean nothing, and the edges are found by counting bands. Only differences from the same supercell at rest are used. A single edge's shift is measured from the cell's mean electrostatic potential, and only the gap's is free of that reference.

### The supercells and their phonons

A displaced supercell samples only the phonons whose waves fit it, so it should be wide in every direction. Among the multiples of the cell of its size, the roundest was taken, and a smaller one to show how much the size matters.

| Supercell | Atoms | Rows, in the cell's vectors | Lengths (Å) | Volume (Å³) |
| --- | --- | --- | --- | --- |
| Main | 130 | 1 −2 0; 2 1 0; 0 −1 1 | 12.61, 12.95, 13.04 | 1636 |
| Small | 52 | 1 −1 0; −2 0 0; 0 0 −1 | 6.71, 9.07, 11.50 | 654 |

The phonons come from PET-MAD, a potential learned from r²SCAN, which is the one meant here unless another is named, by displacements of 0.02 Å at DFT's lattice. Its atoms were first relaxed, and moved by at most 0.047 Å. The modes are then laid on DFT's own positions. The main supercell has 387 modes besides the translations, all real. Their frequencies in THz are:

```
0.88 1.06 1.06 1.09 1.09 1.18 1.18 1.21 1.21 1.29 1.38 1.38 1.40 1.40 1.48 1.48
1.51 1.51 1.57 1.57 1.66 1.66 1.66 1.74 1.77 1.77 1.85 1.85 1.87 1.99 1.99 2.01
2.01 2.04 2.04 2.08 2.09 2.09 2.11 2.11 2.12 2.22 2.22 2.29 2.35 2.35 2.35 2.39
2.39 2.44 2.44 2.45 2.49 2.49 2.51 2.55 2.55 2.66 2.66 2.69 2.69 2.81 2.81 2.87
2.87 2.89 2.90 2.90 2.96 2.96 2.98 3.04 3.04 3.11 3.11 3.12 3.13 3.13 3.15 3.15
3.19 3.21 3.21 3.30 3.30 3.31 3.33 3.33 3.40 3.40 3.40 3.47 3.47 3.61 3.61 3.65
3.67 3.67 3.70 3.74 3.74 3.80 3.80 3.86 3.86 3.89 3.89 3.97 4.02 4.07 4.07 4.23
4.24 4.24 4.31 4.31 4.32 4.37 4.37 4.45 4.45 4.53 4.53 4.62 4.62 4.88 4.97 4.97
4.98 5.05 5.05 5.21 5.24 5.24 5.24 5.24 5.34 5.34 5.44 5.55 5.58 5.58 5.60 5.60
5.71 5.71 5.77 5.77 5.89 5.96 6.01 6.01 6.08 6.08 6.22 6.22 6.37 6.37 6.43 6.82
6.82 6.83 6.83 6.95 6.95 7.06 7.09 7.09 7.22 7.34 7.34 7.79 7.79 7.90 7.90 8.13
8.13 8.45 8.45 8.58 8.58 8.65 8.65 8.65 8.65 8.65 8.77 8.77 8.78 8.83 8.83 8.88
8.88 8.92 8.92 8.94 8.98 8.98 9.03 9.03 9.06 9.12 9.12 9.14 9.14 9.21 9.26 9.37
9.39 9.39 9.41 9.41 9.50 9.50 9.55 9.55 9.61 10.11 10.11 10.17 10.17 10.24 10.34 10.34
10.38 10.69 10.69 10.73 11.02 11.02 11.20 11.20 11.29 11.31 11.31 11.36 11.39 11.39 11.44 11.44
11.50 11.50 12.00 12.00 12.09 12.09 12.20 13.18 13.18 13.20 13.20 13.27 13.27 13.30 13.30 13.30
13.45 14.06 14.06 14.13 14.13 14.16 14.16 14.27 14.27 14.27 14.36 14.44 14.44 14.47 14.47 14.51
14.54 14.54 14.58 14.68 14.68 16.11 16.15 16.15 16.15 16.17 16.17 16.23 16.23 16.25 16.25 17.14
17.17 17.17 17.19 17.19 17.21 17.21 17.28 17.29 17.29 18.41 18.41 18.48 18.48 18.48 18.48 18.55
18.55 18.66 18.74 21.70 21.70 21.72 21.81 21.81 21.82 21.83 21.83 21.89 21.89 23.74 23.74 23.79
23.84 23.84 23.88 23.88 24.00 24.00 24.32 27.55 27.78 27.91 27.91 28.20 28.20 28.38 28.38 28.86
28.86 28.94 29.12 29.28 29.28 29.32 29.32 29.69 29.69 29.90 29.90 30.31 30.31 30.40 30.41 30.41
30.44 30.44 30.58 30.60 30.60 30.66 30.66 30.70 30.72 30.72 30.97 30.97 31.07 31.08 31.08 31.12
31.22 31.22 31.64 31.64 31.69 31.69 31.72 31.72 31.78 32.44 32.57 32.57 32.76 32.76 33.47 33.47
33.68 34.09 34.09
```

A mode of angular frequency ω has the mean square amplitude σ² = (ħ/2ω) coth(ħω/2kT), in coordinates weighted by the square root of the mass. Summed over the modes, that gives each element's root mean square displacement along one axis, in pm:

| T (K) | B | O | F | Sn |
| --- | --- | --- | --- | --- |
| 0 | 5.7 | 6.1 | 6.9 | 4.2 |
| 75 | 6.7 | 7.4 | 8.1 | 6.0 |
| 150 | 8.2 | 9.3 | 10.2 | 8.1 |
| 300 | 10.8 | 12.5 | 13.7 | 11.3 |
| 600 | 14.9 | 17.4 | 19.2 | 16.0 |

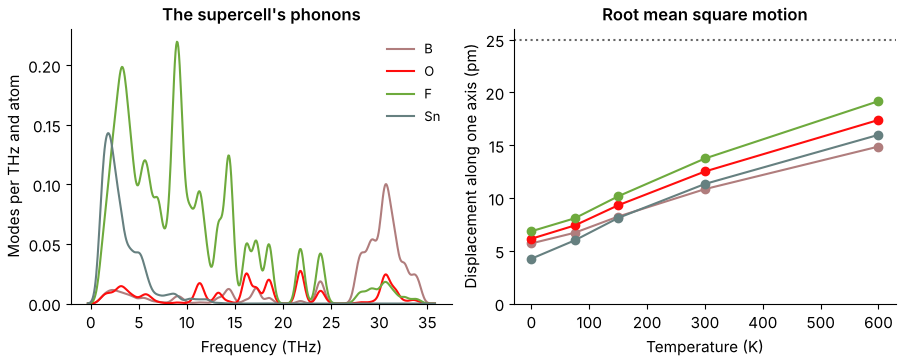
The phonons from which the supercell of 130 atoms is displaced, divided among the elements by their shares of each mode's kinetic energy (left), and each element's harmonic motion (right). Temperatures at which any element passes the dotted line aren't used.

Harmonic motion is taken as a guide only up to 25 pm, and the supercells are displaced as at 0, 300 and 600 K.

### The main supercell, of 130 atoms

At rest its 960 electrons fill 480 bands. VASP's settings, its cycles and its levels round the gap were:

```
ENCUT = 500
EDIFF = 3.9e-05
NBANDS = 597
ISMEAR = 0
SIGMA = 0.02
METAGGA = R2SCAN
LUSE_VDW = True
BPARAM = 11.95
CPARAM = 0.0093
ISYM = -1
```

```
       N       E                     dE             d eps       ncg     rms          rms(c)
DAV:   1    -0.127146842446E+04   -0.12715E+04   -0.26941E+01  5790   0.259E+01    0.409E+00
DAV:   2    -0.127169792532E+04   -0.22950E+00   -0.30190E+00  6510   0.839E+00    0.195E+00
DAV:   3    -0.127179025767E+04   -0.92332E-01   -0.39765E-01  6885   0.293E+00    0.982E-01
DAV:   4    -0.127183441145E+04   -0.44154E-01   -0.12479E-01  7035   0.141E+00    0.308E-01
DAV:   5    -0.127183964130E+04   -0.52299E-02   -0.18022E-02  6705   0.657E-01    0.138E-01
DAV:   6    -0.127183995131E+04   -0.31001E-03   -0.26554E-03  6735   0.201E-01    0.710E-02
DAV:   7    -0.127183991892E+04    0.32394E-04   -0.42407E-04  3915   0.134E-01    0.282E-02
DAV:   8    -0.127183985588E+04    0.63038E-04   -0.35227E-04  4200   0.799E-02    0.117E-02
DAV:   9    -0.127183985793E+04   -0.20553E-05   -0.35222E-05  2760   0.701E-02    0.596E-03
DAV:  10    -0.127183985934E+04   -0.14024E-05   -0.19626E-05  2475   0.548E-02    0.322E-03
DAV:  11    -0.127183985976E+04   -0.42366E-06   -0.20526E-05  2430   0.473E-02    0.284E-03
DAV:  12    -0.127183986141E+04   -0.16524E-05   -0.17183E-05  2340   0.392E-02
   1 F= -.12718399E+04 E0= -.12718399E+04  d E =-.107449E-12
```

```
 k-point     2 :       0.0000   -0.5000    0.0000
  band No.  band energies     occupation
    475       0.8084      2.00000
    476       0.9057      2.00000
    477       0.9058      2.00000
    478       1.0134      2.00000
    479       1.0134      2.00000
    480       1.0700      2.00000
    481       5.8667      0.00000
    482       5.9175      0.00000
    483       5.9175      0.00000
    484       5.9424      0.00000
    485       5.9424      0.00000
    486       6.2216      0.00000
 k-point     3 :       0.3333   -0.3334   -0.5000
  band No.  band energies     occupation
    475       0.8334      2.00000
    476       0.9061      2.00000
    477       0.9156      2.00000
    478       0.9552      2.00000
    479       1.0144      2.00000
    480       1.0198      2.00000
    481       5.7733      0.00000
    482       5.9160      0.00000
    483       5.9240      0.00000
    484       5.9941      0.00000
    485       5.9988      0.00000
    486       6.1643      0.00000
```
The first 7 valence levels, from the gap outwards: 1.0700 1.0134 1.0134 0.9058 0.9057 0.8084 0.8083

In the supercell's zone the valence edge lies at (0, −0.5, 0), and the conduction edge at (0.333, −0.333, −0.5). The gap at rest is 5.7733 − 1.0700 = 4.7033 eV, the energy is −1271.8399 eV, and the root mean square force 0.012 eV/Å.

Vibrations mix levels that are closer than a phonon's energy, which here reaches 141 meV. So each edge is followed as the mean of a group of levels, cut off at the widest spacing that starts within 100 meV of the edge and ends beyond 35 meV. That is the mean of 3 levels within 0.057 eV for the valence edge, at 1.0323 eV, and one level for the conduction edge, at 5.7733 eV. Their separation at rest is 4.7410 eV, and its change is taken as the gap's shift.

#### Main supercell at 0 K

Pattern 1, forward: 12 cycles, energy −1267.0604 eV, root mean square force 0.874 eV/Å.

```
 k-point     2 :       0.0000   -0.5000    0.0000
  band No.  band energies     occupation
    475       0.7727      2.00000
    476       0.9669      2.00000
    477       1.1008      2.00000
    478       1.1361      2.00000
    479       1.1817      2.00000
    480       1.2249      2.00000
    481       5.5715      0.00000
    482       5.6995      0.00000
    483       5.7281      0.00000
    484       5.8642      0.00000
    485       5.9782      0.00000
    486       6.0370      0.00000
 k-point     3 :       0.3333   -0.3334   -0.5000
  band No.  band energies     occupation
    475       0.7358      2.00000
    476       0.9520      2.00000
    477       1.0790      2.00000
    478       1.1050      2.00000
    479       1.1586      2.00000
    480       1.2137      2.00000
    481       5.5522      0.00000
    482       5.6956      0.00000
    483       5.7214      0.00000
    484       5.8713      0.00000
    485       5.9360      0.00000
    486       6.0232      0.00000
```
The first 7 valence levels, from the gap outwards: 1.2249 1.1817 1.1361 1.1008 0.9669 0.7727 0.6888

Pattern 1, reversed: 12 cycles, energy −1267.0805 eV, root mean square force 0.866 eV/Å.

```
 k-point     2 :       0.0000   -0.5000    0.0000
  band No.  band energies     occupation
    475       0.7947      2.00000
    476       0.9816      2.00000
    477       1.1247      2.00000
    478       1.1570      2.00000
    479       1.1981      2.00000
    480       1.2951      2.00000
    481       5.7274      0.00000
    482       5.7571      0.00000
    483       5.8210      0.00000
    484       5.8702      0.00000
    485       5.9026      0.00000
    486       6.0605      0.00000
 k-point     3 :       0.3333   -0.3334   -0.5000
  band No.  band energies     occupation
    475       0.7793      2.00000
    476       0.9670      2.00000
    477       1.0972      2.00000
    478       1.1266      2.00000
    479       1.1861      2.00000
    480       1.2797      2.00000
    481       5.6856      0.00000
    482       5.7826      0.00000
    483       5.8134      0.00000
    484       5.8628      0.00000
    485       5.9036      0.00000
    486       6.0468      0.00000
```
The first 7 valence levels, from the gap outwards: 1.2951 1.1981 1.1570 1.1247 0.9816 0.7947 0.6763

Pattern 2, forward: 12 cycles, energy −1266.9816 eV, root mean square force 0.918 eV/Å.

```
 k-point     2 :       0.0000   -0.5000    0.0000
  band No.  band energies     occupation
    475       0.9140      2.00000
    476       0.9642      2.00000
    477       1.0947      2.00000
    478       1.1194      2.00000
    479       1.1967      2.00000
    480       1.3262      2.00000
    481       5.7764      0.00000
    482       5.8272      0.00000
    483       5.8359      0.00000
    484       5.8951      0.00000
    485       6.0087      0.00000
    486       6.1160      0.00000
 k-point     3 :       0.3333   -0.3334   -0.5000
  band No.  band energies     occupation
    475       0.8894      2.00000
    476       0.9531      2.00000
    477       1.0648      2.00000
    478       1.1157      2.00000
    479       1.1694      2.00000
    480       1.3026      2.00000
    481       5.7145      0.00000
    482       5.8048      0.00000
    483       5.8771      0.00000
    484       5.9154      0.00000
    485       6.0288      0.00000
    486       6.0671      0.00000
```
The first 7 valence levels, from the gap outwards: 1.3262 1.1967 1.1194 1.0947 0.9642 0.9140 0.8001

Pattern 2, reversed: 12 cycles, energy −1267.1958 eV, root mean square force 0.851 eV/Å.

```
 k-point     2 :       0.0000   -0.5000    0.0000
  band No.  band energies     occupation
    475       0.7813      2.00000
    476       0.9203      2.00000
    477       0.9639      2.00000
    478       1.0557      2.00000
    479       1.1018      2.00000
    480       1.2746      2.00000
    481       5.6404      0.00000
    482       5.7346      0.00000
    483       5.8481      0.00000
    484       5.8822      0.00000
    485       5.9140      0.00000
    486       6.0202      0.00000
 k-point     3 :       0.3333   -0.3334   -0.5000
  band No.  band energies     occupation
    475       0.7668      2.00000
    476       0.9069      2.00000
    477       0.9406      2.00000
    478       1.0499      2.00000
    479       1.0691      2.00000
    480       1.2537      2.00000
    481       5.6289      0.00000
    482       5.7361      0.00000
    483       5.8073      0.00000
    484       5.8964      0.00000
    485       5.9150      0.00000
    486       5.9862      0.00000
```
The first 7 valence levels, from the gap outwards: 1.2746 1.1018 1.0557 0.9639 0.9203 0.7813 0.6912

Pattern 3, forward: 12 cycles, energy −1267.1324 eV, root mean square force 0.853 eV/Å.

```
 k-point     2 :       0.0000   -0.5000    0.0000
  band No.  band energies     occupation
    475       0.8947      2.00000
    476       0.9638      2.00000
    477       1.0567      2.00000
    478       1.1102      2.00000
    479       1.2246      2.00000
    480       1.4101      2.00000
    481       5.6681      0.00000
    482       5.7254      0.00000
    483       5.8658      0.00000
    484       5.9850      0.00000
    485       6.0889      0.00000
    486       6.1621      0.00000
 k-point     3 :       0.3333   -0.3334   -0.5000
  band No.  band energies     occupation
    475       0.8585      2.00000
    476       0.9272      2.00000
    477       1.0511      2.00000
    478       1.0755      2.00000
    479       1.2195      2.00000
    480       1.3882      2.00000
    481       5.6309      0.00000
    482       5.7521      0.00000
    483       5.8470      0.00000
    484       5.9696      0.00000
    485       6.0687      0.00000
    486       6.1115      0.00000
```
The first 7 valence levels, from the gap outwards: 1.4101 1.2246 1.1102 1.0567 0.9638 0.8947 0.7830

Pattern 3, reversed: 12 cycles, energy −1267.0129 eV, root mean square force 0.914 eV/Å.

```
 k-point     2 :       0.0000   -0.5000    0.0000
  band No.  band energies     occupation
    475       0.7744      2.00000
    476       0.8465      2.00000
    477       0.9203      2.00000
    478       0.9431      2.00000
    479       1.1664      2.00000
    480       1.2409      2.00000
    481       5.6020      0.00000
    482       5.7659      0.00000
    483       5.7884      0.00000
    484       5.8763      0.00000
    485       5.9727      0.00000
    486       6.0006      0.00000
 k-point     3 :       0.3333   -0.3334   -0.5000
  band No.  band energies     occupation
    475       0.7542      2.00000
    476       0.8415      2.00000
    477       0.9070      2.00000
    478       0.9315      2.00000
    479       1.1354      2.00000
    480       1.2193      2.00000
    481       5.5831      0.00000
    482       5.7284      0.00000
    483       5.8014      0.00000
    484       5.8766      0.00000
    485       5.9401      0.00000
    486       5.9643      0.00000
```
The first 7 valence levels, from the gap outwards: 1.2409 1.1664 0.9431 0.9203 0.8465 0.7744 0.7092

| Pattern | Separation, forward (eV) | Reversed (eV) | Their mean (eV) | Less that at rest (meV) | Valence edge's shift (meV) | Conduction edge's shift (meV) |
| --- | --- | --- | --- | --- | --- | --- |
| 1 | 4.3713 | 4.4689 | 4.4201 | −320.9 | +166.5 | −154.4 |
| 2 | 4.5004 | 4.4849 | 4.4926 | −248.4 | +146.8 | −101.6 |
| 3 | 4.3826 | 4.4663 | 4.4245 | −316.6 | +150.3 | −166.3 |

The mean shift of the gap is −295.3 meV, with a standard error of 23.5 meV over the 3 patterns.

#### Main supercell at 300 K

Pattern 1, forward: 12 cycles, energy −1264.4422 eV, root mean square force 0.921 eV/Å.

```
 k-point     2 :       0.0000   -0.5000    0.0000
  band No.  band energies     occupation
    475       0.8960      2.00000
    476       0.9886      2.00000
    477       1.1385      2.00000
    478       1.2006      2.00000
    479       1.2841      2.00000
    480       1.3545      2.00000
    481       5.4629      0.00000
    482       5.5749      0.00000
    483       5.6217      0.00000
    484       5.7602      0.00000
    485       5.8336      0.00000
    486       6.0291      0.00000
 k-point     3 :       0.3333   -0.3334   -0.5000
  band No.  band energies     occupation
    475       0.8674      2.00000
    476       0.9803      2.00000
    477       1.1140      2.00000
    478       1.1815      2.00000
    479       1.2711      2.00000
    480       1.3333      2.00000
    481       5.4498      0.00000
    482       5.5823      0.00000
    483       5.6078      0.00000
    484       5.7531      0.00000
    485       5.8246      0.00000
    486       6.0028      0.00000
```
The first 7 valence levels, from the gap outwards: 1.3545 1.2841 1.2006 1.1385 0.9886 0.8960 0.7968

Pattern 1, reversed: 12 cycles, energy −1264.5476 eV, root mean square force 0.887 eV/Å.

```
 k-point     2 :       0.0000   -0.5000    0.0000
  band No.  band energies     occupation
    475       0.8884      2.00000
    476       1.0465      2.00000
    477       1.2491      2.00000
    478       1.3005      2.00000
    479       1.3322      2.00000
    480       1.5206      2.00000
    481       5.5814      0.00000
    482       5.6153      0.00000
    483       5.7763      0.00000
    484       5.8825      0.00000
    485       5.8906      0.00000
    486       6.0814      0.00000
 k-point     3 :       0.3333   -0.3334   -0.5000
  band No.  band energies     occupation
    475       0.8735      2.00000
    476       1.0443      2.00000
    477       1.2131      2.00000
    478       1.2796      2.00000
    479       1.3268      2.00000
    480       1.5083      2.00000
    481       5.5608      0.00000
    482       5.6386      0.00000
    483       5.7530      0.00000
    484       5.8639      0.00000
    485       5.9016      0.00000
    486       6.0515      0.00000
```
The first 7 valence levels, from the gap outwards: 1.5206 1.3322 1.3005 1.2491 1.0465 0.8884 0.8381

Pattern 2, forward: 12 cycles, energy −1264.4011 eV, root mean square force 0.965 eV/Å.

```
 k-point     2 :       0.0000   -0.5000    0.0000
  band No.  band energies     occupation
    475       0.9616      2.00000
    476       0.9828      2.00000
    477       1.1357      2.00000
    478       1.2218      2.00000
    479       1.3868      2.00000
    480       1.4504      2.00000
    481       5.6413      0.00000
    482       5.7431      0.00000
    483       5.8181      0.00000
    484       5.8353      0.00000
    485       5.9302      0.00000
    486       6.0880      0.00000
 k-point     3 :       0.3333   -0.3334   -0.5000
  band No.  band energies     occupation
    475       0.9318      2.00000
    476       0.9841      2.00000
    477       1.1067      2.00000
    478       1.2178      2.00000
    479       1.3542      2.00000
    480       1.4404      2.00000
    481       5.6129      0.00000
    482       5.7312      0.00000
    483       5.8108      0.00000
    484       5.8649      0.00000
    485       5.9379      0.00000
    486       6.0249      0.00000
```
The first 7 valence levels, from the gap outwards: 1.4504 1.3868 1.2218 1.1357 0.9828 0.9616 0.8568

Pattern 2, reversed: 12 cycles, energy −1264.6755 eV, root mean square force 0.878 eV/Å.

```
 k-point     2 :       0.0000   -0.5000    0.0000
  band No.  band energies     occupation
    475       0.8543      2.00000
    476       0.9905      2.00000
    477       1.0492      2.00000
    478       1.1460      2.00000
    479       1.2979      2.00000
    480       1.4131      2.00000
    481       5.5825      0.00000
    482       5.5967      0.00000
    483       5.8051      0.00000
    484       5.8494      0.00000
    485       5.9200      0.00000
    486       6.0123      0.00000
 k-point     3 :       0.3333   -0.3334   -0.5000
  band No.  band energies     occupation
    475       0.8599      2.00000
    476       0.9845      2.00000
    477       1.0271      2.00000
    478       1.1172      2.00000
    479       1.2942      2.00000
    480       1.3923      2.00000
    481       5.5551      0.00000
    482       5.6216      0.00000
    483       5.7667      0.00000
    484       5.8412      0.00000
    485       5.9057      0.00000
    486       5.9751      0.00000
```
The first 7 valence levels, from the gap outwards: 1.4131 1.2979 1.1460 1.0492 0.9905 0.8543 0.8165

Pattern 3, forward: 12 cycles, energy −1264.6300 eV, root mean square force 0.883 eV/Å.

```
 k-point     2 :       0.0000   -0.5000    0.0000
  band No.  band energies     occupation
    475       0.9969      2.00000
    476       1.0242      2.00000
    477       1.1181      2.00000
    478       1.2084      2.00000
    479       1.3707      2.00000
    480       1.5911      2.00000
    481       5.6314      0.00000
    482       5.6445      0.00000
    483       5.8189      0.00000
    484       5.9620      0.00000
    485       6.1127      0.00000
    486       6.1761      0.00000
 k-point     3 :       0.3333   -0.3334   -0.5000
  band No.  band energies     occupation
    475       0.9542      2.00000
    476       1.0056      2.00000
    477       1.0908      2.00000
    478       1.1981      2.00000
    479       1.3660      2.00000
    480       1.5708      2.00000
    481       5.5909      0.00000
    482       5.6735      0.00000
    483       5.8136      0.00000
    484       5.9184      0.00000
    485       6.0690      0.00000
    486       6.1262      0.00000
```
The first 7 valence levels, from the gap outwards: 1.5911 1.3707 1.2084 1.1181 1.0242 0.9969 0.8390

Pattern 3, reversed: 12 cycles, energy −1264.3707 eV, root mean square force 0.954 eV/Å.

```
 k-point     2 :       0.0000   -0.5000    0.0000
  band No.  band energies     occupation
    475       0.8124      2.00000
    476       0.8602      2.00000
    477       0.9350      2.00000
    478       1.0279      2.00000
    479       1.1941      2.00000
    480       1.4001      2.00000
    481       5.5390      0.00000
    482       5.6773      0.00000
    483       5.7301      0.00000
    484       5.7901      0.00000
    485       5.9444      0.00000
    486       5.9606      0.00000
 k-point     3 :       0.3333   -0.3334   -0.5000
  band No.  band energies     occupation
    475       0.7960      2.00000
    476       0.8538      2.00000
    477       0.9421      2.00000
    478       1.0054      2.00000
    479       1.1690      2.00000
    480       1.3825      2.00000
    481       5.5171      0.00000
    482       5.6585      0.00000
    483       5.7020      0.00000
    484       5.8056      0.00000
    485       5.8817      0.00000
    486       5.9391      0.00000
```
The first 7 valence levels, from the gap outwards: 1.4001 1.1941 1.0279 0.9350 0.8602 0.8124 0.7360

| Pattern | Separation, forward (eV) | Reversed (eV) | Their mean (eV) | Less that at rest (meV) | Valence edge's shift (meV) | Conduction edge's shift (meV) |
| --- | --- | --- | --- | --- | --- | --- |
| 1 | 4.1701 | 4.1764 | 4.1732 | −567.8 | +299.8 | −268.0 |
| 2 | 4.2599 | 4.2694 | 4.2647 | −476.4 | +287.1 | −189.3 |
| 3 | 4.2008 | 4.3097 | 4.2553 | −485.7 | +266.4 | −219.3 |

The mean shift of the gap is −510.0 meV, with a standard error of 29.0 meV over the 3 patterns.

#### Main supercell at 600 K

Pattern 1, forward: 12 cycles, energy −1259.3637 eV, root mean square force 1.088 eV/Å.

```
 k-point     2 :       0.0000   -0.5000    0.0000
  band No.  band energies     occupation
    475       1.0396      2.00000
    476       1.0631      2.00000
    477       1.2171      2.00000
    478       1.3316      2.00000
    479       1.3820      2.00000
    480       1.5706      2.00000
    481       5.2837      0.00000
    482       5.4121      0.00000
    483       5.4909      0.00000
    484       5.6272      0.00000
    485       5.6848      0.00000
    486       5.9825      0.00000
 k-point     3 :       0.3333   -0.3334   -0.5000
  band No.  band energies     occupation
    475       1.0342      2.00000
    476       1.0516      2.00000
    477       1.1960      2.00000
    478       1.3172      2.00000
    479       1.3724      2.00000
    480       1.5505      2.00000
    481       5.2760      0.00000
    482       5.4166      0.00000
    483       5.4782      0.00000
    484       5.6238      0.00000
    485       5.6835      0.00000
    486       5.9508      0.00000
```
The first 7 valence levels, from the gap outwards: 1.5706 1.3820 1.3316 1.2171 1.0631 1.0396 0.9217

Pattern 1, reversed: 12 cycles, energy −1259.4961 eV, root mean square force 1.045 eV/Å.

```
 k-point     2 :       0.0000   -0.5000    0.0000
  band No.  band energies     occupation
    475       1.0244      2.00000
    476       1.1692      2.00000
    477       1.3935      2.00000
    478       1.4965      2.00000
    479       1.5735      2.00000
    480       1.7561      2.00000
    481       5.4435      0.00000
    482       5.4730      0.00000
    483       5.6776      0.00000
    484       5.8234      0.00000
    485       5.8426      0.00000
    486       6.0242      0.00000
 k-point     3 :       0.3333   -0.3334   -0.5000
  band No.  band energies     occupation
    475       1.0004      2.00000
    476       1.1855      2.00000
    477       1.3503      2.00000
    478       1.4795      2.00000
    479       1.5714      2.00000
    480       1.7462      2.00000
    481       5.4288      0.00000
    482       5.4910      0.00000
    483       5.6589      0.00000
    484       5.8098      0.00000
    485       5.8414      0.00000
    486       6.0046      0.00000
```
The first 7 valence levels, from the gap outwards: 1.7561 1.5735 1.4965 1.3935 1.1692 1.0244 0.9727

Pattern 2, forward: 12 cycles, energy −1259.4412 eV, root mean square force 1.137 eV/Å.

```
 k-point     2 :       0.0000   -0.5000    0.0000
  band No.  band energies     occupation
    475       1.0221      2.00000
    476       1.1095      2.00000
    477       1.2194      2.00000
    478       1.3480      2.00000
    479       1.6174      2.00000
    480       1.6773      2.00000
    481       5.4832      0.00000
    482       5.6775      0.00000
    483       5.7559      0.00000
    484       5.8068      0.00000
    485       5.8127      0.00000
    486       5.9863      0.00000
 k-point     3 :       0.3333   -0.3334   -0.5000
  band No.  band energies     occupation
    475       1.0507      2.00000
    476       1.1053      2.00000
    477       1.1947      2.00000
    478       1.3422      2.00000
    479       1.5853      2.00000
    480       1.6749      2.00000
    481       5.4730      0.00000
    482       5.6646      0.00000
    483       5.7402      0.00000
    484       5.8133      0.00000
    485       5.8341      0.00000
    486       5.9249      0.00000
```
The first 7 valence levels, from the gap outwards: 1.6773 1.6174 1.3480 1.2194 1.1095 1.0221 0.9298

Pattern 2, reversed: 12 cycles, energy −1259.7730 eV, root mean square force 1.032 eV/Å.

```
 k-point     2 :       0.0000   -0.5000    0.0000
  band No.  band energies     occupation
    475       0.9888      2.00000
    476       1.0820      2.00000
    477       1.1431      2.00000
    478       1.2196      2.00000
    479       1.5425      2.00000
    480       1.6681      2.00000
    481       5.4383      0.00000
    482       5.4865      0.00000
    483       5.6607      0.00000
    484       5.7748      0.00000
    485       5.8403      0.00000
    486       5.9294      0.00000
 k-point     3 :       0.3333   -0.3334   -0.5000
  band No.  band energies     occupation
    475       1.0119      2.00000
    476       1.0864      2.00000
    477       1.1172      2.00000
    478       1.1932      2.00000
    479       1.5389      2.00000
    480       1.6533      2.00000
    481       5.4215      0.00000
    482       5.5026      0.00000
    483       5.6393      0.00000
    484       5.7491      0.00000
    485       5.8067      0.00000
    486       5.9283      0.00000
```
The first 7 valence levels, from the gap outwards: 1.6681 1.5425 1.2196 1.1431 1.0820 0.9888 0.9207

Pattern 3, forward: 12 cycles, energy −1259.7948 eV, root mean square force 1.029 eV/Å.

```
 k-point     2 :       0.0000   -0.5000    0.0000
  band No.  band energies     occupation
    475       1.0591      2.00000
    476       1.1158      2.00000
    477       1.2423      2.00000
    478       1.3643      2.00000
    479       1.5676      2.00000
    480       1.8158      2.00000
    481       5.4918      0.00000
    482       5.5520      0.00000
    483       5.7721      0.00000
    484       5.8891      0.00000
    485       6.0710      0.00000
    486       6.1589      0.00000
 k-point     3 :       0.3333   -0.3334   -0.5000
  band No.  band energies     occupation
    475       1.0272      2.00000
    476       1.0987      2.00000
    477       1.2200      2.00000
    478       1.3614      2.00000
    479       1.5637      2.00000
    480       1.7985      2.00000
    481       5.4838      0.00000
    482       5.5499      0.00000
    483       5.7751      0.00000
    484       5.8405      0.00000
    485       6.0394      0.00000
    486       6.1265      0.00000
```
The first 7 valence levels, from the gap outwards: 1.8158 1.5676 1.3643 1.2423 1.1158 1.0591 0.8832

Pattern 3, reversed: 12 cycles, energy −1259.2265 eV, root mean square force 1.121 eV/Å.

```
 k-point     2 :       0.0000   -0.5000    0.0000
  band No.  band energies     occupation
    475       0.8701      2.00000
    476       0.9483      2.00000
    477       0.9874      2.00000
    478       1.1359      2.00000
    479       1.2749      2.00000
    480       1.6254      2.00000
    481       5.4379      0.00000
    482       5.5894      0.00000
    483       5.6189      0.00000
    484       5.6923      0.00000
    485       5.8383      0.00000
    486       5.8751      0.00000
 k-point     3 :       0.3333   -0.3334   -0.5000
  band No.  band energies     occupation
    475       0.8747      2.00000
    476       0.9400      2.00000
    477       1.0157      2.00000
    478       1.1045      2.00000
    479       1.2565      2.00000
    480       1.6111      2.00000
    481       5.4125      0.00000
    482       5.5667      0.00000
    483       5.5858      0.00000
    484       5.7228      0.00000
    485       5.7804      0.00000
    486       5.8623      0.00000
```
The first 7 valence levels, from the gap outwards: 1.6254 1.2749 1.1359 0.9874 0.9483 0.8701 0.8113

| Pattern | Separation, forward (eV) | Reversed (eV) | Their mean (eV) | Less that at rest (meV) | Valence edge's shift (meV) | Conduction edge's shift (meV) |
| --- | --- | --- | --- | --- | --- | --- |
| 1 | 3.8479 | 3.8201 | 3.8340 | −907.0 | +486.1 | −420.9 |
| 2 | 3.9254 | 3.9448 | 3.9351 | −805.9 | +479.9 | −326.0 |
| 3 | 3.9012 | 4.0671 | 3.9842 | −756.9 | +431.7 | −325.1 |

The mean shift of the gap is −823.3 meV, with a standard error of 44.2 meV over the 3 patterns.

### The small supercell, of 52 atoms

At rest its 384 electrons fill 192 bands. VASP's settings, its cycles and its levels round the gap were:

```
ENCUT = 500
EDIFF = 1.56e-05
NBANDS = 239
ISMEAR = 0
SIGMA = 0.02
METAGGA = R2SCAN
LUSE_VDW = True
BPARAM = 11.95
CPARAM = 0.0093
ISYM = -1
```

```
       N       E                     dE             d eps       ncg     rms          rms(c)
DAV:   1    -0.508701158609E+03   -0.50870E+03   -0.10645E+01  2700   0.255E+01    0.235E+00
DAV:   2    -0.508743959443E+03   -0.42801E-01   -0.11419E+00  2730   0.681E+00    0.143E+00
DAV:   3    -0.508790131182E+03   -0.46172E-01   -0.34083E-01  2805   0.350E+00    0.759E-01
DAV:   4    -0.508789302835E+03    0.82835E-03   -0.27887E-02  2865   0.155E+00    0.493E-01
DAV:   5    -0.508793805309E+03   -0.45025E-02   -0.29772E-02  2760   0.892E-01    0.186E-01
DAV:   6    -0.508793367967E+03    0.43734E-03   -0.39376E-03  2835   0.447E-01    0.605E-02
DAV:   7    -0.508793536278E+03   -0.16831E-03   -0.12596E-03  2460   0.183E-01    0.277E-02
DAV:   8    -0.508793535110E+03    0.11681E-05   -0.11093E-04  1260   0.990E-02    0.138E-02
DAV:   9    -0.508793500108E+03    0.35002E-04   -0.12575E-04  1695   0.743E-02    0.846E-03
DAV:  10    -0.508793496175E+03    0.39333E-05   -0.11873E-05   990   0.572E-02    0.228E-03
DAV:  11    -0.508793504000E+03   -0.78258E-05   -0.89984E-06   990   0.419E-02    0.161E-03
DAV:  12    -0.508793504953E+03   -0.95220E-06   -0.68056E-06   990   0.429E-02
   1 F= -.50879350E+03 E0= -.50879350E+03  d E =-.157452E-21
```

```
 k-point     2 :      -0.5000    0.0000   -0.5000
  band No.  band energies     occupation
    187       0.2654      2.00000
    188       0.3162      2.00000
    189       0.4490      2.00000
    190       0.7789      2.00000
    191       0.8530      2.00000
    192       1.0679      0.00000
    193       5.8488      0.00000
    194       5.8631      0.00000
    195       6.0242      0.00000
    196       6.4320      0.00000
    197       6.5247      0.00000
    198       6.5956      0.00000
 k-point     3 :       0.3333    0.3334   -0.5000
  band No.  band energies     occupation
    187       0.1062      2.00000
    188       0.2021      2.00000
    189       0.5769      2.00000
    190       0.6337      2.00000
    191       0.9040      1.99989
    192       0.9993      0.00399
    193       5.7711      0.00000
    194       5.9791      0.00000
    195       6.3199      0.00000
    196       6.3225      0.00000
    197       6.6188      0.00000
    198       6.7073      0.00000
```

In the supercell's zone the valence edge lies at (−0.5, 0, −0.5), and the conduction edge at (0.333, 0.333, −0.5). The gap at rest is 5.7711 − 1.0679 = 4.7032 eV, the energy is −508.7935 eV, and the root mean square force 0.014 eV/Å.

Vibrations mix levels that are closer than a phonon's energy, which here reaches 139 meV. So each edge is followed as the mean of a group of levels, cut off at the widest spacing that starts within 100 meV of the edge and ends beyond 35 meV. That is one level for the valence edge, at 1.0679 eV, and one level for the conduction edge, at 5.7711 eV. Their separation at rest is 4.7032 eV, and its change is taken as the gap's shift.

#### Small supercell at 300 K

Pattern 1, forward: 12 cycles, energy −505.8171 eV, root mean square force 0.865 eV/Å.

```
 k-point     2 :      -0.5000    0.0000   -0.5000
  band No.  band energies     occupation
    187       0.3950      2.00000
    188       0.4451      2.00000
    189       0.5158      2.00000
    190       0.8343      2.00000
    191       0.9131      2.00000
    192       1.2082      1.99997
    193       5.6036      0.00000
    194       5.9293      0.00000
    195       6.0137      0.00000
    196       6.2158      0.00000
    197       6.4284      0.00000
    198       6.6311      0.00000
 k-point     3 :       0.3333    0.3334   -0.5000
  band No.  band energies     occupation
    187       0.2675      2.00000
    188       0.4002      2.00000
    189       0.6289      2.00000
    190       0.6976      2.00000
    191       0.9629      2.00000
    192       1.1509      2.00000
    193       5.6103      0.00000
    194       6.0109      0.00000
    195       6.1603      0.00000
    196       6.3102      0.00000
    197       6.4481      0.00000
    198       6.6366      0.00000
```

Pattern 1, reversed: 12 cycles, energy −505.5754 eV, root mean square force 0.945 eV/Å.

```
 k-point     2 :      -0.5000    0.0000   -0.5000
  band No.  band energies     occupation
    187       0.2749      2.00000
    188       0.4199      2.00000
    189       0.5532      2.00000
    190       0.7764      2.00000
    191       0.9531      2.00000
    192       1.1004      1.74333
    193       5.6836      0.00000
    194       5.9800      0.00000
    195       6.0230      0.00000
    196       6.2345      0.00000
    197       6.4299      0.00000
    198       6.4954      0.00000
 k-point     3 :       0.3333    0.3334   -0.5000
  band No.  band energies     occupation
    187       0.1653      2.00000
    188       0.3342      2.00000
    189       0.5897      2.00000
    190       0.7234      2.00000
    191       0.9442      2.00000
    192       1.0555      1.99998
    193       5.7107      0.00000
    194       6.0196      0.00000
    195       6.1803      0.00000
    196       6.2905      0.00000
    197       6.5089      0.00000
    198       6.5820      0.00000
```

Pattern 2, forward: 12 cycles, energy −505.5663 eV, root mean square force 0.932 eV/Å.

```
 k-point     2 :      -0.5000    0.0000   -0.5000
  band No.  band energies     occupation
    187       0.3112      2.00000
    188       0.6255      2.00000
    189       0.7967      2.00000
    190       0.9138      2.00000
    191       1.1258      2.00000
    192       1.3266      0.80146
    193       5.7635      0.00000
    194       5.8951      0.00000
    195       6.1511      0.00000
    196       6.4423      0.00000
    197       6.5699      0.00000
    198       6.6921      0.00000
 k-point     3 :       0.3333    0.3334   -0.5000
  band No.  band energies     occupation
    187       0.3508      2.00000
    188       0.5677      2.00000
    189       0.7378      2.00000
    190       0.8776      2.00000
    191       1.1053      2.00000
    192       1.2895      1.98243
    193       5.7446      0.00000
    194       5.9919      0.00000
    195       6.3095      0.00000
    196       6.4782      0.00000
    197       6.6333      0.00000
    198       6.7170      0.00000
```

Pattern 2, reversed: 12 cycles, energy −505.8488 eV, root mean square force 0.906 eV/Å.

```
 k-point     2 :      -0.5000    0.0000   -0.5000
  band No.  band energies     occupation
    187       0.1104      2.00000
    188       0.4079      2.00000
    189       0.5509      2.00000
    190       0.7878      2.00000
    191       0.8314      2.00000
    192       1.1184      1.80475
    193       5.6218      0.00000
    194       5.7372      0.00000
    195       5.8792      0.00000
    196       6.2249      0.00000
    197       6.3807      0.00000
    198       6.4547      0.00000
 k-point     3 :       0.3333    0.3334   -0.5000
  band No.  band energies     occupation
    187       0.1384      2.00000
    188       0.3597      2.00000
    189       0.5838      2.00000
    190       0.6921      2.00000
    191       0.8596      2.00000
    192       1.0752      1.99999
    193       5.5924      0.00000
    194       5.7713      0.00000
    195       6.1029      0.00000
    196       6.2754      0.00000
    197       6.4601      0.00000
    198       6.5310      0.00000
```

| Pattern | Separation, forward (eV) | Reversed (eV) | Their mean (eV) | Less that at rest (meV) | Valence edge's shift (meV) | Conduction edge's shift (meV) |
| --- | --- | --- | --- | --- | --- | --- |
| 1 | 4.4021 | 4.6103 | 4.5062 | −197.0 | +86.4 | −110.6 |
| 2 | 4.4180 | 4.4740 | 4.4460 | −257.2 | +154.6 | −102.6 |

The mean shift of the gap is −227.1 meV, with a standard error of 30.1 meV over the 2 patterns.

### Wider groups of levels

Displacements also make the edge's levels repel those a little further out. That narrows the gap in the real crystal too, but a supercell holds only a few of those levels, and one that happens to lie close can push far too hard. In a flat band the outermost level is also just that of the site which the displacements favour most. The mean of a wider group, cut off at the widest spacing between 0.15 and 0.35 eV from the edge, has none of these effects among its own levels, real or not, though it keeps those with deeper ones, and may take in other bands that move differently. Its difference from the edge's own shift is counted as an error. In the main supercell the wide groups have 7 and 5 of the valence and conduction levels, whose means lie 4.9891 eV apart at rest. In the small supercell the wide groups have 3 and 2 of the valence and conduction levels, whose means lie 4.9752 eV apart at rest.

| Supercell | T (K) | Pattern | Separation, forward (eV) | Reversed (eV) | Their mean less that at rest (meV) |
| --- | --- | --- | --- | --- | --- |
| Main | 0 | 1 | 4.7450 | 4.7771 | −228.0 |
| Main | 0 | 2 | 4.8088 | 4.8269 | −171.2 |
| Main | 0 | 3 | 4.7904 | 4.8429 | −172.4 |
| Main | 300 | 1 | 4.5494 | 4.5757 | −426.6 |
| Main | 300 | 2 | 4.6493 | 4.6570 | −336.0 |
| Main | 300 | 3 | 4.6490 | 4.7179 | −305.6 |
| Main | 600 | 1 | 4.2777 | 4.3051 | −697.7 |
| Main | 600 | 2 | 4.4303 | 4.4003 | −573.8 |
| Main | 600 | 3 | 4.4452 | 4.5203 | −506.4 |
| Small | 300 | 1 | 4.8254 | 4.9219 | −101.5 |
| Small | 300 | 2 | 4.7462 | 4.7693 | −217.4 |

### The amplitudes against DFT's forces

The displaced supercells also test the amplitudes. DFT's forces F do the work W = −F·u against the displacements u, which for harmonic motion is twice the energy E above rest. So 2E − W/2 is the quadratic part of DFT's energy, which should equal the potential's harmonic energy, and W/2 − E is the quartic part.

| T (K) | Pattern | Potential's harmonic energy (eV) | E, mean of the pair (eV) | W, mean of the pair (eV) | Quadratic part (eV) | Quartic part (eV) |
| --- | --- | --- | --- | --- | --- | --- |
| 0 | 1 | 4.751 | 4.769 | 9.608 | 4.735 | 0.035 |
| 0 | 2 | 4.751 | 4.751 | 9.668 | 4.668 | 0.083 |
| 0 | 3 | 4.751 | 4.767 | 9.692 | 4.688 | 0.079 |
| 300 | 1 | 7.035 | 7.345 | 15.253 | 7.064 | 0.281 |
| 300 | 2 | 7.035 | 7.302 | 15.154 | 7.026 | 0.275 |
| 300 | 3 | 7.035 | 7.340 | 15.273 | 7.043 | 0.297 |
| 600 | 1 | 11.188 | 12.410 | 26.942 | 11.349 | 1.061 |
| 600 | 2 | 11.188 | 12.233 | 26.288 | 11.321 | 0.911 |
| 600 | 3 | 11.188 | 12.329 | 26.632 | 11.342 | 0.987 |

The mean work over twice the potential's mean harmonic energy is r = 1.016 at 0 K, r = 1.082 at 300 K and r = 1.190 at 600 K. A ratio above 1, from either part, means that DFT's own amplitudes would be smaller. Their squares, and with them the shift, go as 1/√r at 0 K and nearer to 1/r when warm.

### Polar waves longer than the supercell

A periodic supercell holds no wave longer than itself, and so misses the long-range field of those longitudinal optical phonons, which binds a free electron and a free hole. That part is added by Fröhlich's model, to lowest order, over a sphere of wave vectors with the volume of the supercell's zone. Its radius is q = (6π²/1636)^(1/3) = 0.3308 Å⁻¹. A phonon of energy ħω and strength s moves an edge of mass m into the gap by s (e²k/π) [(n + 1) arctan(q/k) + (n/2) ln|(q − k)/(q + k)|], where k = √(2mω/ħ), n is its Bose occupation and e² = 14.400 eV Å. The second term, for absorption, works against the first, so this part need not grow on warming. Its singularity at q = k is rounded off over a tenth of k.

The phonons and strengths are the poles of the inverse of the direction-averaged permittivity, from this structure's Born charges, modes at Γ and electronic permittivity, ε∞ = 2.790. Those three are taken from the calculation of the permittivity and Born charges, by perturbation theory and finite displacements. The strengths add up to 0.2789, which is 1/ε∞ less the inverse of the static permittivity. The bands' curvatures are second differences of VASP's r²SCAN levels in the relaxed structure, at each edge and 0.05 Å⁻¹ to either side of it:

| Inverse mass (1/mₑ) | Along x | Along y | Along z |
| --- | --- | --- | --- |
| Holes | 0.231 | 0.451 | 1.092 |
| Electrons | 0.656 | 0.436 | 1.176 |

The masses are the inverses of these. The formula is averaged over 400 directions d, along each of which the inverse mass is the sum of d²/m over x, y and z.

| Phonon (meV) | Strength s | Hole at 0 K (meV) | Electron at 0 K (meV) | Hole at 300 K (meV) | Electron at 300 K (meV) | Hole at 600 K (meV) | Electron at 600 K (meV) |
| --- | --- | --- | --- | --- | --- | --- | --- |
| 4.00 | 0.0001 | 0.0 | 0.0 | 0.2 | 0.2 | 0.4 | 0.4 |
| 7.31 | 0.0012 | 0.5 | 0.4 | 1.7 | 1.5 | 3.1 | 2.8 |
| 7.60 | 0.0003 | 0.1 | 0.1 | 0.3 | 0.3 | 0.6 | 0.6 |
| 8.34 | 0.0018 | 0.7 | 0.6 | 2.4 | 2.1 | 4.3 | 3.9 |
| 8.86 | 0.0009 | 0.4 | 0.3 | 1.1 | 1.0 | 2.1 | 1.9 |
| 9.68 | 0.0044 | 1.9 | 1.7 | 5.4 | 4.9 | 9.7 | 8.8 |
| 10.15 | 0.0004 | 0.2 | 0.1 | 0.4 | 0.4 | 0.7 | 0.7 |
| 10.29 | 0.0016 | 0.7 | 0.6 | 1.9 | 1.7 | 3.3 | 3.0 |
| 10.63 | 0.0023 | 1.0 | 0.9 | 2.7 | 2.5 | 4.8 | 4.4 |
| 11.22 | 0.0007 | 0.3 | 0.3 | 0.8 | 0.7 | 1.4 | 1.3 |
| 12.46 | 0.0007 | 0.4 | 0.3 | 0.8 | 0.7 | 1.4 | 1.3 |
| 13.05 | 0.0049 | 2.4 | 2.1 | 5.3 | 4.8 | 9.1 | 8.3 |
| 13.72 | 0.0019 | 0.9 | 0.8 | 2.0 | 1.8 | 3.4 | 3.1 |
| 14.45 | 0.0032 | 1.6 | 1.4 | 3.3 | 3.0 | 5.6 | 5.1 |
| 14.83 | 0.0002 | 0.1 | 0.1 | 0.2 | 0.2 | 0.4 | 0.3 |
| 15.75 | 0.0008 | 0.4 | 0.4 | 0.8 | 0.8 | 1.4 | 1.3 |
| 16.46 | 0.0072 | 3.9 | 3.4 | 7.2 | 6.6 | 11.8 | 10.9 |
| 16.85 | 0.0003 | 0.2 | 0.2 | 0.3 | 0.3 | 0.6 | 0.5 |
| 17.46 | 0.0029 | 1.6 | 1.4 | 2.9 | 2.6 | 4.7 | 4.3 |
| 17.84 | 0.0027 | 1.5 | 1.3 | 2.6 | 2.4 | 4.2 | 3.9 |
| 19.34 | 0.0134 | 7.7 | 6.8 | 12.9 | 11.7 | 20.4 | 18.9 |
| 21.10 | 0.0001 | 0.1 | 0.1 | 0.1 | 0.1 | 0.2 | 0.2 |
| 21.83 | 0.0017 | 1.0 | 0.9 | 1.6 | 1.5 | 2.5 | 2.3 |
| 22.44 | 0.0049 | 2.9 | 2.6 | 4.5 | 4.1 | 6.9 | 6.4 |
| 23.33 | 0.0001 | 0.1 | 0.1 | 0.1 | 0.1 | 0.2 | 0.2 |
| 24.80 | 0.0104 | 6.5 | 5.8 | 9.4 | 8.6 | 14.0 | 13.1 |
| 25.62 | 0.0093 | 5.9 | 5.3 | 8.4 | 7.7 | 12.4 | 11.6 |
| 26.73 | 0.0087 | 5.6 | 5.0 | 7.8 | 7.1 | 11.3 | 10.6 |
| 28.60 | 0.0267 | 17.7 | 15.8 | 23.6 | 21.6 | 33.8 | 31.7 |
| 30.40 | 0.0081 | 5.5 | 4.9 | 7.2 | 6.6 | 10.1 | 9.5 |
| 31.54 | 0.0256 | 17.7 | 15.8 | 22.5 | 20.6 | 31.3 | 29.5 |
| 36.74 | 0.0009 | 0.7 | 0.6 | 0.8 | 0.7 | 1.1 | 1.0 |
| 37.21 | 0.0001 | 0.1 | 0.1 | 0.1 | 0.1 | 0.1 | 0.1 |
| 38.14 | 0.0022 | 1.6 | 1.4 | 1.9 | 1.7 | 2.5 | 2.3 |
| 38.80 | 0.0003 | 0.2 | 0.2 | 0.2 | 0.2 | 0.3 | 0.3 |
| 39.13 | 0.0013 | 1.0 | 0.9 | 1.1 | 1.1 | 1.5 | 1.4 |
| 39.52 | 0.0010 | 0.8 | 0.7 | 0.9 | 0.8 | 1.1 | 1.1 |
| 41.07 | 0.0029 | 2.2 | 2.0 | 2.5 | 2.3 | 3.3 | 3.1 |
| 43.40 | 0.0023 | 1.7 | 1.6 | 2.0 | 1.8 | 2.5 | 2.4 |
| 44.33 | 0.0056 | 4.3 | 3.9 | 4.8 | 4.4 | 6.1 | 5.8 |
| 47.14 | 0.0008 | 0.6 | 0.5 | 0.7 | 0.6 | 0.8 | 0.8 |
| 47.60 | 0.0016 | 1.3 | 1.1 | 1.4 | 1.3 | 1.7 | 1.6 |
| 48.11 | 0.0391 | 31.1 | 28.1 | 34.1 | 31.4 | 41.6 | 39.7 |
| 51.17 | 0.0033 | 2.7 | 2.4 | 2.9 | 2.6 | 3.4 | 3.3 |
| 55.58 | 0.0001 | 0.1 | 0.1 | 0.1 | 0.1 | 0.1 | 0.1 |
| 56.38 | 0.0018 | 1.5 | 1.4 | 1.6 | 1.5 | 1.8 | 1.8 |
| 59.60 | 0.0008 | 0.7 | 0.6 | 0.7 | 0.7 | 0.8 | 0.8 |
| 59.98 | 0.0008 | 0.7 | 0.6 | 0.7 | 0.7 | 0.8 | 0.8 |
| 60.48 | 0.0002 | 0.2 | 0.2 | 0.2 | 0.2 | 0.2 | 0.2 |
| 60.86 | 0.0001 | 0.1 | 0.1 | 0.1 | 0.1 | 0.1 | 0.1 |
| 71.61 | 0.0022 | 2.0 | 1.8 | 2.0 | 1.9 | 2.2 | 2.1 |
| 91.50 | 0.0003 | 0.3 | 0.3 | 0.3 | 0.3 | 0.3 | 0.3 |
| 100.24 | 0.0050 | 4.9 | 4.6 | 4.9 | 4.6 | 5.0 | 4.8 |
| 101.63 | 0.0008 | 0.8 | 0.7 | 0.8 | 0.7 | 0.8 | 0.8 |
| 114.53 | 0.0010 | 1.1 | 1.0 | 1.1 | 1.0 | 1.1 | 1.0 |
| 115.99 | 0.0034 | 3.5 | 3.2 | 3.5 | 3.2 | 3.4 | 3.3 |
| 122.73 | 0.0003 | 0.3 | 0.3 | 0.3 | 0.3 | 0.3 | 0.3 |
| 123.22 | 0.0033 | 3.4 | 3.2 | 3.4 | 3.2 | 3.4 | 3.3 |
| 128.87 | 0.0004 | 0.4 | 0.4 | 0.4 | 0.4 | 0.4 | 0.4 |
| 129.56 | 0.0001 | 0.1 | 0.1 | 0.1 | 0.1 | 0.1 | 0.1 |
| 130.12 | 0.0007 | 0.8 | 0.7 | 0.8 | 0.7 | 0.8 | 0.7 |
| 132.23 | 0.0061 | 6.4 | 6.0 | 6.4 | 6.0 | 6.3 | 6.1 |
| 134.19 | 0.0004 | 0.5 | 0.4 | 0.5 | 0.4 | 0.4 | 0.4 |
| 141.20 | 0.0026 | 2.7 | 2.6 | 2.7 | 2.6 | 2.7 | 2.6 |
| 143.50 | 0.0394 | 42.5 | 39.7 | 42.4 | 39.7 | 41.8 | 39.9 |
| Sum | 0.2789 | 211.0 | 191.3 | 267.3 | 245.7 | 355.2 | 333.3 |

Both edges move into the gap, so its shift is minus their sum. A band isn't parabolic over the whole sphere, so the sum is repeated with every mass halved and doubled, and the larger change is its error bar.

| T (K) | Shift of the gap (meV) | With the masses halved | Doubled | Error bar |
| --- | --- | --- | --- | --- |
| 0 | −402.2 | −314.9 | −496.3 | 94.1 |
| 300 | −513.0 | −409.0 | −607.3 | 104.1 |
| 600 | −688.5 | −563.8 | −769.3 | 124.7 |

Fröhlich's coupling constant, the sum of s e²k/2ħω averaged over directions, is 7.62 for holes and 6.51 for electrons with these masses. The carriers' calculation uses its own bands' thermally averaged masses and one effective phonon, so its constants differ.

### Thermal expansion

The expansion hasn't been calculated up to these temperatures, so the shifts are at a fixed lattice.

### Error bars and the sum

The sampling error is the standard error over the patterns. The error from the choice of levels is the difference from the wide groups' mean shifts, of −190.6 meV at 0 K, −356.1 meV at 300 K and −592.6 meV at 600 K. The error from the size is the difference between the two supercells' wide groups at 300 K, |−356.1 − (−159.5)| = 196.6 meV, or that difference's standard error of 68.4 meV if it is more. It includes the smaller supercell's sampling noise and its coarser sum over the electrons' wave vectors, and tests no direction in which the two are equally long. At another temperature it is multiplied by the ratio of the wide groups' shifts, capped at 2. The error from the amplitudes is the shift times |1/√r − 1| at 0 K, and times |1/r − 1| above.

| T (K) | Sampling (meV) | Choice of levels (meV) | Supercell's size, by the wider groups (meV) | Amplitudes (meV) | In quadrature (meV) | DFT's restoring work over the harmonic one |
| --- | --- | --- | --- | --- | --- | --- |
| 0 | 23.5 | 104.7 | 105.2 | 2.4 | 150.3 | 1.02 |
| 300 | 29.0 | 153.9 | 196.6 | 38.8 | 254.3 | 1.08 |
| 600 | 44.2 | 230.6 | 327.2 | 131.3 | 423.6 | 1.19 |

The parts add up as follows, and their bars in quadrature.

| T (K) | In the supercell (meV) | By longer polar waves (meV) | In all (meV) |
| --- | --- | --- | --- |
| 0 | −295 ± 150 | −402 ± 94 | −697 ± 177 |
| 300 | −510 ± 254 | −513 ± 104 | −1023 ± 275 |
| 600 | −823 ± 424 | −689 ± 125 | −1512 ± 442 |

Between 300 and 600 K the slope is (−1512 − (−1023))/300 = −1.630 meV/K. The patterns' own slopes in the supercell are −1.131, −1.099 and −0.904 meV/K, with a standard error of 0.071. The errors from the levels, the size and the amplitudes change between those temperatures by 0.256, 0.435 and 0.308 meV/K, and all four in quadrature give ±0.596 meV/K.

If one phonon of energy E did it all, the supercell's shift would be A coth(E/2kT). A least-squares fit to the three temperatures gives A = −307.9 meV and E = 39.9 meV, and misses by at most 34.3 meV. Fitted one at a time, the patterns give 39.4, 33.6 and 47.4 meV, a standard error of 4.0. Fitted in the same way, the wider groups of levels give 35.3. The supercell's mean phonon has 49.1 meV.

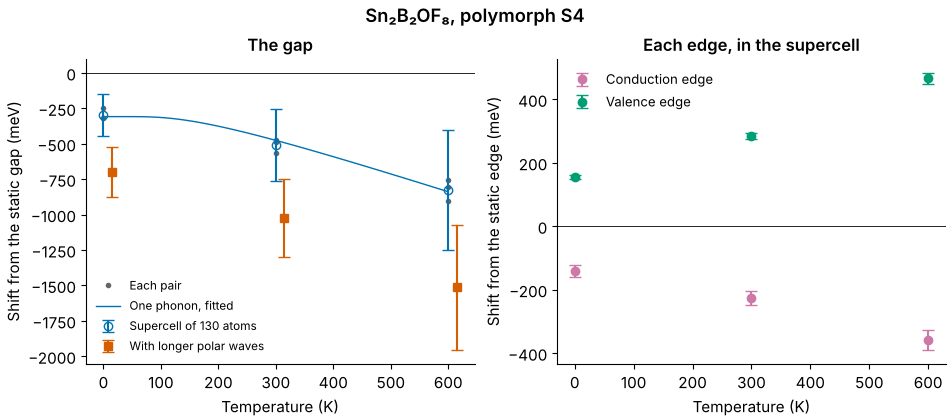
The gap's shift from its value with the atoms at rest, with its error bars (left), and each edge's shift in the main supercell, with its standard error (right). Points of one temperature are set a little apart.

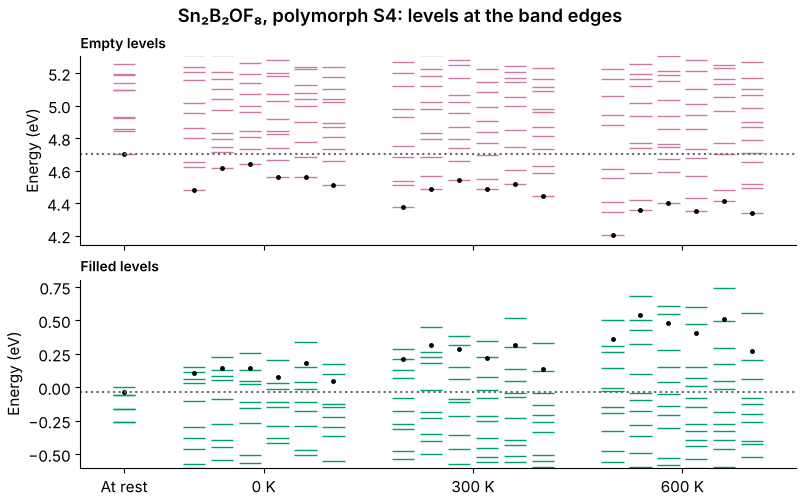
The levels at each band edge's wave vector in the main supercell, at rest and in each displaced arrangement that is used, measured from the highest filled level at rest. Black dots are the means that stand for the edges, and the dotted lines are those at rest.

### Limits

No bar covers the functional's error in the coupling. Self-trapping and spin–orbit coupling are left out. Each edge is followed at one wave vector, and another may pass it.

Fröhlich's coupling constant is 7.6 for holes and 6.5 for electrons, from the masses at the very edges and summed over all polar phonons (thermally averaged masses and one effective phonon, as used for mobility, give other values). The longer polar waves are taken only to lowest order, which no bar covers.

The longer polar waves' part is for a free electron and a free hole, and would be smaller for a bound pair. Its bar is from halving and doubling the masses.

Thermal expansion is left out.

### Wall time and hardware

Phonons by finite displacements in PET-MAD, supercells of 130 and 52 atoms: 133 s of wall time on 16 virtual x86-64 CPUs (AMD EPYC), loading included

